# Simulated properties of NaTi3Al3Br4Cl18, polymorph F3

The nominal charges in NaTi3Al3Br4Cl18 are Na +1, Ti +4, Al +3, Br -1 and Cl -1. A structure search gave the polymorphs and their orderings their names. “The learned potential” is the interatomic potential of that search. Our DFT code, like VASP, is a plane-wave DFT code. These logs supplement a report on the compound, whose other calculations supply the inputs that aren't derived here.

F3-315, an ordering of polymorph F3, as relaxed in r²SCAN+rVV10 with no U, in fractional coordinates:
P1; a 9.315, b 13.378, c 15.619, α 69.2, β 74.4, γ 83.1
Na 0.649 0.638 0.995
Na 0.604 0.136 0.989
Ti 0.009 0.727 0.521
Ti 0.650 0.126 0.352
Ti 0.564 0.937 0.708
Ti 0.043 0.246 0.489
Ti 0.618 0.637 0.371
Ti 0.487 0.425 0.743
Al 0.991 0.745 0.884
Al 0.005 0.015 0.072
Al 0.394 0.365 0.111
Al 0.950 0.193 0.843
Al 0.031 0.530 0.118
Al 0.347 0.854 0.120
Br 0.573 0.233 0.446
Br 0.499 0.788 0.846
Br 0.175 0.099 0.567
Br 0.447 0.091 0.731
Br 0.528 0.748 0.459
Br 0.374 0.287 0.879
Br 0.133 0.571 0.589
Br 0.372 0.588 0.747
Cl 0.771 0.997 0.112
Cl 0.784 0.718 0.610
Cl 0.407 0.401 0.228
Cl 0.124 0.861 0.517
Cl 0.430 0.201 0.126
Cl 0.143 0.655 0.984
Cl 0.439 0.975 0.991
Cl 0.487 0.914 0.598
Cl 0.817 0.812 0.968
Cl 0.803 0.956 0.669
Cl 0.455 0.050 0.354
Cl 0.135 0.853 0.772
Cl 0.752 0.225 0.209
Cl 0.812 0.002 0.403
Cl 0.030 0.234 0.355
Cl 0.101 0.110 0.120
Cl 0.905 0.625 0.853
Cl 0.153 0.384 0.096
Cl 0.808 0.508 0.122
Cl 0.821 0.249 0.579
Cl 0.357 0.884 0.241
Cl 0.154 0.391 0.460
Cl 0.419 0.698 0.118
Cl 0.090 0.052 0.916
Cl 0.516 0.472 0.980
Cl 0.459 0.395 0.622
Cl 0.856 0.267 0.947
Cl 0.723 0.429 0.733
Cl 0.433 0.559 0.364
Cl 0.100 0.282 0.722
Cl 0.735 0.727 0.228
Cl 0.769 0.516 0.438
Cl 0.004 0.739 0.380
Cl 0.072 0.559 0.231
Cl 0.779 0.116 0.825
Cl 0.101 0.848 0.120
Na has 6 Br/Cl at 2.66–3.17 Å; Ti has 4 Br/Cl at 2.16–2.35 Å; Al has 4 Cl at 2.07–2.30 Å.
By those neighbours, no two Na share an anion; no two Ti share an anion; the Al polyhedra share corners with one another and form isolated groups. All the bonds between cations and anions together form isolated groups and sheets.

F3-168, an ordering of polymorph F3, as relaxed in r²SCAN+rVV10 with no U, in fractional coordinates:
P1; a 9.318, b 13.410, c 15.500, α 69.7, β 74.5, γ 82.7
Na 0.647 0.648 0.983
Na 0.602 0.136 0.986
Ti 0.013 0.716 0.527
Ti 0.640 0.125 0.352
Ti 0.558 0.929 0.714
Ti 0.042 0.242 0.489
Ti 0.620 0.645 0.374
Ti 0.495 0.419 0.745
Al 0.991 0.755 0.883
Al 0.999 0.016 0.077
Al 0.395 0.370 0.106
Al 0.950 0.193 0.846
Al 0.029 0.535 0.112
Al 0.345 0.855 0.121
Br 0.138 0.856 0.524
Br 0.179 0.103 0.571
Br 0.814 0.988 0.396
Br 0.445 0.085 0.736
Br 0.049 0.224 0.344
Br 0.420 0.565 0.367
Br 0.127 0.558 0.603
Br 0.380 0.582 0.749
Cl 0.767 0.000 0.115
Cl 0.782 0.715 0.608
Cl 0.403 0.405 0.226
Cl 0.572 0.215 0.450
Cl 0.428 0.206 0.121
Cl 0.142 0.663 0.982
Cl 0.499 0.791 0.844
Cl 0.435 0.976 0.991
Cl 0.484 0.907 0.602
Cl 0.811 0.818 0.968
Cl 0.797 0.947 0.676
Cl 0.444 0.054 0.352
Cl 0.136 0.865 0.776
Cl 0.740 0.230 0.211
Cl 0.094 0.112 0.126
Cl 0.910 0.640 0.843
Cl 0.157 0.393 0.084
Cl 0.809 0.515 0.111
Cl 0.814 0.241 0.573
Cl 0.359 0.884 0.242
Cl 0.538 0.755 0.453
Cl 0.138 0.391 0.463
Cl 0.417 0.700 0.115
Cl 0.088 0.052 0.921
Cl 0.399 0.288 0.873
Cl 0.522 0.474 0.977
Cl 0.462 0.387 0.624
Cl 0.850 0.267 0.950
Cl 0.732 0.427 0.729
Cl 0.104 0.280 0.727
Cl 0.738 0.728 0.230
Cl 0.765 0.523 0.446
Cl 0.023 0.725 0.382
Cl 0.066 0.557 0.230
Cl 0.783 0.118 0.822
Cl 0.098 0.851 0.124
Na has 6 Cl at 2.65–3.01 Å; Ti has 4 Br/Cl at 2.16–2.33 Å; Al has 4 Cl at 2.07–2.30 Å.
By those neighbours, no two Na share an anion; no two Ti share an anion; the Al polyhedra share corners with one another and form isolated groups. All the bonds between cations and anions together form isolated groups and sheets.

F3-652, an ordering of polymorph F3, as relaxed in r²SCAN+rVV10 with no U, in fractional coordinates:
P1; a 9.402, b 13.250, c 15.561, α 70.0, β 74.5, γ 82.5
Na 0.651 0.636 0.989
Na 0.603 0.135 0.986
Ti 0.030 0.726 0.515
Ti 0.643 0.125 0.354
Ti 0.554 0.935 0.710
Ti 0.042 0.249 0.496
Ti 0.623 0.645 0.375
Ti 0.473 0.419 0.751
Al 0.990 0.741 0.881
Al 0.005 0.017 0.071
Al 0.389 0.362 0.111
Al 0.949 0.201 0.847
Al 0.028 0.530 0.115
Al 0.350 0.854 0.114
Br 0.577 0.229 0.454
Br 0.496 0.779 0.841
Br 0.805 0.956 0.669
Br 0.176 0.106 0.578
Br 0.033 0.225 0.356
Br 0.366 0.891 0.241
Br 0.720 0.443 0.734
Br 0.433 0.560 0.365
Cl 0.776 0.997 0.106
Cl 0.801 0.723 0.595
Cl 0.399 0.397 0.230
Cl 0.132 0.869 0.506
Cl 0.428 0.197 0.124
Cl 0.139 0.654 0.983
Cl 0.441 0.974 0.984
Cl 0.483 0.914 0.596
Cl 0.815 0.812 0.963
Cl 0.443 0.057 0.357
Cl 0.134 0.847 0.770
Cl 0.741 0.226 0.213
Cl 0.802 0.994 0.398
Cl 0.442 0.079 0.738
Cl 0.093 0.110 0.126
Cl 0.907 0.619 0.850
Cl 0.151 0.382 0.092
Cl 0.808 0.509 0.119
Cl 0.820 0.254 0.582
Cl 0.533 0.754 0.456
Cl 0.143 0.398 0.465
Cl 0.420 0.695 0.113
Cl 0.096 0.061 0.915
Cl 0.396 0.278 0.875
Cl 0.508 0.469 0.982
Cl 0.454 0.391 0.626
Cl 0.847 0.270 0.954
Cl 0.146 0.584 0.589
Cl 0.094 0.297 0.729
Cl 0.745 0.730 0.233
Cl 0.769 0.524 0.447
Cl 0.344 0.563 0.765
Cl 0.037 0.725 0.375
Cl 0.069 0.557 0.229
Cl 0.788 0.121 0.823
Cl 0.106 0.850 0.114
Na has 6 Br/Cl at 2.65–3.02 Å; Ti has 4 Br/Cl at 2.16–2.35 Å; Al has 4 Br/Cl at 2.07–2.30 Å.
By those neighbours, no two Na share an anion; no two Ti share an anion; the Al polyhedra share corners with one another and form isolated groups. All the bonds between cations and anions together form isolated groups and sheets.

F3-751, an ordering of polymorph F3, as relaxed in r²SCAN+rVV10 with no U, in fractional coordinates:
P1; a 9.350, b 13.443, c 15.510, α 69.8, β 73.8, γ 82.5
Na 0.649 0.663 0.984
Na 0.603 0.141 0.989
Ti 0.009 0.711 0.540
Ti 0.662 0.122 0.351
Ti 0.560 0.933 0.713
Ti 0.035 0.251 0.481
Ti 0.599 0.632 0.384
Ti 0.481 0.419 0.742
Al 0.999 0.760 0.879
Al 0.006 0.021 0.072
Al 0.393 0.369 0.112
Al 0.954 0.186 0.841
Al 0.032 0.539 0.107
Al 0.344 0.859 0.123
Br 0.180 0.105 0.544
Br 0.851 0.999 0.392
Br 0.372 0.281 0.878
Br 0.534 0.476 0.972
Br 0.734 0.422 0.724
Br 0.115 0.552 0.618
Br 0.721 0.737 0.235
Br 0.022 0.715 0.387
Cl 0.772 0.007 0.113
Cl 0.775 0.714 0.616
Cl 0.397 0.406 0.231
Cl 0.578 0.210 0.451
Cl 0.126 0.842 0.536
Cl 0.427 0.205 0.130
Cl 0.150 0.661 0.974
Cl 0.500 0.794 0.842
Cl 0.441 0.977 0.992
Cl 0.492 0.914 0.598
Cl 0.825 0.822 0.971
Cl 0.798 0.950 0.675
Cl 0.480 0.038 0.350
Cl 0.141 0.871 0.772
Cl 0.749 0.234 0.210
Cl 0.451 0.077 0.738
Cl 0.019 0.255 0.342
Cl 0.103 0.118 0.117
Cl 0.909 0.651 0.839
Cl 0.157 0.392 0.088
Cl 0.813 0.520 0.106
Cl 0.815 0.238 0.577
Cl 0.346 0.892 0.244
Cl 0.517 0.725 0.479
Cl 0.131 0.396 0.464
Cl 0.417 0.703 0.120
Cl 0.095 0.049 0.916
Cl 0.449 0.388 0.621
Cl 0.864 0.267 0.942
Cl 0.412 0.564 0.370
Cl 0.105 0.265 0.716
Cl 0.754 0.506 0.438
Cl 0.377 0.571 0.749
Cl 0.065 0.567 0.223
Cl 0.780 0.110 0.828
Cl 0.099 0.855 0.122
Na has 6 Br/Cl at 2.66–3.15 Å; Ti has 4 Br/Cl at 2.16–2.35 Å; Al has 4 Br/Cl at 2.07–2.30 Å.
By those neighbours, no two Na share an anion; no two Ti share an anion; the Al polyhedra share corners with one another and form isolated groups. All the bonds between cations and anions together form isolated groups and sheets.

A calculation below may use another cell or other axes, or relax the structure again.

## Charges and bonding of NaTi3Al3Br4Cl18 in polymorph F3

Values are weighted means over 3 orderings of this polymorph, ordering F3-315 (P1) (44%), ordering F3-168 (P1) (21%) and ordering F3-652 (P1) (14%), which together stand for 78% of its weight at 300 K. Each one's share includes the orderings that it stands for, which have no DFT of their own.

Bader's analysis divides space at the surfaces across which the electron density has no gradient, so that each nucleus has a basin. The basins were found in the density of all electrons, rebuilt from the projector-augmented waves, with the weights of Yu and Trinkle in critic2. The smooth valence density was then added up in them, since a grid can't resolve the cusps at the nuclei.

### Ordering F3-315 (P1)

The cell has 58 atoms, and these vectors in Å, which fix the axes x, y and z and all fractional coordinates: a₁ = (9.3142, 0.0214, 0.1055); a₂ = (1.5843, 13.2838, 0.0775); a₃ = (4.0217, 5.0131, 14.2357). The density is that of r²SCAN+rVV10 in VASP at 600 eV, on a 2×2×2 mesh of k-points, and is tabulated on a grid of 160×240×270 points.

```
       N       E                     dE             d eps       ncg     rms          rms(c)
DAV:   1    -0.549842763902E+03   -0.54984E+03   -0.10593E+01  7168   0.172E+01    0.772E+00
DAV:   2    -0.549515045634E+03    0.32772E+00   -0.19044E+00  7608   0.148E+01    0.577E+00
DAV:   3    -0.549165439865E+03    0.34961E+00   -0.39637E-01  7240   0.914E+00    0.345E+00
DAV:   4    -0.549162176426E+03    0.32634E-02   -0.15502E-01  7560   0.249E+00    0.763E-01
DAV:   5    -0.549160818967E+03    0.13575E-02   -0.48805E-02  7592   0.180E+00    0.580E-01
DAV:   6    -0.549156199221E+03    0.46197E-02   -0.59337E-03  7316   0.809E-01    0.335E-01
DAV:   7    -0.549155954387E+03    0.24483E-03   -0.35443E-03  7680   0.188E-01    0.108E-01
DAV:   8    -0.549155943270E+03    0.11117E-04   -0.30268E-04  6136   0.821E-02    0.680E-02
DAV:   9    -0.549155915923E+03    0.27347E-04   -0.22238E-05  3368   0.466E-02    0.170E-02
DAV:  10    -0.549155911087E+03    0.48358E-05   -0.20244E-05  3416   0.510E-02
   1 F= -.54915591E+03 E0= -.54915591E+03  d E =-.136716E-14
```

This is critic2's table, with the atoms in order of atomic number. Volumes are in bohr³, each of 0.14818 Å³. The last column has the valence electrons in each basin, and the columns cp, ncp and mult, which label the sites, aren't used. Nor are Pop and Lap, the sums of the whole density and its Laplacian, which the cusps spoil.

```
* Integrated atomic properties
# Integrable properties 1 to 4
# Id   cp   ncp   Name  Z   mult     Volume            Pop             Lap          electrons
  1    1    1      Na   11  --   6.38897407E+01  1.01078441E+01 -1.26138498E-01  6.11604875E+00
  2    2    2      Na   11  --   6.48871592E+01  1.00569164E+01 -5.94755071E-02  6.11627409E+00
  3    3    3      Al   13  --   3.20836639E+01  1.04489155E+01  6.53993771E-02  6.11479132E-01
  4    4    4      Al   13  --   3.25466563E+01  1.04697787E+01 -1.32053810E-01  6.11110769E-01
  5    5    5      Al   13  --   3.25890638E+01  1.07226149E+01 -6.36022010E-01  6.11096863E-01
  6    6    6      Al   13  --   3.17064259E+01  1.05914300E+01  2.29617781E-01  6.10287018E-01
  7    7    7      Al   13  --   3.29870965E+01  1.06296644E+01 -2.36554180E+00  6.12359572E-01
  8    8    8      Al   13  --   3.27125588E+01  1.04671761E+01 -3.50025826E+00  6.09983361E-01
  9    9    9      Cl   17  --   2.48041700E+02  1.74996240E+01  1.26323178E-01  7.79849619E+00
  10   10   10     Cl   17  --   2.37525373E+02  1.73036384E+01 -2.48436536E-01  7.52317741E+00
  11   11   11     Cl   17  --   2.43617896E+02  1.79379417E+01  1.43151859E+00  7.79013877E+00
  12   12   12     Cl   17  --   2.57336981E+02  1.73975419E+01 -3.68635313E+00  7.50036416E+00
  13   13   13     Cl   17  --   2.34107520E+02  1.80814481E+01 -1.01839006E+00  7.80156608E+00
  14   14   14     Cl   17  --   2.23127015E+02  1.77245722E+01  1.51164825E-01  7.83126044E+00
  15   15   15     Cl   17  --   2.37581317E+02  1.77533460E+01  4.18037218E-01  7.81670832E+00
  16   16   16     Cl   17  --   2.17373247E+02  1.73711563E+01  9.23961687E-01  7.49373310E+00
  17   17   17     Cl   17  --   2.43739677E+02  1.77814870E+01 -9.35839817E-02  7.81257450E+00
  18   18   18     Cl   17  --   2.34504278E+02  1.71571052E+01  6.53097913E-01  7.49207073E+00
  19   19   19     Cl   17  --   2.45949229E+02  1.74819649E+01 -5.24694836E-01  7.49276371E+00
  20   20   20     Cl   17  --   2.57401002E+02  1.75168869E+01 -2.60939426E-01  7.79168167E+00
  21   21   21     Cl   17  --   2.34196962E+02  1.73542003E+01 -7.71856356E-02  7.51121757E+00
  22   22   22     Cl   17  --   2.59453371E+02  1.74148104E+01  3.70467880E-01  7.51955754E+00
  23   23   23     Cl   17  --   2.71310682E+02  1.80758838E+01  3.84848507E+00  7.52802523E+00
  24   24   24     Cl   17  --   2.58087763E+02  1.75913141E+01 -6.40735333E-01  7.78345180E+00
  25   25   25     Cl   17  --   2.92321500E+02  1.80199637E+01 -5.11620721E-01  7.80961541E+00
  26   26   26     Cl   17  --   2.35724441E+02  1.77802926E+01 -1.71525262E-01  7.82016465E+00
  27   27   27     Cl   17  --   2.63092130E+02  1.80570168E+01  1.49700095E+00  7.79881933E+00
  28   28   28     Cl   17  --   2.23539690E+02  1.73563962E+01 -5.14520620E-01  7.50814207E+00
  29   29   29     Cl   17  --   2.66115476E+02  1.84480313E+01  3.31663674E+00  7.79055379E+00
  30   30   30     Cl   17  --   2.33375412E+02  1.73858189E+01 -6.10178667E-01  7.49035538E+00
  31   31   31     Cl   17  --   2.37128630E+02  1.78884657E+01  2.61985589E-01  7.80778679E+00
  32   32   32     Cl   17  --   2.20155921E+02  1.74988043E+01  1.55515393E-01  7.82704660E+00
  33   33   33     Cl   17  --   2.56505081E+02  1.75591404E+01  6.64376148E-01  7.81894773E+00
  34   34   34     Cl   17  --   2.28096753E+02  1.72580426E+01  2.51941620E+00  7.48522858E+00
  35   35   35     Cl   17  --   2.73857547E+02  1.83083555E+01 -4.38225380E-01  7.81121503E+00
  36   36   36     Cl   17  --   2.51965937E+02  1.78458899E+01 -2.40875736E+00  7.50052186E+00
  37   37   37     Cl   17  --   2.41643774E+02  1.73560123E+01 -4.15004407E-01  7.49368706E+00
  38   38   38     Cl   17  --   2.52299610E+02  1.78245544E+01 -2.62014185E+00  7.79264685E+00
  39   39   39     Cl   17  --   2.28936883E+02  1.72016425E+01 -4.73221533E-03  7.51869927E+00
  40   40   40     Cl   17  --   2.43833732E+02  1.78722320E+01  4.85370969E-03  7.51064560E+00
  41   41   41     Cl   17  --   2.52508138E+02  1.71849253E+01 -5.55102556E-01  7.51532473E+00
  42   42   42     Cl   17  --   2.37970178E+02  1.76062853E+01  1.36803858E+00  7.77518502E+00
  43   43   43     Cl   17  --   2.41106664E+02  1.77128744E+01 -1.41542711E-01  7.80979650E+00
  44   44   44     Cl   17  --   2.17630345E+02  1.76810986E+01  4.32752581E-01  7.82112567E+00
  45   45   45     Ti   22  --   6.79394916E+01  1.94413239E+01  2.05011638E-01  1.00341774E+01
  46   46   46     Ti   22  --   6.69592073E+01  2.15198255E+01  8.09237999E-01  1.00315362E+01
  47   47   47     Ti   22  --   6.87408943E+01  2.01735413E+01 -1.49333937E+00  1.00678108E+01
  48   48   48     Ti   22  --   6.77184546E+01  2.28008663E+01 -4.02894600E+00  1.00330997E+01
  49   49   49     Ti   22  --   6.71527453E+01  2.19168429E+01  6.47626137E-01  1.00349266E+01
  50   50   50     Ti   22  --   6.96366468E+01  2.05469259E+01 -6.28751545E-01  1.00665615E+01
  51   51   51     Br   35  --   2.94809965E+02  3.45361281E+01 -8.70368001E-01  7.44763990E+00
  52   52   52     Br   35  --   2.79640801E+02  3.59767665E+01 -7.21636969E-01  7.51200140E+00
  53   53   53     Br   35  --   2.73920932E+02  4.22448833E+01  9.20293946E+00  7.43678762E+00
  54   54   54     Br   35  --   2.71976265E+02  3.42010543E+01 -9.47740436E-01  7.42901433E+00
  55   55   55     Br   35  --   2.85352157E+02  3.42190139E+01  2.76906227E-01  7.44441343E+00
  56   56   56     Br   35  --   2.92813469E+02  3.51900053E+01 -1.78587722E-02  7.50388884E+00
  57   57   57     Br   35  --   2.88715487E+02  3.53287477E+01  1.02009331E+00  7.43078870E+00
  58   58   58     Br   35  --   3.06307153E+02  3.42243908E+01 -1.30662521E-01  7.43641897E+00
------------------------------------------------------------------------------------------------
  Sum                            1.18262479E+04  1.13110342E+03  1.54579127E-11  4.12000000E+02
```

critic2 took 48.6 s, reading the grids included, with 16 threads (AMD EPYC).

The basins hold 412.000 of the cell's 412 valence electrons, and fill 1752.47 of its 1752.47 Å³. An atom's charge is the valence count that the calculation gives it, less the electrons N in its basin. Its radius is that of a sphere of the basin's volume.

| Site | Atoms | Fractional position | Valence | N | Charge (e) | Volume (Å³) | Radius (Å) |
| --- | --- | --- | --- | --- | --- | --- | --- |
| Na1 | 1 | 0.649 0.638 0.995 | 7 | 6.116 | +0.884 | 9.47 | 1.31 |
| Na2 | 1 | 0.604 0.136 0.989 | 7 | 6.116 | +0.884 | 9.62 | 1.32 |
| Ti1 | 1 | 0.009 0.727 0.521 | 12 | 10.034 | +1.966 | 10.07 | 1.34 |
| Ti2 | 1 | 0.650 0.126 0.352 | 12 | 10.031 | +1.969 | 9.92 | 1.33 |
| Ti3 | 1 | 0.564 0.937 0.708 | 12 | 10.068 | +1.932 | 10.19 | 1.34 |
| Ti4 | 1 | 0.043 0.246 0.489 | 12 | 10.033 | +1.967 | 10.03 | 1.34 |
| Ti5 | 1 | 0.618 0.637 0.371 | 12 | 10.035 | +1.965 | 9.95 | 1.33 |
| Ti6 | 1 | 0.487 0.425 0.743 | 12 | 10.067 | +1.933 | 10.32 | 1.35 |
| Al1 | 1 | 0.991 0.745 0.884 | 3 | 0.612 | +2.389 | 4.75 | 1.04 |
| Al2 | 1 | 0.005 0.015 0.072 | 3 | 0.611 | +2.389 | 4.82 | 1.05 |
| Al3 | 1 | 0.394 0.365 0.111 | 3 | 0.611 | +2.389 | 4.83 | 1.05 |
| Al4 | 1 | 0.950 0.193 0.843 | 3 | 0.610 | +2.390 | 4.70 | 1.04 |
| Al5 | 1 | 0.031 0.530 0.118 | 3 | 0.612 | +2.388 | 4.89 | 1.05 |
| Al6 | 1 | 0.347 0.854 0.120 | 3 | 0.610 | +2.390 | 4.85 | 1.05 |
| Br1 | 1 | 0.573 0.233 0.446 | 7 | 7.448 | -0.448 | 43.69 | 2.18 |
| Br2 | 1 | 0.499 0.788 0.846 | 7 | 7.512 | -0.512 | 41.44 | 2.15 |
| Br3 | 1 | 0.175 0.099 0.567 | 7 | 7.437 | -0.437 | 40.59 | 2.13 |
| Br4 | 1 | 0.447 0.091 0.731 | 7 | 7.429 | -0.429 | 40.30 | 2.13 |
| Br5 | 1 | 0.528 0.748 0.459 | 7 | 7.444 | -0.444 | 42.28 | 2.16 |
| Br6 | 1 | 0.374 0.287 0.879 | 7 | 7.504 | -0.504 | 43.39 | 2.18 |
| Br7 | 1 | 0.133 0.571 0.589 | 7 | 7.431 | -0.431 | 42.78 | 2.17 |
| Br8 | 1 | 0.372 0.588 0.747 | 7 | 7.436 | -0.436 | 45.39 | 2.21 |
| Cl1 | 1 | 0.771 0.997 0.112 | 7 | 7.798 | -0.798 | 36.76 | 2.06 |
| Cl2 | 1 | 0.784 0.718 0.610 | 7 | 7.523 | -0.523 | 35.20 | 2.03 |
| Cl3 | 1 | 0.407 0.401 0.228 | 7 | 7.790 | -0.790 | 36.10 | 2.05 |
| Cl4 | 1 | 0.124 0.861 0.517 | 7 | 7.500 | -0.500 | 38.13 | 2.09 |
| Cl5 | 1 | 0.430 0.201 0.126 | 7 | 7.802 | -0.802 | 34.69 | 2.02 |
| Cl6 | 1 | 0.143 0.655 0.984 | 7 | 7.831 | -0.831 | 33.06 | 1.99 |
| Cl7 | 1 | 0.439 0.975 0.991 | 7 | 7.817 | -0.817 | 35.21 | 2.03 |
| Cl8 | 1 | 0.487 0.914 0.598 | 7 | 7.494 | -0.494 | 32.21 | 1.97 |
| Cl9 | 1 | 0.817 0.812 0.968 | 7 | 7.813 | -0.813 | 36.12 | 2.05 |
| Cl10 | 1 | 0.803 0.956 0.669 | 7 | 7.492 | -0.492 | 34.75 | 2.02 |
| Cl11 | 1 | 0.455 0.050 0.354 | 7 | 7.493 | -0.493 | 36.45 | 2.06 |
| Cl12 | 1 | 0.135 0.853 0.772 | 7 | 7.792 | -0.792 | 38.14 | 2.09 |
| Cl13 | 1 | 0.752 0.225 0.209 | 7 | 7.511 | -0.511 | 34.70 | 2.02 |
| Cl14 | 1 | 0.812 0.002 0.403 | 7 | 7.520 | -0.520 | 38.45 | 2.09 |
| Cl15 | 1 | 0.030 0.234 0.355 | 7 | 7.528 | -0.528 | 40.20 | 2.13 |
| Cl16 | 1 | 0.101 0.110 0.120 | 7 | 7.784 | -0.784 | 38.24 | 2.09 |
| Cl17 | 1 | 0.905 0.625 0.853 | 7 | 7.810 | -0.810 | 43.32 | 2.18 |
| Cl18 | 1 | 0.153 0.384 0.096 | 7 | 7.820 | -0.820 | 34.93 | 2.03 |
| Cl19 | 1 | 0.808 0.508 0.122 | 7 | 7.799 | -0.799 | 38.99 | 2.10 |
| Cl20 | 1 | 0.821 0.249 0.579 | 7 | 7.508 | -0.508 | 33.13 | 1.99 |
| Cl21 | 1 | 0.357 0.884 0.241 | 7 | 7.791 | -0.791 | 39.43 | 2.11 |
| Cl22 | 1 | 0.154 0.391 0.460 | 7 | 7.490 | -0.490 | 34.58 | 2.02 |
| Cl23 | 1 | 0.419 0.698 0.118 | 7 | 7.808 | -0.808 | 35.14 | 2.03 |
| Cl24 | 1 | 0.090 0.052 0.916 | 7 | 7.827 | -0.827 | 32.62 | 1.98 |
| Cl25 | 1 | 0.516 0.472 0.980 | 7 | 7.819 | -0.819 | 38.01 | 2.09 |
| Cl26 | 1 | 0.459 0.395 0.622 | 7 | 7.485 | -0.485 | 33.80 | 2.01 |
| Cl27 | 1 | 0.856 0.267 0.947 | 7 | 7.811 | -0.811 | 40.58 | 2.13 |
| Cl28 | 1 | 0.723 0.429 0.733 | 7 | 7.500 | -0.500 | 37.34 | 2.07 |
| Cl29 | 1 | 0.433 0.559 0.364 | 7 | 7.494 | -0.494 | 35.81 | 2.04 |
| Cl30 | 1 | 0.100 0.282 0.722 | 7 | 7.793 | -0.793 | 37.39 | 2.07 |
| Cl31 | 1 | 0.735 0.727 0.228 | 7 | 7.519 | -0.519 | 33.92 | 2.01 |
| Cl32 | 1 | 0.769 0.516 0.438 | 7 | 7.511 | -0.511 | 36.13 | 2.05 |
| Cl33 | 1 | 0.004 0.739 0.380 | 7 | 7.515 | -0.515 | 37.42 | 2.07 |
| Cl34 | 1 | 0.072 0.559 0.231 | 7 | 7.775 | -0.775 | 35.26 | 2.03 |
| Cl35 | 1 | 0.779 0.116 0.825 | 7 | 7.810 | -0.810 | 35.73 | 2.04 |
| Cl36 | 1 | 0.101 0.848 0.120 | 7 | 7.821 | -0.821 | 32.25 | 1.97 |

For an error bar the charges were found again in r²SCAN with lighter settings: 500 eV, a 1×1×1 mesh, a grid of 128×192×216 points and no rVV10.

```
* Integrated atomic properties
# Integrable properties 1 to 4
# Id   cp   ncp   Name  Z   mult     Volume            Pop             Lap          electrons
  1    1    1      Na   11  --   6.40573829E+01  1.01324551E+01 -2.01229276E-01  6.11546032E+00
  2    2    2      Na   11  --   6.50566397E+01  1.01527225E+01 -1.33624360E-01  6.11555927E+00
  3    3    3      Al   13  --   3.23346262E+01  1.14791689E+01 -8.16969521E-01  6.17253733E-01
  4    4    4      Al   13  --   3.28342631E+01  1.03470994E+01  2.15165908E-02  6.16543596E-01
  5    5    5      Al   13  --   3.28685725E+01  1.04992056E+01  2.21202775E+00  6.16442272E-01
  6    6    6      Al   13  --   3.19590693E+01  1.05234516E+01 -4.09426668E-01  6.15999537E-01
  7    7    7      Al   13  --   3.32642936E+01  1.07015895E+01  7.64812424E-01  6.17633405E-01
  8    8    8      Al   13  --   3.29982539E+01  1.06278813E+01  2.41670035E+00  6.15291634E-01
  9    9    9      Cl   17  --   2.47983452E+02  1.74471253E+01 -1.74250506E-01  7.79677475E+00
  10   10   10     Cl   17  --   2.37462914E+02  1.80388984E+01  2.97084142E-01  7.52198912E+00
  11   11   11     Cl   17  --   2.43512794E+02  1.80275351E+01 -2.17170452E+00  7.78874305E+00
  12   12   12     Cl   17  --   2.57302089E+02  1.72400768E+01  1.70042173E+00  7.49924392E+00
  13   13   13     Cl   17  --   2.33894666E+02  1.81645396E+01 -3.17328020E+00  7.79959080E+00
  14   14   14     Cl   17  --   2.23035058E+02  1.74715185E+01  2.86985885E-01  7.82927407E+00
  15   15   15     Cl   17  --   2.37394451E+02  1.81808715E+01 -1.25733513E+00  7.81507178E+00
  16   16   16     Cl   17  --   2.17330357E+02  1.70267314E+01 -2.35774240E+00  7.49286980E+00
  17   17   17     Cl   17  --   2.43648997E+02  1.79315662E+01 -2.63603551E-01  7.81055270E+00
  18   18   18     Cl   17  --   2.34515124E+02  1.70888828E+01  3.10226928E-01  7.49091933E+00
  19   19   19     Cl   17  --   2.45913513E+02  1.69970032E+01 -2.82277803E-01  7.49186281E+00
  20   20   20     Cl   17  --   2.57310429E+02  1.78554980E+01 -1.71242684E+00  7.79046457E+00
  21   21   21     Cl   17  --   2.34114079E+02  1.77424006E+01  1.38718353E+00  7.51053863E+00
  22   22   22     Cl   17  --   2.59495997E+02  1.77859993E+01 -7.57312289E-02  7.51897878E+00
  23   23   23     Cl   17  --   2.71309556E+02  1.74852677E+01 -1.58687719E+00  7.52707676E+00
  24   24   24     Cl   17  --   2.57986606E+02  1.98072858E+01 -5.06160351E-01  7.78182355E+00
  25   25   25     Cl   17  --   2.92427120E+02  1.87020205E+01  2.08603709E+00  7.80786380E+00
  26   26   26     Cl   17  --   2.35661255E+02  1.73105437E+01  3.94132551E-01  7.81822779E+00
  27   27   27     Cl   17  --   2.62981335E+02  1.72618064E+01 -1.64487785E+00  7.79700627E+00
  28   28   28     Cl   17  --   2.23386614E+02  1.93363006E+01 -2.66237864E-01  7.50654672E+00
  29   29   29     Cl   17  --   2.66036542E+02  1.76287685E+01 -2.07689926E+00  7.78921786E+00
  30   30   30     Cl   17  --   2.33310621E+02  1.71267462E+01 -4.69767110E-01  7.48884475E+00
  31   31   31     Cl   17  --   2.36979280E+02  1.73877991E+01  9.31624302E-01  7.80630827E+00
  32   32   32     Cl   17  --   2.20100924E+02  1.77537643E+01  6.82066565E-01  7.82480403E+00
  33   33   33     Cl   17  --   2.56360238E+02  1.76846006E+01 -3.28574827E+00  7.81732886E+00
  34   34   34     Cl   17  --   2.28050905E+02  1.80981307E+01  3.47502585E+00  7.48374856E+00
  35   35   35     Cl   17  --   2.73764173E+02  1.73023363E+01 -2.16791374E+00  7.80977678E+00
  36   36   36     Cl   17  --   2.51970070E+02  1.69095508E+01  5.71513223E-01  7.49932986E+00
  37   37   37     Cl   17  --   2.41684297E+02  1.70197473E+01  4.33985056E-02  7.49294991E+00
  38   38   38     Cl   17  --   2.52117951E+02  1.82480013E+01 -3.00641797E+00  7.78973939E+00
  39   39   39     Cl   17  --   2.28898478E+02  1.74296581E+01  2.91132033E-01  7.51799561E+00
  40   40   40     Cl   17  --   2.43942331E+02  1.71256727E+01  2.51596999E-01  7.51029566E+00
  41   41   41     Cl   17  --   2.52452570E+02  1.73857469E+01 -9.88436154E-01  7.51440929E+00
  42   42   42     Cl   17  --   2.37831891E+02  1.81937052E+01  1.06246685E+00  7.77348397E+00
  43   43   43     Cl   17  --   2.41077660E+02  1.75531921E+01 -2.33601746E-01  7.80822161E+00
  44   44   44     Cl   17  --   2.17536572E+02  1.96603928E+01 -2.51127407E+00  7.81920469E+00
  45   45   45     Ti   22  --   6.81721509E+01  1.93176616E+01  7.35905943E-01  1.00377133E+01
  46   46   46     Ti   22  --   6.71678869E+01  2.17895127E+01  3.57948212E-01  1.00357300E+01
  47   47   47     Ti   22  --   6.89652014E+01  2.27850023E+01  2.26783180E-01  1.00720556E+01
  48   48   48     Ti   22  --   6.79434826E+01  1.92005067E+01  9.12122546E-01  1.00366356E+01
  49   49   49     Ti   22  --   6.73673323E+01  2.07525124E+01  3.61756668E-01  1.00393625E+01
  50   50   50     Ti   22  --   6.98919849E+01  1.90947574E+01 -1.57181590E+00  1.00709252E+01
  51   51   51     Br   35  --   2.94729719E+02  3.42547049E+01 -3.14067416E-01  7.44769547E+00
  52   52   52     Br   35  --   2.79506827E+02  3.49618519E+01  1.65461099E+00  7.51073507E+00
  53   53   53     Br   35  --   2.73803757E+02  3.41485691E+01 -2.49909882E-01  7.43572854E+00
  54   54   54     Br   35  --   2.71906614E+02  3.42376793E+01  1.07907981E+00  7.42873349E+00
  55   55   55     Br   35  --   2.85198566E+02  3.39914237E+01 -5.33796379E-01  7.44436409E+00
  56   56   56     Br   35  --   2.92735834E+02  5.79901387E+01  1.01929288E+01  7.50367150E+00
  57   57   57     Br   35  --   2.88530060E+02  3.43665961E+01  6.73686936E-02  7.42975456E+00
  58   58   58     Br   35  --   3.06174462E+02  3.43400688E+01 -3.31054996E-01  7.43563408E+00
------------------------------------------------------------------------------------------------
  Sum                            1.18262479E+04  1.14510424E+03  1.90075733E-12  4.12000001E+02
```

critic2 took 27.1 s, reading the grids included, with 16 threads (AMD EPYC).

Then they were found with those settings in the hybrid HSE06.

```
       N       E                     dE             d eps       ncg     rms          rms(c)
DAV:   1    -0.304411486950E+03   -0.30441E+03   -0.64803E+00   768   0.188E+01    0.988E+00
DAV:   2    -0.304188639114E+03    0.22285E+00   -0.80050E-01   864   0.545E+00    0.139E+01
DAV:   3    -0.304211695573E+03   -0.23056E-01   -0.24988E-01   896   0.311E+00    0.114E+01
DAV:   4    -0.304212152372E+03   -0.45680E-03   -0.34714E-02   736   0.703E-01    0.867E+00
DAV:   5    -0.304203632712E+03    0.85197E-02   -0.10159E-02   576   0.752E-01    0.650E+00
DAV:   6    -0.304205037258E+03   -0.14045E-02   -0.13331E-02   624   0.296E-01    0.488E+00
DAV:   7    -0.304204254814E+03    0.78244E-03   -0.52490E-04   352   0.323E-01    0.365E+00
DAV:   8    -0.304204127373E+03    0.12744E-03   -0.71191E-04   288   0.194E-01    0.273E+00
DAV:   9    -0.304204068842E+03    0.58531E-04   -0.59202E-04   288   0.236E-01    0.204E+00
DAV:  10    -0.304204046714E+03    0.22128E-04   -0.60278E-04   288   0.167E-01    0.153E+00
DAV:  11    -0.304204061690E+03   -0.14976E-04   -0.44702E-04   288   0.217E-01    0.114E+00
DAV:  12    -0.304204085148E+03   -0.23457E-04   -0.39782E-04   288   0.152E-01    0.848E-01
DAV:  13    -0.304204112416E+03   -0.27268E-04   -0.33496E-04   288   0.178E-01    0.629E-01
DAV:  14    -0.304204136337E+03   -0.23921E-04   -0.27150E-04   288   0.132E-01
   1 F= -.30420414E+03 E0= -.30420414E+03  d E =-.272494E-20
```

```
* Integrated atomic properties
# Integrable properties 1 to 4
# Id   cp   ncp   Name  Z   mult     Volume            Pop             Lap          electrons
  1    1    1      Na   11  --   6.43546390E+01  1.01351733E+01 -1.94251082E-01  6.11800277E+00
  2    2    2      Na   11  --   6.53666770E+01  1.01555193E+01 -1.18022169E-01  6.11806751E+00
  3    3    3      Al   13  --   3.29394362E+01  1.14997655E+01 -7.38687253E-01  6.37101355E-01
  4    4    4      Al   13  --   3.34208761E+01  1.03671693E+01 -9.20360848E-03  6.35833962E-01
  5    5    5      Al   13  --   3.34735792E+01  1.05195848E+01  2.17658165E+00  6.36059061E-01
  6    6    6      Al   13  --   3.25510195E+01  1.05440452E+01 -4.05714989E-01  6.35825620E-01
  7    7    7      Al   13  --   3.38801567E+01  1.07217630E+01  7.98015443E-01  6.37041515E-01
  8    8    8      Al   13  --   3.36081723E+01  1.06482985E+01  2.37638804E+00  6.34903507E-01
  9    9    9      Cl   17  --   2.47775414E+02  1.74414671E+01 -2.08790874E-01  7.79076871E+00
  10   10   10     Cl   17  --   2.37362888E+02  1.80533700E+01  2.19453841E-01  7.53646277E+00
  11   11   11     Cl   17  --   2.43097734E+02  1.80223239E+01 -2.16310276E+00  7.78330388E+00
  12   12   12     Cl   17  --   2.57545036E+02  1.72558239E+01  1.68550836E+00  7.51504666E+00
  13   13   13     Cl   17  --   2.33413800E+02  1.81588638E+01 -2.47019365E+00  7.79380457E+00
  14   14   14     Cl   17  --   2.22736551E+02  1.74635861E+01  2.36896230E-01  7.82163823E+00
  15   15   15     Cl   17  --   2.36993719E+02  1.81755234E+01 -1.22155439E+00  7.80966981E+00
  16   16   16     Cl   17  --   2.17404894E+02  1.70418301E+01 -1.77241686E+00  7.50874696E+00
  17   17   17     Cl   17  --   2.43498193E+02  1.79260058E+01 -4.13921620E-01  7.80518098E+00
  18   18   18     Cl   17  --   2.34636088E+02  1.71024831E+01  5.07715938E-01  7.50521688E+00
  19   19   19     Cl   17  --   2.46020090E+02  1.70120192E+01 -2.09006003E-01  7.50682114E+00
  20   20   20     Cl   17  --   2.56950119E+02  1.78509135E+01 -1.72415637E+00  7.78640045E+00
  21   21   21     Cl   17  --   2.34195000E+02  1.77568343E+01  1.37641642E+00  7.52486953E+00
  22   22   22     Cl   17  --   2.59713988E+02  1.78006428E+01 -1.83255325E-02  7.53351383E+00
  23   23   23     Cl   17  --   2.71697063E+02  1.75003199E+01 -1.59585522E+00  7.54193961E+00
  24   24   24     Cl   17  --   2.57666469E+02  1.98018213E+01 -4.70032658E-01  7.77619913E+00
  25   25   25     Cl   17  --   2.92394950E+02  1.86966224E+01  1.91889335E+00  7.80301142E+00
  26   26   26     Cl   17  --   2.35404299E+02  1.73027200E+01  4.68770677E-01  7.81047039E+00
  27   27   27     Cl   17  --   2.62728799E+02  1.72559957E+01 -1.68324050E+00  7.79124801E+00
  28   28   28     Cl   17  --   2.23380521E+02  1.93513710E+01 -1.32687585E-01  7.52154503E+00
  29   29   29     Cl   17  --   2.65643119E+02  1.76238873E+01 -2.08799808E+00  7.78385240E+00
  30   30   30     Cl   17  --   2.33447846E+02  1.71426689E+01 -4.88272511E-01  7.50470499E+00
  31   31   31     Cl   17  --   2.36607261E+02  1.73823902E+01  9.24387992E-01  7.80086550E+00
  32   32   32     Cl   17  --   2.19883735E+02  1.77459700E+01  7.38206952E-01  7.81687702E+00
  33   33   33     Cl   17  --   2.55921820E+02  1.76792372E+01 -2.82970907E+00  7.81229882E+00
  34   34   34     Cl   17  --   2.28182407E+02  1.81136576E+01  3.88275579E+00  7.50026710E+00
  35   35   35     Cl   17  --   2.73787524E+02  1.72974290E+01 -2.86115119E+00  7.80489408E+00
  36   36   36     Cl   17  --   2.52151330E+02  1.69230416E+01  2.96168290E-01  7.51362408E+00
  37   37   37     Cl   17  --   2.41833036E+02  1.70346881E+01  8.22785825E-02  7.50778456E+00
  38   38   38     Cl   17  --   2.51585522E+02  1.82437112E+01 -3.57156963E+00  7.78551510E+00
  39   39   39     Cl   17  --   2.29069808E+02  1.74442069E+01  3.02641124E-01  7.53234263E+00
  40   40   40     Cl   17  --   2.44113672E+02  1.71406069E+01  3.14526731E-01  7.52509816E+00
  41   41   41     Cl   17  --   2.52677251E+02  1.74009705E+01 -9.58984109E-01  7.52947904E+00
  42   42   42     Cl   17  --   2.37428622E+02  1.81882050E+01  9.90357471E-01  7.76788872E+00
  43   43   43     Cl   17  --   2.40749348E+02  1.75475888E+01 -2.70937224E-01  7.80251219E+00
  44   44   44     Cl   17  --   2.17234466E+02  1.96526421E+01 -2.25768774E+00  7.81118377E+00
  45   45   45     Ti   22  --   6.76768568E+01  1.92567344E+01  6.75805631E-01  9.97720965E+00
  46   46   46     Ti   22  --   6.67066252E+01  2.17292590E+01  2.26255852E-01  9.97511554E+00
  47   47   47     Ti   22  --   6.85136916E+01  2.27264083E+01 -4.94714750E-01  1.00120544E+01
  48   48   48     Ti   22  --   6.74419454E+01  1.91389342E+01  8.58616793E-01  9.97579753E+00
  49   49   49     Ti   22  --   6.68904439E+01  2.06910884E+01  2.92662283E-01  9.97848090E+00
  50   50   50     Ti   22  --   6.94198559E+01  1.90360397E+01 -1.87835430E+00  1.00110890E+01
  51   51   51     Br   35  --   2.95083260E+02  3.42694129E+01 -3.82543984E-01  7.46232101E+00
  52   52   52     Br   35  --   2.79808271E+02  3.49738319E+01  1.62421975E+00  7.52364772E+00
  53   53   53     Br   35  --   2.74078680E+02  3.41639935E+01 -2.10252423E-01  7.45098764E+00
  54   54   54     Br   35  --   2.72191723E+02  3.42515833E+01  7.68950722E-01  7.44357492E+00
  55   55   55     Br   35  --   2.85431181E+02  3.40064372E+01 -4.73180240E-01  7.45910166E+00
  56   56   56     Br   35  --   2.93190501E+02  5.80023850E+01  1.09507425E+01  7.51703016E+00
  57   57   57     Br   35  --   2.88666751E+02  3.43814889E+01  4.81008273E-02  7.44458032E+00
  58   58   58     Br   35  --   3.06621172E+02  3.43542627E+01 -4.26798882E-01  7.45112884E+00
------------------------------------------------------------------------------------------------
  Sum                            1.18262479E+04  1.14510462E+03 -1.76980652E-11  4.12000001E+02
```

The error bar is the root of the sum of the squares of the two changes in each element's mean. It covers the settings and the choice between these two functionals, and not the choice of how to divide space.

| Element | First run (e) | Lighter settings (e) | HSE06 (e) | ± |
| --- | --- | --- | --- | --- |
| Na | +0.884 | +0.884 | +0.882 | 0.003 |
| Ti | +1.955 | +1.951 | +2.012 | 0.061 |
| Al | +2.389 | +2.383 | +2.364 | 0.020 |
| Br | -0.455 | -0.455 | -0.469 | 0.015 |
| Cl | -0.672 | -0.671 | -0.674 | 0.004 |

Hirshfeld's rule divides space otherwise. It shares the density at each point among the atoms in proportion to their free, neutral densities, and usually gives smaller charges. Here it was applied to the smooth valence density of the first run.

```
* Integrated atomic properties
# Integrable properties 1 to 4
# Id   cp   ncp   Name  Z   mult     Volume            Pop             Lap          electrons
  1    1    1      Na   11  --   1.83394109E+02  1.08191844E+01  1.60087691E+00  6.81930340E+00
  2    2    2      Na   11  --   1.73925342E+02  1.07658445E+01  1.58868866E+00  6.81729548E+00
  3    3    3      Al   13  --   1.92085268E+02  1.25346015E+01  3.21160952E+00  2.71466644E+00
  4    4    4      Al   13  --   1.82286972E+02  1.25345904E+01  3.22491439E+00  2.69221665E+00
  5    5    5      Al   13  --   1.83146062E+02  1.27967250E+01  3.21665687E+00  2.70245404E+00
  6    6    6      Al   13  --   1.89437133E+02  1.26803838E+01  3.22458852E+00  2.71682640E+00
  7    7    7      Al   13  --   1.92401556E+02  1.26836478E+01  3.20525395E+00  2.68282981E+00
  8    8    8      Al   13  --   1.85860341E+02  1.25418168E+01  3.23342546E+00  2.70156697E+00
  9    9    9      Cl   17  --   1.87717389E+02  1.68216179E+01 -1.10861922E+00  7.11628476E+00
  10   10   10     Cl   17  --   1.93115308E+02  1.68821763E+01 -7.71160820E-01  7.10746009E+00
  11   11   11     Cl   17  --   1.91307116E+02  1.73020001E+01 -9.76329546E-01  7.14860063E+00
  12   12   12     Cl   17  --   2.12408150E+02  1.70019345E+01 -6.86804728E-01  7.11042244E+00
  13   13   13     Cl   17  --   1.79909248E+02  1.74152838E+01 -1.08070955E+00  7.13125584E+00
  14   14   14     Cl   17  --   1.69925867E+02  1.69165601E+01 -1.38136822E+00  7.01895062E+00
  15   15   15     Cl   17  --   1.79188963E+02  1.70799389E+01 -1.14117707E+00  7.13961372E+00
  16   16   16     Cl   17  --   1.82849670E+02  1.69627782E+01 -7.28880682E-01  7.09114254E+00
  17   17   17     Cl   17  --   1.86249990E+02  1.71073245E+01 -1.10814300E+00  7.13483861E+00
  18   18   18     Cl   17  --   1.91721148E+02  1.67424481E+01 -7.33440904E-01  7.08329654E+00
  19   19   19     Cl   17  --   2.05917871E+02  1.70857109E+01 -6.78247134E-01  7.10225404E+00
  20   20   20     Cl   17  --   2.01486418E+02  1.68942279E+01 -9.63478345E-01  7.16371264E+00
  21   21   21     Cl   17  --   1.93930044E+02  1.69426558E+01 -7.28689450E-01  7.10549463E+00
  22   22   22     Cl   17  --   2.09565782E+02  1.69961177E+01 -7.54848726E-01  7.10658947E+00
  23   23   23     Cl   17  --   2.15050587E+02  1.76499510E+01 -7.73453193E-01  7.10777260E+00
  24   24   24     Cl   17  --   2.05345294E+02  1.69621195E+01 -9.46075511E-01  7.14829304E+00
  25   25   25     Cl   17  --   2.22902776E+02  1.73520686E+01 -1.07730803E+00  7.13781660E+00
  26   26   26     Cl   17  --   1.82004949E+02  1.69782596E+01 -1.33812581E+00  7.01349422E+00
  27   27   27     Cl   17  --   1.95719439E+02  1.73771931E+01 -1.11354502E+00  7.11468552E+00
  28   28   28     Cl   17  --   1.85991584E+02  1.69515992E+01 -7.03105610E-01  7.10907785E+00
  29   29   29     Cl   17  --   2.08760513E+02  1.78171398E+01 -9.72333741E-01  7.15412392E+00
  30   30   30     Cl   17  --   1.95361092E+02  1.69950669E+01 -6.54152752E-01  7.10538826E+00
  31   31   31     Cl   17  --   1.79730119E+02  1.72259832E+01 -1.10006193E+00  7.14137379E+00
  32   32   32     Cl   17  --   1.71108338E+02  1.66882084E+01 -1.35589763E+00  7.01196374E+00
  33   33   33     Cl   17  --   1.89947456E+02  1.68785790E+01 -1.16460784E+00  7.13499542E+00
  34   34   34     Cl   17  --   1.90206759E+02  1.68537552E+01 -7.10896379E-01  7.08674469E+00
  35   35   35     Cl   17  --   2.10672527E+02  1.76345913E+01 -1.10830217E+00  7.13379319E+00
  36   36   36     Cl   17  --   2.05332847E+02  1.74221596E+01 -7.60754441E-01  7.08265204E+00
  37   37   37     Cl   17  --   1.98968052E+02  1.69586604E+01 -6.77254136E-01  7.10214543E+00
  38   38   38     Cl   17  --   1.96467415E+02  1.71936455E+01 -9.84123941E-01  7.15635465E+00
  39   39   39     Cl   17  --   1.87319784E+02  1.67870352E+01 -7.35993962E-01  7.10993730E+00
  40   40   40     Cl   17  --   1.97184673E+02  1.74601578E+01 -7.33402962E-01  7.10436110E+00
  41   41   41     Cl   17  --   2.04190734E+02  1.67690978E+01 -7.46373812E-01  7.10524800E+00
  42   42   42     Cl   17  --   1.90631801E+02  1.69811704E+01 -9.21300295E-01  7.14399346E+00
  43   43   43     Cl   17  --   1.84947585E+02  1.70437753E+01 -1.08363763E+00  7.13691302E+00
  44   44   44     Cl   17  --   1.67181616E+02  1.68818207E+01 -1.33647151E+00  7.01740256E+00
  45   45   45     Ti   22  --   2.48471455E+02  2.10411041E+01  2.77010213E+00  1.16010920E+01
  46   46   46     Ti   22  --   2.33358848E+02  2.31266265E+01  2.75169456E+00  1.16056809E+01
  47   47   47     Ti   22  --   2.21921013E+02  2.17538660E+01  2.69378257E+00  1.16062302E+01
  48   48   48     Ti   22  --   2.40566685E+02  2.44043883E+01  2.76831644E+00  1.16037818E+01
  49   49   49     Ti   22  --   2.36443434E+02  2.35203190E+01  2.72752852E+00  1.16055506E+01
  50   50   50     Ti   22  --   2.39977105E+02  2.21205186E+01  2.64998106E+00  1.15985223E+01
  51   51   51     Br   35  --   2.52817983E+02  3.41537192E+01 -5.94131292E-01  7.08064568E+00
  52   52   52     Br   35  --   2.30483505E+02  3.55265373E+01 -7.67180752E-01  7.07841548E+00
  53   53   53     Br   35  --   2.38104437E+02  4.18771167E+01 -5.86983002E-01  7.08464931E+00
  54   54   54     Br   35  --   2.37122024E+02  3.38284388E+01 -5.69281869E-01  7.07214586E+00
  55   55   55     Br   35  --   2.44852261E+02  3.38424690E+01 -5.65774184E-01  7.08340651E+00
  56   56   56     Br   35  --   2.39578700E+02  3.47369369E+01 -7.75118513E-01  7.06706239E+00
  57   57   57     Br   35  --   2.48395089E+02  3.49592879E+01 -5.67993158E-01  7.07714960E+00
  58   58   58     Br   35  --   2.61299662E+02  3.38424857E+01 -6.01881102E-01  7.07006134E+00
------------------------------------------------------------------------------------------------
  Sum                            1.18262479E+04  1.13110342E+03  1.34056843E-09  4.12000000E+02
```

critic2 took 63.4 s, reading the grids included, with 16 threads (AMD EPYC).

| Element | Valence | Mean N | Hirshfeld charge (e) | Bader charge (e) |
| --- | --- | --- | --- | --- |
| Na | 7 | 6.818 | +0.182 | +0.884 |
| Ti | 12 | 11.603 | +0.397 | +1.955 |
| Al | 3 | 2.702 | +0.298 | +2.389 |
| Br | 7 | 7.077 | -0.077 | -0.455 |
| Cl | 7 | 7.109 | -0.109 | -0.672 |

The nominal charges are oxidation states that were assumed with the composition, and not calculated, so they need not be this structure's. Against them the mean Bader charges are Na +0.88 for +1 (88%), Ti +1.96 for +4 (49%), Al +2.39 for +3 (80%), Br -0.46 for -1 (46%) and Cl -0.67 for -1 (67%).

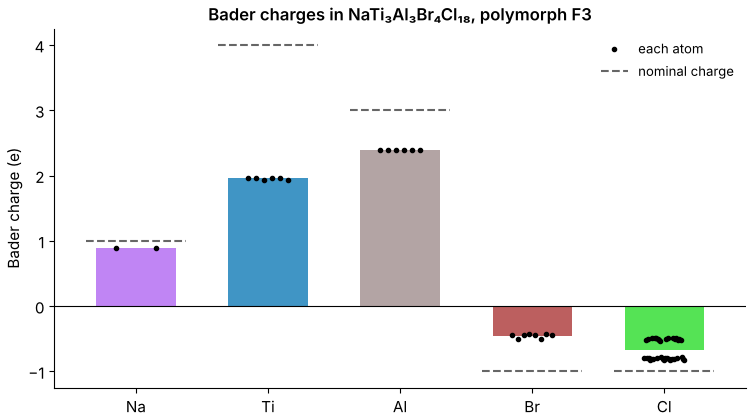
Ordering F3-315 (P1). The Bader charge of each atom (dots) and each element's mean (bars), with the assumed nominal charges (dashed).

Neighbours are pairs with no third atom in the sphere that they span, and within 1.2 times either atom's nearest distance, with each distance scaled by the two covalent radii. A contact with under a fifth of the density of the densest one between the same elements is left out, as is one whose line dips twice. Along each pair's straight line the density of all electrons was interpolated, and its least value found. That lies close to the bond critical point of an unbent bond. It is low where closed shells touch, and higher where electrons are shared. Its place divides the distance into two radii.

| Pair | Distance (Å) | In the cell | Least density (e/Å³) | First radius (Å) | Second radius (Å) |
| --- | --- | --- | --- | --- | --- |
| Ti4–Cl22 | 2.162 | 1 | 0.738 | 1.02 | 1.15 |
| Ti3–Cl10 | 2.163 | 1 | 0.738 | 1.02 | 1.15 |
| Ti6–Cl26 | 2.163 | 1 | 0.736 | 1.02 | 1.15 |
| Ti5–Cl29 | 2.164 | 1 | 0.735 | 1.02 | 1.15 |
| Ti3–Cl8 | 2.166 | 1 | 0.733 | 1.02 | 1.15 |
| Ti2–Cl11 | 2.168 | 1 | 0.729 | 1.02 | 1.15 |
| Ti6–Cl28 | 2.169 | 1 | 0.727 | 1.02 | 1.15 |
| Ti4–Cl20 | 2.171 | 1 | 0.721 | 1.02 | 1.15 |
| Ti1–Cl4 | 2.172 | 1 | 0.722 | 1.02 | 1.15 |
| Ti2–Cl13 | 2.174 | 1 | 0.717 | 1.02 | 1.15 |
| Ti5–Cl31 | 2.174 | 1 | 0.716 | 1.00 | 1.17 |
| Ti5–Cl32 | 2.174 | 1 | 0.718 | 1.02 | 1.15 |
| Ti1–Cl33 | 2.177 | 1 | 0.712 | 1.00 | 1.18 |
| Ti1–Cl2 | 2.178 | 1 | 0.709 | 1.00 | 1.18 |
| Ti2–Cl14 | 2.181 | 1 | 0.706 | 1.00 | 1.18 |
| Ti4–Cl15 | 2.186 | 1 | 0.698 | 1.01 | 1.18 |
| Ti1–Br7 | 2.309 | 1 | 0.632 | 1.06 | 1.25 |
| Ti3–Br4 | 2.313 | 1 | 0.627 | 1.06 | 1.25 |
| Ti4–Br3 | 2.316 | 1 | 0.623 | 1.07 | 1.25 |
| Ti6–Br8 | 2.317 | 1 | 0.621 | 1.07 | 1.25 |
| Ti5–Br5 | 2.319 | 1 | 0.619 | 1.07 | 1.25 |
| Ti2–Br1 | 2.323 | 1 | 0.613 | 1.07 | 1.25 |
| Ti3–Br2 | 2.347 | 1 | 0.574 | 1.06 | 1.29 |
| Ti6–Br6 | 2.351 | 1 | 0.578 | 1.06 | 1.29 |
| Al5–Cl34 | 2.069 | 1 | 0.567 | 0.79 | 1.28 |
| Al2–Cl16 | 2.075 | 1 | 0.560 | 0.79 | 1.29 |
| Al3–Cl3 | 2.082 | 1 | 0.550 | 0.79 | 1.29 |
| Al4–Cl30 | 2.085 | 1 | 0.546 | 0.79 | 1.29 |
| Al6–Cl21 | 2.086 | 1 | 0.546 | 0.79 | 1.29 |
| Al1–Cl12 | 2.088 | 1 | 0.542 | 0.79 | 1.29 |
| Al5–Cl19 | 2.108 | 1 | 0.517 | 0.80 | 1.31 |
| Al2–Cl1 | 2.110 | 1 | 0.517 | 0.80 | 1.31 |
| Al3–Cl5 | 2.119 | 1 | 0.503 | 0.81 | 1.31 |
| Al1–Cl17 | 2.123 | 1 | 0.502 | 0.81 | 1.32 |
| Al1–Cl9 | 2.126 | 1 | 0.499 | 0.81 | 1.32 |
| Al4–Cl35 | 2.126 | 1 | 0.498 | 0.81 | 1.32 |
| Al4–Cl27 | 2.129 | 1 | 0.496 | 0.81 | 1.32 |
| Al6–Cl23 | 2.129 | 1 | 0.492 | 0.81 | 1.32 |
| Al6–Cl7 | 2.131 | 1 | 0.490 | 0.81 | 1.32 |
| Al3–Cl25 | 2.139 | 1 | 0.482 | 0.81 | 1.33 |
| Al5–Cl18 | 2.229 | 1 | 0.390 | 0.82 | 1.40 |
| Al2–Cl24 | 2.232 | 1 | 0.390 | 0.83 | 1.41 |
| Al2–Cl36 | 2.237 | 1 | 0.385 | 0.83 | 1.41 |
| Al5–Cl6 | 2.241 | 1 | 0.380 | 0.83 | 1.41 |
| Al4–Cl24 | 2.292 | 1 | 0.334 | 0.85 | 1.44 |
| Al3–Cl18 | 2.298 | 1 | 0.329 | 0.85 | 1.45 |
| Al6–Cl36 | 2.300 | 1 | 0.330 | 0.85 | 1.45 |
| Al1–Cl6 | 2.302 | 1 | 0.324 | 0.85 | 1.45 |
| Na2–Cl5 | 2.657 | 1 | 0.110 | 1.09 | 1.57 |
| Na1–Cl23 | 2.717 | 1 | 0.095 | 1.11 | 1.60 |
| Na2–Cl35 | 2.726 | 1 | 0.100 | 1.12 | 1.61 |
| Na1–Cl19 | 2.768 | 1 | 0.083 | 1.13 | 1.63 |
| Na2–Cl7 | 2.775 | 1 | 0.083 | 1.14 | 1.64 |
| Na1–Cl25 | 2.777 | 1 | 0.084 | 1.14 | 1.64 |
| Na1–Cl9 | 2.811 | 1 | 0.081 | 1.15 | 1.66 |
| Na2–Cl1 | 2.818 | 1 | 0.075 | 1.16 | 1.66 |
| Na1–Cl17 | 2.825 | 1 | 0.079 | 1.16 | 1.67 |
| Na2–Cl27 | 2.895 | 1 | 0.068 | 1.16 | 1.74 |
| Na1–Al1 | 3.404 | 1 | 0.049 | 1.29 | 2.11 |
| Na2–Al4 | 3.404 | 1 | 0.051 | 1.26 | 2.14 |
| Na1–Br2 | 3.026 | 1 | 0.056 | 1.21 | 1.82 |
| Na2–Br6 | 3.174 | 1 | 0.042 | 1.24 | 1.94 |

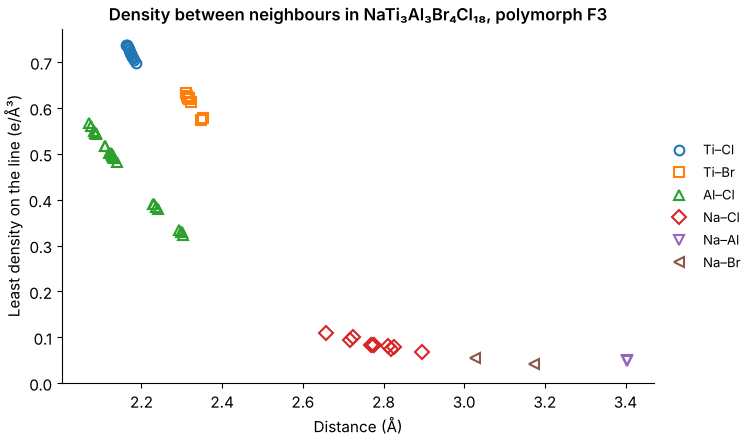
Ordering F3-315 (P1). The least electron density on the straight line between each pair of neighbours, against their distance.

This is the density in e/Å³ along the densest contact of each pair of elements, against the share of the way from the first atom to the second.

| Share | Ti–Cl, 2.16 Å | Ti–Br, 2.31 Å | Al–Cl, 2.07 Å | Na–Cl, 2.66 Å | Na–Al, 3.40 Å | Na–Br, 3.03 Å |
| --- | --- | --- | --- | --- | --- | --- |
| 0.15 | 11.2 | 10.3 | 17.3 | 7.76 | 3.23 | 5.05 |
| 0.20 | 7.86 | 7.02 | 6.04 | 2.74 | 0.851 | 1.53 |
| 0.25 | 4.76 | 3.91 | 2.13 | 0.971 | 0.243 | 0.479 |
| 0.30 | 2.58 | 2.01 | 0.917 | 0.365 | 0.0875 | 0.164 |
| 0.35 | 1.43 | 1.1 | 0.599 | 0.164 | 0.0531 | 0.0725 |
| 0.40 | 0.912 | 0.73 | 0.577 | 0.112 | 0.0527 | 0.0556 |
| 0.45 | 0.746 | 0.632 | 0.664 | 0.125 | 0.0631 | 0.07 |
| 0.50 | 0.77 | 0.672 | 0.812 | 0.181 | 0.079 | 0.108 |
| 0.55 | 0.914 | 0.8 | 1.01 | 0.284 | 0.0989 | 0.179 |
| 0.60 | 1.15 | 0.998 | 1.26 | 0.458 | 0.122 | 0.3 |
| 0.65 | 1.47 | 1.27 | 1.57 | 0.732 | 0.148 | 0.503 |
| 0.70 | 1.82 | 1.69 | 1.88 | 1.13 | 0.174 | 0.824 |
| 0.75 | 2.16 | 2.79 | 2.22 | 1.63 | 0.222 | 1.31 |
| 0.80 | 3.16 | 7.58 | 3.6 | 2.12 | 0.47 | 2.38 |
| 0.85 | 10.6 | 29.6 | 13 | 4.09 | 2.18 | 8.3 |

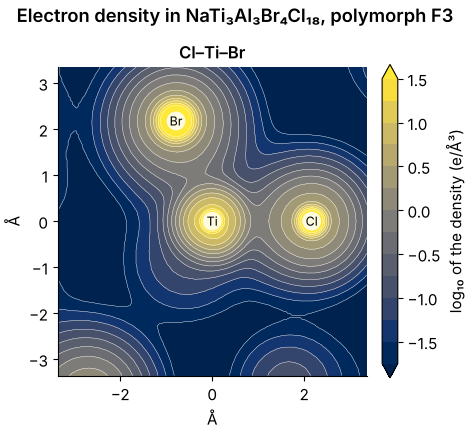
Ordering F3-315 (P1). The density of all electrons in a plane through Cl–Ti–Br, with contours a quarter of a decade apart. Atoms within 0.35 Å of a plane are labelled.

The electron localisation function, ELF, is near 1 where electrons pair, 0.5 in a uniform gas, and near 0 between closed shells. It was found from the smooth valence orbitals on a grid of 56×80×96 points, so it is only qualitative near a nucleus, and means nothing inside the cores. These are its values along the same lines.

| Share | Ti–Cl | Ti–Br | Al–Cl | Na–Cl | Na–Al | Na–Br |
| --- | --- | --- | --- | --- | --- | --- |
| 0.25 | 0.78 | 0.76 | 0.43 | 0.34 | 0.15 | 0.31 |
| 0.30 | 0.65 | 0.59 | 0.63 | 0.18 | 0.02 | 0.09 |
| 0.35 | 0.42 | 0.36 | 0.76 | 0.04 | 0.01 | 0.01 |
| 0.40 | 0.26 | 0.26 | 0.82 | 0.02 | 0.03 | 0.02 |
| 0.45 | 0.29 | 0.35 | 0.85 | 0.11 | 0.05 | 0.12 |
| 0.50 | 0.48 | 0.57 | 0.86 | 0.48 | 0.08 | 0.50 |
| 0.55 | 0.70 | 0.75 | 0.86 | 0.77 | 0.10 | 0.75 |
| 0.60 | 0.81 | 0.82 | 0.86 | 0.85 | 0.13 | 0.83 |
| 0.65 | 0.84 | 0.84 | 0.84 | 0.89 | 0.16 | 0.87 |
| 0.70 | 0.82 | 0.82 | 0.80 | 0.90 | 0.17 | 0.89 |
| 0.75 | 0.76 | 0.77 | 0.71 | 0.88 | 0.14 | 0.89 |

| Pair | Mean ELF where the density is least |
| --- | --- |
| Ti–Cl | 0.34 |
| Ti–Br | 0.38 |
| Al–Cl | 0.80 |
| Na–Cl | 0.02 |
| Na–Al | 0.02 |
| Na–Br | 0.01 |

Only the outer shell of Al counts in this ELF, which raises it beside that element even where a bond is ionic. A high value there doesn't show covalent bonding.

Its maxima above 0.6 that lie over 0.45 Å from every nucleus mark bonding pairs, lone pairs, or the closed outer shell of an anion or a cation. One this close to a heavy atom can lie inside its core. In a void with almost no density the function is unreliable. Those over 0.5 Å beyond the nearest atom's covalent radius aren't listed. This is the highest beside each site.

| Nearest site | ELF | Fractional position | Distance (Å) | Next nearest | Its distance (Å) |
| --- | --- | --- | --- | --- | --- |
| Cl18 | 0.92 | 0.143 0.375 0.052 | 0.77 | Al5 | 2.62 |
| Cl36 | 0.92 | 0.089 0.812 0.094 | 0.77 | Al2 | 2.65 |
| Cl24 | 0.92 | 0.089 0.000 0.906 | 0.77 | Al2 | 2.56 |
| Cl6 | 0.92 | 0.179 0.700 0.990 | 0.76 | Al1 | 2.59 |
| Cl23 | 0.91 | 0.393 0.650 0.167 | 0.79 | Al6 | 2.58 |
| Cl5 | 0.91 | 0.393 0.162 0.177 | 0.80 | Al3 | 2.54 |
| Cl25 | 0.91 | 0.500 0.462 0.938 | 0.78 | Al3 | 2.53 |
| Cl1 | 0.91 | 0.750 0.938 0.125 | 0.79 | Al2 | 2.51 |
| Cl7 | 0.91 | 0.429 0.962 0.948 | 0.78 | Al6 | 2.52 |
| Cl35 | 0.91 | 0.804 0.062 0.812 | 0.80 | Al4 | 2.59 |
| Cl19 | 0.90 | 0.768 0.488 0.177 | 0.80 | Al5 | 2.43 |
| Cl27 | 0.90 | 0.875 0.325 0.938 | 0.77 | Al4 | 2.60 |
| Cl17 | 0.90 | 0.964 0.588 0.833 | 0.78 | Al1 | 2.55 |
| Cl9 | 0.90 | 0.804 0.875 0.948 | 0.79 | Al1 | 2.58 |
| Cl3 | 0.90 | 0.411 0.462 0.219 | 0.79 | Al3 | 2.50 |
| Cl21 | 0.90 | 0.321 0.938 0.250 | 0.79 | Al6 | 2.58 |
| Cl30 | 0.90 | 0.143 0.325 0.729 | 0.80 | Al4 | 2.52 |
| Br2 | 0.90 | 0.411 0.775 0.865 | 0.81 | Ti3 | 2.80 |
| Br6 | 0.90 | 0.286 0.275 0.885 | 0.83 | Ti6 | 2.83 |
| Cl12 | 0.90 | 0.196 0.825 0.740 | 0.81 | Al1 | 2.52 |
| Cl16 | 0.90 | 0.054 0.112 0.167 | 0.76 | Al2 | 2.45 |
| Cl34 | 0.90 | 0.161 0.550 0.229 | 0.82 | Al5 | 2.47 |
| Br4 | 0.90 | 0.357 0.100 0.729 | 0.84 | Ti3 | 2.78 |
| Br8 | 0.90 | 0.375 0.638 0.698 | 0.81 | Ti6 | 2.81 |
| Br1 | 0.90 | 0.625 0.288 0.427 | 0.84 | Ti2 | 2.76 |
| Br3 | 0.90 | 0.196 0.100 0.615 | 0.82 | Ti4 | 2.80 |
| Br7 | 0.90 | 0.214 0.550 0.562 | 0.83 | Ti1 | 2.85 |
| Br5 | 0.90 | 0.446 0.775 0.458 | 0.80 | Ti5 | 2.79 |
| Cl10 | 0.90 | 0.839 0.000 0.677 | 0.78 | Ti3 | 2.66 |
| Cl29 | 0.90 | 0.357 0.588 0.354 | 0.79 | Ti5 | 2.70 |
| Cl28 | 0.90 | 0.750 0.462 0.760 | 0.81 | Ti6 | 2.66 |
| Cl11 | 0.90 | 0.375 0.075 0.354 | 0.78 | Ti2 | 2.71 |
| Cl31 | 0.90 | 0.696 0.762 0.188 | 0.79 | Ti5 | 2.70 |
| Cl14 | 0.90 | 0.893 0.012 0.396 | 0.76 | Ti2 | 2.68 |
| Cl33 | 0.90 | 0.071 0.725 0.344 | 0.78 | Ti1 | 2.69 |
| Cl26 | 0.90 | 0.518 0.362 0.594 | 0.79 | Ti6 | 2.69 |
| Cl4 | 0.90 | 0.143 0.862 0.562 | 0.79 | Ti1 | 2.66 |
| Cl22 | 0.90 | 0.125 0.450 0.438 | 0.79 | Ti4 | 2.71 |
| Cl32 | 0.90 | 0.786 0.462 0.427 | 0.78 | Ti5 | 2.65 |
| Cl8 | 0.90 | 0.536 0.888 0.562 | 0.77 | Ti3 | 2.67 |
| Cl13 | 0.90 | 0.714 0.275 0.177 | 0.79 | Ti2 | 2.71 |
| Cl2 | 0.90 | 0.732 0.675 0.615 | 0.77 | Ti1 | 2.64 |
| Cl20 | 0.90 | 0.768 0.200 0.604 | 0.79 | Ti4 | 2.70 |
| Cl15 | 0.90 | 0.107 0.225 0.323 | 0.78 | Ti4 | 2.61 |
| Ti2 | 0.86 | 0.625 0.100 0.385 | 0.52 | Cl11 | 2.02 |
| Ti1 | 0.86 | 0.982 0.762 0.510 | 0.51 | Cl4 | 2.02 |
| Ti4 | 0.86 | 0.018 0.212 0.490 | 0.52 | Cl15 | 1.99 |
| Ti5 | 0.86 | 0.589 0.612 0.406 | 0.55 | Cl29 | 2.04 |
| Ti6 | 0.86 | 0.429 0.425 0.750 | 0.53 | Cl26 | 2.12 |
| Ti3 | 0.86 | 0.589 0.900 0.708 | 0.52 | Cl10 | 2.07 |

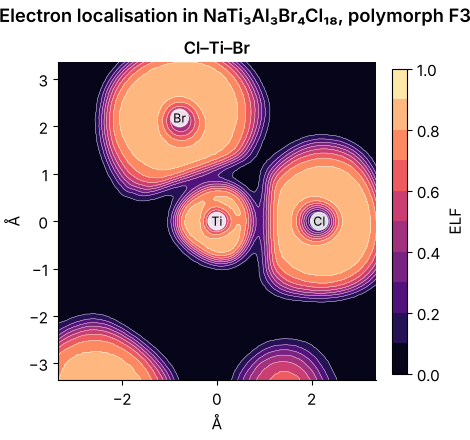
Ordering F3-315 (P1). The electron localisation function of the valence electrons in a plane through Cl–Ti–Br. Atoms within 0.35 Å of a plane are labelled, and values inside their cores mean nothing. Any specks or ragged edges where the density is low are numerical noise.

VASP averages an electron's electrostatic energy in the smooth density over a small sphere round each nucleus. Between atoms of one element, a lower energy tends to bind the core electrons more tightly. It isn't a core level, which also feels exchange and correlation, and the true shape of the atom's own shells inside its sphere. So calculated core levels can split by more or less. These are VASP's values in eV, with the atoms in order of atomic number.

```
 average (electrostatic) potential at core
       1 -52.7747       2 -52.7039       3 -82.8649       4 -83.1944       5 -82.8564
       6 -82.7913       7 -83.2400       8 -82.8116       9-152.8145      10-152.8451
      11-152.2237      12-152.8030      13-152.6283      14-153.9978      15-152.7072
      16-153.0528      17-152.7063      18-153.0534      19-152.7663      20-152.3846
      21-152.7769      22-152.7740      23-152.7746      24-152.4242      25-152.6812
      26-153.9144      27-152.8965      28-152.7646      29-152.1816      30-152.7546
      31-152.6083      32-153.9080      33-152.8225      34-153.1241      35-152.6685
      36-153.1396      37-152.7679      38-152.3256      39-152.7777      40-152.7585
      41-152.8107      42-152.3836      43-152.6243      44-153.8713      45-109.6794
      46-109.6642      47-109.9073      48-109.6199      49-109.6195      50-109.9903
      51 -69.1831      52 -69.5862      53 -69.1650      54 -69.4626      55 -69.1740
      56 -69.6361      57 -69.2414      58 -69.5279
```

| Site | Energy at the core (eV) | Below the element's mean (eV) | Madelung potential of the Bader charges (V) | Of the nominal charges (V) |
| --- | --- | --- | --- | --- |
| Na1 | -52.775 | +0.04 | -6.74 | -8.54 |
| Na2 | -52.704 | -0.04 | -6.58 | -8.30 |
| Ti1 | -109.679 | -0.07 | -15.13 | -29.64 |
| Ti2 | -109.664 | -0.08 | -14.87 | -29.09 |
| Ti3 | -109.907 | +0.16 | -14.43 | -29.06 |
| Ti4 | -109.620 | -0.13 | -15.33 | -30.04 |
| Ti5 | -109.620 | -0.13 | -14.97 | -29.31 |
| Ti6 | -109.990 | +0.24 | -14.09 | -28.82 |
| Al1 | -82.865 | -0.09 | -17.76 | -22.83 |
| Al2 | -83.194 | +0.23 | -17.29 | -22.17 |
| Al3 | -82.856 | -0.10 | -18.56 | -23.68 |
| Al4 | -82.791 | -0.17 | -17.88 | -23.09 |
| Al5 | -83.240 | +0.28 | -17.53 | -22.39 |
| Al6 | -82.812 | -0.15 | -18.61 | -23.75 |
| Br1 | -69.183 | -0.19 | +4.07 | +9.88 |
| Br2 | -69.586 | +0.21 | +5.55 | +10.98 |
| Br3 | -69.165 | -0.21 | +3.40 | +8.57 |
| Br4 | -69.463 | +0.09 | +3.75 | +9.29 |
| Br5 | -69.174 | -0.20 | +3.96 | +9.75 |
| Br6 | -69.636 | +0.26 | +5.73 | +11.09 |
| Br7 | -69.241 | -0.13 | +3.69 | +9.16 |
| Br8 | -69.528 | +0.16 | +4.51 | +10.21 |
| Cl1 | -152.815 | -0.03 | +9.72 | +11.72 |
| Cl2 | -152.845 | 0.00 | +5.78 | +12.34 |
| Cl3 | -152.224 | -0.62 | +8.10 | +9.91 |
| Cl4 | -152.803 | -0.04 | +4.28 | +9.75 |
| Cl5 | -152.628 | -0.22 | +8.73 | +10.27 |
| Cl6 | -153.998 | +1.15 | +12.45 | +14.73 |
| Cl7 | -152.707 | -0.14 | +9.50 | +11.11 |
| Cl8 | -153.053 | +0.21 | +4.63 | +10.52 |
| Cl9 | -152.706 | -0.14 | +10.25 | +12.14 |
| Cl10 | -153.053 | +0.21 | +5.72 | +12.47 |
| Cl11 | -152.766 | -0.08 | +4.30 | +10.13 |
| Cl12 | -152.385 | -0.46 | +8.21 | +9.60 |
| Cl13 | -152.777 | -0.07 | +5.63 | +11.92 |
| Cl14 | -152.774 | -0.07 | +5.80 | +12.62 |
| Cl15 | -152.775 | -0.07 | +5.77 | +12.23 |
| Cl16 | -152.424 | -0.42 | +8.72 | +10.43 |
| Cl17 | -152.681 | -0.17 | +9.59 | +11.31 |
| Cl18 | -153.914 | +1.07 | +11.53 | +13.76 |
| Cl19 | -152.897 | +0.05 | +9.79 | +11.77 |
| Cl20 | -152.765 | -0.08 | +5.19 | +11.25 |
| Cl21 | -152.182 | -0.67 | +7.95 | +9.75 |
| Cl22 | -152.755 | -0.09 | +3.80 | +9.21 |
| Cl23 | -152.608 | -0.24 | +8.97 | +10.52 |
| Cl24 | -153.908 | +1.06 | +12.33 | +14.54 |
| Cl25 | -152.822 | -0.03 | +9.58 | +11.36 |
| Cl26 | -153.124 | +0.28 | +4.54 | +10.23 |
| Cl27 | -152.668 | -0.18 | +9.99 | +11.64 |
| Cl28 | -153.140 | +0.29 | +5.94 | +12.34 |
| Cl29 | -152.768 | -0.08 | +4.19 | +9.91 |
| Cl30 | -152.326 | -0.52 | +8.07 | +9.33 |
| Cl31 | -152.778 | -0.07 | +5.85 | +12.20 |
| Cl32 | -152.758 | -0.09 | +5.40 | +11.97 |
| Cl33 | -152.811 | -0.04 | +5.37 | +11.83 |
| Cl34 | -152.384 | -0.46 | +8.33 | +10.29 |
| Cl35 | -152.624 | -0.22 | +9.65 | +11.48 |
| Cl36 | -153.871 | +1.02 | +11.80 | +14.11 |

The Madelung potentials are Ewald sums over point charges at the other nuclei. A higher one binds electrons more tightly, but it leaves out the atom's own charge and the shapes of its neighbours, so it need not follow small shifts. Their energy, E = ½ Σ qV, is -5.66 eV per atom with the Bader charges and -14.00 with the nominal ones.

### Ordering F3-168 (P1)

The cell has 58 atoms, and these vectors in Å, which fix the axes x, y and z and all fractional coordinates: a₁ = (9.3175, 0.0501, 0.0804); a₂ = (1.6254, 13.3106, -0.0085); a₃ = (3.9998, 4.9451, 14.1347). The density is that of r²SCAN+rVV10 in VASP at 600 eV, on a 2×2×2 mesh of k-points, and is tabulated on a grid of 160×240×270 points.

```
       N       E                     dE             d eps       ncg     rms          rms(c)
DAV:   1    -0.549828156864E+03   -0.54983E+03   -0.10403E+01  6824   0.172E+01    0.754E+00
DAV:   2    -0.549515267015E+03    0.31289E+00   -0.19020E+00  7616   0.148E+01    0.573E+00
DAV:   3    -0.549183180972E+03    0.33209E+00   -0.36503E-01  7196   0.916E+00    0.349E+00
DAV:   4    -0.549179326703E+03    0.38543E-02   -0.14619E-01  7664   0.272E+00    0.708E-01
DAV:   5    -0.549178615356E+03    0.71135E-03   -0.51021E-02  7524   0.168E+00    0.554E-01
DAV:   6    -0.549174623545E+03    0.39918E-02   -0.57500E-03  7232   0.786E-01    0.329E-01
DAV:   7    -0.549174286701E+03    0.33684E-03   -0.28000E-03  7600   0.169E-01    0.137E-01
DAV:   8    -0.549174250354E+03    0.36347E-04   -0.30048E-04  6384   0.829E-02    0.654E-02
DAV:   9    -0.549174216671E+03    0.33683E-04   -0.34338E-05  3744   0.620E-02    0.237E-02
DAV:  10    -0.549174204698E+03    0.11973E-04   -0.23756E-05  2968   0.528E-02
   1 F= -.54917420E+03 E0= -.54917420E+03  d E =-.501296E-28
```

This is critic2's table, with the atoms in order of atomic number. Volumes are in bohr³, each of 0.14818 Å³. The last column has the valence electrons in each basin, and the columns cp, ncp and mult, which label the sites, aren't used. Nor are Pop and Lap, the sums of the whole density and its Laplacian, which the cusps spoil.

```
* Integrated atomic properties
# Integrable properties 1 to 4
# Id   cp   ncp   Name  Z   mult     Volume            Pop             Lap          electrons
  1    1    1      Na   11  --   6.43206868E+01  1.00249106E+01  1.67296152E-02  6.11279954E+00
  2    2    2      Na   11  --   6.45699858E+01  1.00809415E+01  2.92139578E-02  6.11497876E+00
  3    3    3      Al   13  --   3.19783855E+01  1.04960309E+01  2.61291256E-01  6.11254314E-01
  4    4    4      Al   13  --   3.25308820E+01  1.06929770E+01 -3.38318345E-01  6.11356893E-01
  5    5    5      Al   13  --   3.25795272E+01  1.05501443E+01 -4.66496871E-01  6.11071319E-01
  6    6    6      Al   13  --   3.16363517E+01  1.05272899E+01  1.57017747E-01  6.10288888E-01
  7    7    7      Al   13  --   3.30145252E+01  1.04725126E+01 -2.00380541E+00  6.12530948E-01
  8    8    8      Al   13  --   3.27374367E+01  1.05634659E+01 -1.54677308E+00  6.10188977E-01
  9    9    9      Cl   17  --   2.43963384E+02  1.79912306E+01  3.96820529E+00  7.79936148E+00
  10   10   10     Cl   17  --   2.33795147E+02  1.75082594E+01  4.43594064E-01  7.52634106E+00
  11   11   11     Cl   17  --   2.45409813E+02  1.76866003E+01  6.48243299E-01  7.79092117E+00
  12   12   12     Cl   17  --   2.65319608E+02  1.72164463E+01  1.14008472E+00  7.51120748E+00
  13   13   13     Cl   17  --   2.29563240E+02  1.75108949E+01 -8.93627761E-02  7.80056466E+00
  14   14   14     Cl   17  --   2.24219594E+02  1.76994716E+01  3.60240386E-01  7.82960036E+00
  15   15   15     Cl   17  --   2.43142501E+02  1.78507117E+01 -5.80742806E-02  7.57344690E+00
  16   16   16     Cl   17  --   2.40000568E+02  1.75394680E+01 -5.91239129E-01  7.81539443E+00
  17   17   17     Cl   17  --   2.17268466E+02  1.71422731E+01  9.68457582E-01  7.48733519E+00
  18   18   18     Cl   17  --   2.42376877E+02  1.76525721E+01 -5.17355752E-01  7.81191945E+00
  19   19   19     Cl   17  --   2.33964810E+02  1.72108758E+01 -1.81354867E+00  7.49099722E+00
  20   20   20     Cl   17  --   2.37718752E+02  1.89824867E+01  1.70987847E-01  7.49205479E+00
  21   21   21     Cl   17  --   2.50354480E+02  1.75595617E+01 -7.03230062E-01  7.79237294E+00
  22   22   22     Cl   17  --   2.35030130E+02  1.73760133E+01 -1.76859314E-01  7.51232792E+00
  23   23   23     Cl   17  --   2.55139516E+02  1.87302741E+01 -1.06669675E+00  7.78464948E+00
  24   24   24     Cl   17  --   2.89781261E+02  1.75238758E+01  2.53788241E-01  7.81001103E+00
  25   25   25     Cl   17  --   2.40314401E+02  1.82237592E+01  6.64470515E-01  7.82117566E+00
  26   26   26     Cl   17  --   2.68105157E+02  1.75395040E+01  5.60966408E-01  7.79896077E+00
  27   27   27     Cl   17  --   2.29896430E+02  1.73957226E+01 -6.25507479E-01  7.50993123E+00
  28   28   28     Cl   17  --   2.60537738E+02  1.75056071E+01  1.02345173E+00  7.79014319E+00
  29   29   29     Cl   17  --   2.44360682E+02  1.73867863E+01  4.36487577E-02  7.51036141E+00
  30   30   30     Cl   17  --   2.35034932E+02  1.85822541E+01  2.80193627E-02  7.49714019E+00
  31   31   31     Cl   17  --   2.38374180E+02  1.82666356E+01 -4.43555465E-01  7.80795517E+00
  32   32   32     Cl   17  --   2.18755130E+02  1.77120893E+01 -5.55036763E-01  7.82698765E+00
  33   33   33     Cl   17  --   2.57018974E+02  1.82080023E+01 -1.75912573E-01  7.56259016E+00
  34   34   34     Cl   17  --   2.57357233E+02  1.75093116E+01  1.34290086E+00  7.81723337E+00
  35   35   35     Cl   17  --   2.31722453E+02  1.74744887E+01  2.13900758E+00  7.47660435E+00
  36   36   36     Cl   17  --   2.75707069E+02  1.78075183E+01 -3.75889706E-01  7.81097453E+00
  37   37   37     Cl   17  --   2.46685255E+02  1.75559699E+01  1.00938827E-01  7.49633747E+00
  38   38   38     Cl   17  --   2.52908992E+02  1.78666654E+01  1.36951566E+00  7.79147508E+00
  39   39   39     Cl   17  --   2.30930599E+02  1.83202992E+01 -3.51121902E-02  7.51896413E+00
  40   40   40     Cl   17  --   2.46683955E+02  1.71809190E+01 -1.43132020E-01  7.51267767E+00
  41   41   41     Cl   17  --   2.39623502E+02  1.77030415E+01 -1.60999725E+00  7.51889707E+00
  42   42   42     Cl   17  --   2.39182249E+02  1.76042655E+01  1.23450389E+00  7.77685974E+00
  43   43   43     Cl   17  --   2.40267542E+02  1.77913242E+01  4.59308369E-01  7.80984447E+00
  44   44   44     Cl   17  --   2.17860591E+02  1.75763110E+01  8.00786637E-01  7.82086061E+00
  45   45   45     Ti   22  --   6.90446332E+01  2.04779470E+01  2.21061680E+00  1.00765312E+01
  46   46   46     Ti   22  --   6.69686752E+01  2.01028061E+01 -4.65853756E-01  1.00311954E+01
  47   47   47     Ti   22  --   6.74498007E+01  2.05005558E+01 -1.39617716E+00  1.00310807E+01
  48   48   48     Ti   22  --   6.93532696E+01  2.07238384E+01  3.51336315E+00  1.00733084E+01
  49   49   49     Ti   22  --   6.74401708E+01  2.13977276E+01 -1.28570300E+00  1.00366972E+01
  50   50   50     Ti   22  --   6.83277933E+01  1.99612980E+01 -2.01374708E+00  1.00290760E+01
  51   51   51     Br   35  --   2.90912637E+02  3.44084936E+01  8.25729985E-02  7.43858491E+00
  52   52   52     Br   35  --   2.70457636E+02  3.43666567E+01 -1.25233112E+00  7.44128840E+00
  53   53   53     Br   35  --   2.92920037E+02  3.70683529E+01 -2.91729435E-01  7.46176310E+00
  54   54   54     Br   35  --   2.70383385E+02  3.46921350E+01 -2.51107857E-01  7.41974268E+00
  55   55   55     Br   35  --   3.05089039E+02  3.46269506E+01 -3.50814933E+00  7.46900156E+00
  56   56   56     Br   35  --   2.83268238E+02  3.47221412E+01  3.32957527E-02  7.42536956E+00
  57   57   57     Br   35  --   2.81211202E+02  3.62002120E+01 -6.61617659E-01  7.43255462E+00
  58   58   58     Br   35  --   3.15675815E+02  3.44463212E+01  4.37098997E-01  7.43485764E+00
------------------------------------------------------------------------------------------------
  Sum                            1.18002453E+04  1.12549520E+03  3.71902509E-12  4.12000001E+02
```

critic2 took 43.4 s, reading the grids included, with 16 threads (AMD EPYC).

The basins hold 412.000 of the cell's 412 valence electrons, and fill 1748.62 of its 1748.62 Å³. An atom's charge is the valence count that the calculation gives it, less the electrons N in its basin. Its radius is that of a sphere of the basin's volume.

| Site | Atoms | Fractional position | Valence | N | Charge (e) | Volume (Å³) | Radius (Å) |
| --- | --- | --- | --- | --- | --- | --- | --- |
| Na1 | 1 | 0.647 0.648 0.983 | 7 | 6.113 | +0.887 | 9.53 | 1.32 |
| Na2 | 1 | 0.602 0.136 0.986 | 7 | 6.115 | +0.885 | 9.57 | 1.32 |
| Ti1 | 1 | 0.013 0.716 0.527 | 12 | 10.076 | +1.924 | 10.23 | 1.35 |
| Ti2 | 1 | 0.640 0.125 0.352 | 12 | 10.031 | +1.969 | 9.92 | 1.33 |
| Ti3 | 1 | 0.558 0.929 0.714 | 12 | 10.031 | +1.969 | 10.00 | 1.34 |
| Ti4 | 1 | 0.042 0.242 0.489 | 12 | 10.073 | +1.927 | 10.28 | 1.35 |
| Ti5 | 1 | 0.620 0.645 0.374 | 12 | 10.037 | +1.963 | 9.99 | 1.34 |
| Ti6 | 1 | 0.495 0.419 0.745 | 12 | 10.029 | +1.971 | 10.13 | 1.34 |
| Al1 | 1 | 0.991 0.755 0.883 | 3 | 0.611 | +2.389 | 4.74 | 1.04 |
| Al2 | 1 | 0.000 0.016 0.077 | 3 | 0.611 | +2.389 | 4.82 | 1.05 |
| Al3 | 1 | 0.395 0.370 0.106 | 3 | 0.611 | +2.389 | 4.83 | 1.05 |
| Al4 | 1 | 0.950 0.193 0.846 | 3 | 0.610 | +2.390 | 4.69 | 1.04 |
| Al5 | 1 | 0.029 0.535 0.112 | 3 | 0.613 | +2.388 | 4.89 | 1.05 |
| Al6 | 1 | 0.345 0.855 0.121 | 3 | 0.610 | +2.390 | 4.85 | 1.05 |
| Br1 | 1 | 0.138 0.856 0.524 | 7 | 7.439 | -0.439 | 43.11 | 2.18 |
| Br2 | 1 | 0.179 0.103 0.571 | 7 | 7.441 | -0.441 | 40.08 | 2.12 |
| Br3 | 1 | 0.814 0.988 0.396 | 7 | 7.462 | -0.462 | 43.41 | 2.18 |
| Br4 | 1 | 0.445 0.085 0.736 | 7 | 7.420 | -0.420 | 40.07 | 2.12 |
| Br5 | 1 | 0.049 0.224 0.344 | 7 | 7.469 | -0.469 | 45.21 | 2.21 |
| Br6 | 1 | 0.420 0.565 0.367 | 7 | 7.425 | -0.425 | 41.98 | 2.16 |
| Br7 | 1 | 0.127 0.558 0.603 | 7 | 7.433 | -0.433 | 41.67 | 2.15 |
| Br8 | 1 | 0.380 0.582 0.749 | 7 | 7.435 | -0.435 | 46.78 | 2.24 |
| Cl1 | 1 | 0.767 0.000 0.115 | 7 | 7.799 | -0.799 | 36.15 | 2.05 |
| Cl2 | 1 | 0.782 0.715 0.608 | 7 | 7.526 | -0.526 | 34.64 | 2.02 |
| Cl3 | 1 | 0.403 0.405 0.226 | 7 | 7.791 | -0.791 | 36.37 | 2.06 |
| Cl4 | 1 | 0.572 0.215 0.450 | 7 | 7.511 | -0.511 | 39.32 | 2.11 |
| Cl5 | 1 | 0.428 0.206 0.121 | 7 | 7.801 | -0.801 | 34.02 | 2.01 |
| Cl6 | 1 | 0.142 0.663 0.982 | 7 | 7.830 | -0.830 | 33.23 | 1.99 |
| Cl7 | 1 | 0.499 0.791 0.844 | 7 | 7.573 | -0.573 | 36.03 | 2.05 |
| Cl8 | 1 | 0.435 0.976 0.991 | 7 | 7.815 | -0.815 | 35.56 | 2.04 |
| Cl9 | 1 | 0.484 0.907 0.602 | 7 | 7.487 | -0.487 | 32.20 | 1.97 |
| Cl10 | 1 | 0.811 0.818 0.968 | 7 | 7.812 | -0.812 | 35.92 | 2.05 |
| Cl11 | 1 | 0.797 0.947 0.676 | 7 | 7.491 | -0.491 | 34.67 | 2.02 |
| Cl12 | 1 | 0.444 0.054 0.352 | 7 | 7.492 | -0.492 | 35.23 | 2.03 |
| Cl13 | 1 | 0.136 0.865 0.776 | 7 | 7.792 | -0.792 | 37.10 | 2.07 |
| Cl14 | 1 | 0.740 0.230 0.211 | 7 | 7.512 | -0.512 | 34.83 | 2.03 |
| Cl15 | 1 | 0.094 0.112 0.126 | 7 | 7.785 | -0.785 | 37.81 | 2.08 |
| Cl16 | 1 | 0.910 0.640 0.843 | 7 | 7.810 | -0.810 | 42.94 | 2.17 |
| Cl17 | 1 | 0.157 0.393 0.084 | 7 | 7.821 | -0.821 | 35.61 | 2.04 |
| Cl18 | 1 | 0.809 0.515 0.111 | 7 | 7.799 | -0.799 | 39.73 | 2.12 |
| Cl19 | 1 | 0.814 0.241 0.573 | 7 | 7.510 | -0.510 | 34.07 | 2.01 |
| Cl20 | 1 | 0.359 0.884 0.242 | 7 | 7.790 | -0.790 | 38.61 | 2.10 |
| Cl21 | 1 | 0.538 0.755 0.453 | 7 | 7.510 | -0.510 | 36.21 | 2.05 |
| Cl22 | 1 | 0.138 0.391 0.463 | 7 | 7.497 | -0.497 | 34.83 | 2.03 |
| Cl23 | 1 | 0.417 0.700 0.115 | 7 | 7.808 | -0.808 | 35.32 | 2.04 |
| Cl24 | 1 | 0.088 0.052 0.921 | 7 | 7.827 | -0.827 | 32.42 | 1.98 |
| Cl25 | 1 | 0.399 0.288 0.873 | 7 | 7.563 | -0.563 | 38.09 | 2.09 |
| Cl26 | 1 | 0.522 0.474 0.977 | 7 | 7.817 | -0.817 | 38.14 | 2.09 |
| Cl27 | 1 | 0.462 0.387 0.624 | 7 | 7.477 | -0.477 | 34.34 | 2.02 |
| Cl28 | 1 | 0.850 0.267 0.950 | 7 | 7.811 | -0.811 | 40.86 | 2.14 |
| Cl29 | 1 | 0.732 0.427 0.729 | 7 | 7.496 | -0.496 | 36.55 | 2.06 |
| Cl30 | 1 | 0.104 0.280 0.727 | 7 | 7.792 | -0.792 | 37.48 | 2.08 |
| Cl31 | 1 | 0.738 0.728 0.230 | 7 | 7.519 | -0.519 | 34.22 | 2.01 |
| Cl32 | 1 | 0.765 0.523 0.446 | 7 | 7.513 | -0.513 | 36.55 | 2.06 |
| Cl33 | 1 | 0.023 0.725 0.382 | 7 | 7.519 | -0.519 | 35.51 | 2.04 |
| Cl34 | 1 | 0.066 0.557 0.230 | 7 | 7.777 | -0.777 | 35.44 | 2.04 |
| Cl35 | 1 | 0.783 0.118 0.822 | 7 | 7.810 | -0.810 | 35.60 | 2.04 |
| Cl36 | 1 | 0.098 0.851 0.124 | 7 | 7.821 | -0.821 | 32.28 | 1.98 |

For an error bar the charges were found again in r²SCAN with lighter settings: 500 eV, a 2×1×1 mesh, a grid of 128×192×216 points and no rVV10.

```
* Integrated atomic properties
# Integrable properties 1 to 4
# Id   cp   ncp   Name  Z   mult     Volume            Pop             Lap          electrons
  1    1    1      Na   11  --   6.45052578E+01  9.99719462E+00  1.25552164E-01  6.11248303E+00
  2    2    2      Na   11  --   6.47593947E+01  1.05453695E+01  3.60654963E-01  6.11474362E+00
  3    3    3      Al   13  --   3.22305846E+01  1.05044897E+01 -8.27458916E-02  6.17048178E-01
  4    4    4      Al   13  --   3.28172256E+01  1.06233072E+01  2.75697115E-01  6.16756979E-01
  5    5    5      Al   13  --   3.28669582E+01  1.05459520E+01  1.63083616E+00  6.16669814E-01
  6    6    6      Al   13  --   3.18932979E+01  1.04096459E+01 -3.30157465E-01  6.16091141E-01
  7    7    7      Al   13  --   3.33061060E+01  1.06488681E+01  2.50864968E+00  6.18109766E-01
  8    8    8      Al   13  --   3.30308237E+01  1.06742751E+01  9.42201309E-01  6.15709374E-01
  9    9    9      Cl   17  --   2.43920636E+02  1.96667748E+01 -4.92540390E-01  7.79779810E+00
  10   10   10     Cl   17  --   2.33706920E+02  1.74601219E+01  2.13175414E-01  7.52550572E+00
  11   11   11     Cl   17  --   2.45284909E+02  1.72978129E+01 -1.40749328E+00  7.78911713E+00
  12   12   12     Cl   17  --   2.65541773E+02  1.72740853E+01 -6.74095619E-01  7.51039277E+00
  13   13   13     Cl   17  --   2.29435337E+02  1.75628017E+01  1.10558585E-01  7.79892264E+00
  14   14   14     Cl   17  --   2.24166444E+02  1.76167664E+01  8.35915287E-02  7.82762495E+00
  15   15   15     Cl   17  --   2.43017045E+02  1.76273663E+01 -1.90845235E+00  7.57237820E+00
  16   16   16     Cl   17  --   2.39826503E+02  1.73720473E+01  1.64046876E+00  7.81375241E+00
  17   17   17     Cl   17  --   2.17174272E+02  2.20348616E+01  4.04676240E-01  7.48583920E+00
  18   18   18     Cl   17  --   2.42294988E+02  1.95250420E+01 -3.00653271E+00  7.81015573E+00
  19   19   19     Cl   17  --   2.33908980E+02  1.83309779E+01 -1.22578151E+00  7.48949373E+00
  20   20   20     Cl   17  --   2.37669703E+02  1.78104957E+01 -2.63890522E+00  7.49093426E+00
  21   21   21     Cl   17  --   2.50245562E+02  1.75734948E+01  3.49565133E+00  7.79034643E+00
  22   22   22     Cl   17  --   2.34911022E+02  1.71820576E+01  1.04623502E+00  7.51130282E+00
  23   23   23     Cl   17  --   2.55004123E+02  1.77593748E+01 -7.59011958E-01  7.78277034E+00
  24   24   24     Cl   17  --   2.89865511E+02  1.75604037E+01  1.15482026E-01  7.80846117E+00
  25   25   25     Cl   17  --   2.40258081E+02  1.76877350E+01 -1.29564812E-01  7.81906304E+00
  26   26   26     Cl   17  --   2.68049740E+02  1.75881000E+01 -4.65191487E-01  7.79707335E+00
  27   27   27     Cl   17  --   2.29774482E+02  1.74850886E+01  5.17365067E-01  7.50904868E+00
  28   28   28     Cl   17  --   2.60499882E+02  1.83627058E+01 -2.89240737E-01  7.78866931E+00
  29   29   29     Cl   17  --   2.44411851E+02  1.89444232E+01 -8.70577481E-01  7.50945221E+00
  30   30   30     Cl   17  --   2.34958466E+02  1.78440237E+01 -9.28705882E-01  7.49629281E+00
  31   31   31     Cl   17  --   2.38235286E+02  1.73334366E+01 -2.36079328E-01  7.80643167E+00
  32   32   32     Cl   17  --   2.18664679E+02  1.93157618E+01 -1.63016244E+00  7.82482724E+00
  33   33   33     Cl   17  --   2.56971943E+02  1.76381748E+01 -1.64794465E-01  7.56138485E+00
  34   34   34     Cl   17  --   2.57191493E+02  1.94576585E+01 -1.57384807E+00  7.81544916E+00
  35   35   35     Cl   17  --   2.31658187E+02  1.75517478E+01  2.26437513E+00  7.47501843E+00
  36   36   36     Cl   17  --   2.75717236E+02  1.79621741E+01 -4.73877957E-01  7.80941701E+00
  37   37   37     Cl   17  --   2.46595615E+02  1.72288798E+01  1.43043331E-01  7.49492221E+00
  38   38   38     Cl   17  --   2.52741426E+02  1.76358637E+01 -9.58832260E-01  7.78935915E+00
  39   39   39     Cl   17  --   2.30874538E+02  1.70787097E+01  6.47766063E-01  7.51806881E+00
  40   40   40     Cl   17  --   2.46704479E+02  1.73784008E+01 -3.27190502E-01  7.51179889E+00
  41   41   41     Cl   17  --   2.39591025E+02  1.74307035E+01  5.48629731E-01  7.51801661E+00
  42   42   42     Cl   17  --   2.39062459E+02  1.76293949E+01 -8.47555587E-01  7.77500231E+00
  43   43   43     Cl   17  --   2.40221071E+02  1.73475418E+01 -4.70720791E-01  7.80834204E+00
  44   44   44     Cl   17  --   2.17776205E+02  1.73585716E+01 -8.21380403E-01  7.81899671E+00
  45   45   45     Ti   22  --   6.92696504E+01  1.93862651E+01 -3.74081809E-01  1.00804160E+01
  46   46   46     Ti   22  --   6.71824856E+01  2.77617820E+01  3.41775385E+00  1.00354370E+01
  47   47   47     Ti   22  --   6.76775730E+01  1.90043724E+01  1.57298544E+00  1.00349662E+01
  48   48   48     Ti   22  --   6.95890256E+01  1.91003153E+01  3.85407545E+00  1.00770434E+01
  49   49   49     Ti   22  --   6.76650843E+01  2.03891579E+01  1.99767071E-01  1.00411506E+01
  50   50   50     Ti   22  --   6.85886539E+01  1.92149106E+01 -1.59490007E+00  1.00330113E+01
  51   51   51     Br   35  --   2.90885262E+02  3.41565725E+01 -2.15540612E+00  7.43844601E+00
  52   52   52     Br   35  --   2.70381286E+02  3.46532160E+01 -5.17190509E-02  7.44105236E+00
  53   53   53     Br   35  --   2.92838276E+02  3.40442775E+01  2.44142968E+00  7.46107521E+00
  54   54   54     Br   35  --   2.70309915E+02  3.57473573E+01 -9.93785075E-01  7.41912904E+00
  55   55   55     Br   35  --   3.04971738E+02  3.48793684E+01 -3.64999245E+00  7.46879662E+00
  56   56   56     Br   35  --   2.83026695E+02  3.39998291E+01 -1.96734926E-02  7.42468190E+00
  57   57   57     Br   35  --   2.81061804E+02  3.46244029E+01  8.90656606E-01  7.43210329E+00
  58   58   58     Br   35  --   3.15456358E+02  3.38880457E+01  2.10171896E+00  7.43364922E+00
------------------------------------------------------------------------------------------------
  Sum                            1.18002453E+04  1.13071256E+03 -9.49906820E-13  4.12000000E+02
```

critic2 took 24.6 s, reading the grids included, with 16 threads (AMD EPYC).

Then they were found with those settings in the hybrid HSE06.

```
       N       E                     dE             d eps       ncg     rms          rms(c)
DAV:   1    -0.304225916652E+03   -0.30423E+03   -0.63773E+00  1488   0.191E+01    0.890E+00
DAV:   2    -0.304008172461E+03    0.21774E+00   -0.91963E-01  1776   0.602E+00    0.141E+01
DAV:   3    -0.304035502317E+03   -0.27330E-01   -0.27918E-01  1816   0.309E+00    0.115E+01
DAV:   4    -0.304035307952E+03    0.19437E-03   -0.36065E-02  1480   0.969E-01    0.882E+00
DAV:   5    -0.304026305315E+03    0.90026E-02   -0.55753E-03   888   0.752E-01    0.664E+00
DAV:   6    -0.304027842471E+03   -0.15372E-02   -0.20907E-02  1184   0.365E-01    0.497E+00
DAV:   7    -0.304027142042E+03    0.70043E-03   -0.90083E-04   656   0.404E-01    0.373E+00
DAV:   8    -0.304027080645E+03    0.61397E-04   -0.15817E-03   568   0.224E-01    0.279E+00
DAV:   9    -0.304027063692E+03    0.16953E-04   -0.76187E-04   528   0.273E-01    0.209E+00
DAV:  10    -0.304027065054E+03   -0.13619E-05   -0.74341E-04   528   0.176E-01    0.156E+00
DAV:  11    -0.304027093942E+03   -0.28888E-04   -0.52423E-04   528   0.245E-01    0.116E+00
DAV:  12    -0.304027125458E+03   -0.31516E-04   -0.44189E-04   528   0.150E-01    0.869E-01
DAV:  13    -0.304027156375E+03   -0.30917E-04   -0.35317E-04   528   0.194E-01    0.645E-01
DAV:  14    -0.304027181746E+03   -0.25371E-04   -0.27744E-04   528   0.124E-01
   1 F= -.30402718E+03 E0= -.30402718E+03  d E =-.495962E-44
```

```
* Integrated atomic properties
# Integrable properties 1 to 4
# Id   cp   ncp   Name  Z   mult     Volume            Pop             Lap          electrons
  1    1    1      Na   11  --   6.48094069E+01  9.99977189E+00  9.52529353E-02  6.11488805E+00
  2    2    2      Na   11  --   6.50713343E+01  1.05480048E+01  3.74154609E-01  6.11707503E+00
  3    3    3      Al   13  --   3.28284559E+01  1.05249031E+01 -5.71277061E-02  6.36768362E-01
  4    4    4      Al   13  --   3.33927995E+01  1.06431894E+01  2.60004722E-01  6.35847902E-01
  5    5    5      Al   13  --   3.34668951E+01  1.05661855E+01  1.62904631E+00  6.36160337E-01
  6    6    6      Al   13  --   3.24803642E+01  1.04300775E+01 -3.35634141E-01  6.35765924E-01
  7    7    7      Al   13  --   3.39158221E+01  1.06688511E+01  2.47816663E+00  6.37331263E-01
  8    8    8      Al   13  --   3.36386749E+01  1.06945574E+01  8.59161147E-01  6.35196682E-01
  9    9    9      Cl   17  --   2.43651674E+02  1.96611692E+01 -4.43049337E-01  7.79184410E+00
  10   10   10     Cl   17  --   2.33604371E+02  1.74741789E+01  2.25788868E-01  7.53967750E+00
  11   11   11     Cl   17  --   2.44863415E+02  1.72928648E+01 -1.41504693E+00  7.78394575E+00
  12   12   12     Cl   17  --   2.65793065E+02  1.72892381E+01 -1.01297491E+00  7.52532642E+00
  13   13   13     Cl   17  --   2.28994674E+02  1.75570034E+01  1.80252597E-01  7.79318009E+00
  14   14   14     Cl   17  --   2.23893604E+02  1.76087195E+01  9.97193633E-02  7.81994112E+00
  15   15   15     Cl   17  --   2.43136822E+02  1.76394279E+01 -1.89848962E+00  7.58542955E+00
  16   16   16     Cl   17  --   2.39457897E+02  1.73666834E+01  1.56769515E+00  7.80842112E+00
  17   17   17     Cl   17  --   2.17283820E+02  2.20504745E+01  2.31236581E-01  7.50240048E+00
  18   18   18     Cl   17  --   2.42172051E+02  1.95194586E+01 -3.00959140E+00  7.80482387E+00
  19   19   19     Cl   17  --   2.34085784E+02  1.83456921E+01 -1.15444371E+00  7.50492282E+00
  20   20   20     Cl   17  --   2.37760431E+02  1.78262640E+01 -2.51310560E+00  7.50646435E+00
  21   21   21     Cl   17  --   2.49866665E+02  1.75690216E+01  3.62357501E+00  7.78656266E+00
  22   22   22     Cl   17  --   2.35034061E+02  1.71968937E+01  9.58919365E-01  7.52584383E+00
  23   23   23     Cl   17  --   2.54624770E+02  1.77538833E+01 -7.16297137E-01  7.77718137E+00
  24   24   24     Cl   17  --   2.89820030E+02  1.75550058E+01  4.95386818E-02  7.80364215E+00
  25   25   25     Cl   17  --   2.40062703E+02  1.76800811E+01 -1.18177673E-01  7.81158503E+00
  26   26   26     Cl   17  --   2.67785502E+02  1.75823790E+01 -4.57935957E-01  7.79139782E+00
  27   27   27     Cl   17  --   2.29696088E+02  1.74991902E+01  5.24861812E-01  7.52327859E+00
  28   28   28     Cl   17  --   2.60145335E+02  1.83579973E+01 -2.86860098E-01  7.78343194E+00
  29   29   29     Cl   17  --   2.44461224E+02  1.89596003E+01 -9.16695813E-01  7.52424721E+00
  30   30   30     Cl   17  --   2.35062071E+02  1.78591796E+01 -9.44270349E-01  7.51152044E+00
  31   31   31     Cl   17  --   2.37870914E+02  1.73281302E+01 -2.12182852E-01  7.80108366E+00
  32   32   32     Cl   17  --   2.18425635E+02  1.93078859E+01 -1.79161594E+00  7.81679883E+00
  33   33   33     Cl   17  --   2.57294497E+02  1.76510838E+01 -2.12071018E-01  7.57531649E+00
  34   34   34     Cl   17  --   2.56753384E+02  1.94522392E+01 -1.41388258E+00  7.81060616E+00
  35   35   35     Cl   17  --   2.31838642E+02  1.75678883E+01  2.40657540E+00  7.49203369E+00
  36   36   36     Cl   17  --   2.75772042E+02  1.79572514E+01 -5.81773295E-01  7.80457771E+00
  37   37   37     Cl   17  --   2.46837050E+02  1.72438689E+01  1.05498223E-01  7.51057031E+00
  38   38   38     Cl   17  --   2.52203976E+02  1.76317349E+01 -9.58310059E-01  7.78529089E+00
  39   39   39     Cl   17  --   2.31054933E+02  1.70934057E+01  6.76162152E-01  7.53220354E+00
  40   40   40     Cl   17  --   2.46892861E+02  1.73937544E+01 -3.39387854E-01  7.52654130E+00
  41   41   41     Cl   17  --   2.39723546E+02  1.74454801E+01  5.30085710E-01  7.53272932E+00
  42   42   42     Cl   17  --   2.38616695E+02  1.76240343E+01 -8.48541169E-01  7.76939448E+00
  43   43   43     Cl   17  --   2.39899208E+02  1.73419513E+01 -5.21922500E-01  7.80277634E+00
  44   44   44     Cl   17  --   2.17509215E+02  1.73509365E+01 -7.53888844E-01  7.81100241E+00
  45   45   45     Ti   22  --   6.88316958E+01  1.93278319E+01 -3.81389834E-01  1.00206805E+01
  46   46   46     Ti   22  --   6.66949611E+01  2.77003160E+01  3.77979675E+00  9.97397829E+00
  47   47   47     Ti   22  --   6.71812088E+01  1.89431866E+01  1.75122887E+00  9.97367391E+00
  48   48   48     Ti   22  --   6.91370329E+01  1.90424052E+01  3.86369510E+00  1.00175345E+01
  49   49   49     Ti   22  --   6.71654786E+01  2.03267026E+01  3.01537191E-01  9.97990057E+00
  50   50   50     Ti   22  --   6.80610689E+01  1.91532159E+01 -1.69843193E+00  9.97170790E+00
  51   51   51     Br   35  --   2.91248306E+02  3.41713667E+01 -2.08323876E+00  7.45347161E+00
  52   52   52     Br   35  --   2.70613160E+02  3.46675197E+01 -1.79453607E-02  7.45556571E+00
  53   53   53     Br   35  --   2.93228031E+02  3.40595573E+01  2.47059608E+00  7.47585332E+00
  54   54   54     Br   35  --   2.70656801E+02  3.57618512E+01 -1.00226960E+00  7.43456697E+00
  55   55   55     Br   35  --   3.05378405E+02  3.48928516E+01 -3.71384026E+00  7.48234037E+00
  56   56   56     Br   35  --   2.83320205E+02  3.40153808E+01 -1.29850501E-01  7.43942720E+00
  57   57   57     Br   35  --   2.81106720E+02  3.46385488E+01  8.46305482E-01  7.44637970E+00
  58   58   58     Br   35  --   3.16069842E+02  3.39029597E+01  2.05138800E+00  7.44989265E+00
------------------------------------------------------------------------------------------------
  Sum                            1.18002453E+04  1.13071329E+03  1.01039177E-11  4.12000000E+02
```

The error bar is the root of the sum of the squares of the two changes in each element's mean. It covers the settings and the choice between these two functionals, and not the choice of how to divide space.

| Element | First run (e) | Lighter settings (e) | HSE06 (e) | ± |
| --- | --- | --- | --- | --- |
| Na | +0.886 | +0.886 | +0.884 | 0.002 |
| Ti | +1.954 | +1.950 | +2.010 | 0.061 |
| Al | +2.389 | +2.383 | +2.364 | 0.020 |
| Br | -0.440 | -0.440 | -0.455 | 0.015 |
| Cl | -0.675 | -0.674 | -0.677 | 0.004 |

Hirshfeld's rule divides space otherwise. It shares the density at each point among the atoms in proportion to their free, neutral densities, and usually gives smaller charges. Here it was applied to the smooth valence density of the first run.

```
* Integrated atomic properties
# Integrable properties 1 to 4
# Id   cp   ncp   Name  Z   mult     Volume            Pop             Lap          electrons
  1    1    1      Na   11  --   1.88873422E+02  1.07341650E+01  1.63216008E+00  6.81554629E+00
  2    2    2      Na   11  --   1.74198814E+02  1.07898668E+01  1.61256373E+00  6.81710889E+00
  3    3    3      Al   13  --   1.89085253E+02  1.25828358E+01  3.22056774E+00  2.71566719E+00
  4    4    4      Al   13  --   1.80397041E+02  1.27583748E+01  3.22952405E+00  2.69306974E+00
  5    5    5      Al   13  --   1.80420977E+02  1.26247695E+01  3.22174492E+00  2.70289582E+00
  6    6    6      Al   13  --   1.91868719E+02  1.26162100E+01  3.22359355E+00  2.71700780E+00
  7    7    7      Al   13  --   1.95714081E+02  1.25271524E+01  3.19977644E+00  2.68360593E+00
  8    8    8      Al   13  --   1.84999385E+02  1.26379426E+01  3.23044348E+00  2.70164344E+00
  9    9    9      Cl   17  --   1.85708369E+02  1.73125369E+01 -1.11412028E+00  7.11643853E+00
  10   10   10     Cl   17  --   1.91027335E+02  1.70865852E+01 -7.64275761E-01  7.11038193E+00
  11   11   11     Cl   17  --   1.93503665E+02  1.70519448E+01 -9.75784500E-01  7.15059680E+00
  12   12   12     Cl   17  --   2.15408468E+02  1.68083232E+01 -7.18756493E-01  7.10878009E+00
  13   13   13     Cl   17  --   1.77411609E+02  1.68467517E+01 -1.07289751E+00  7.13229456E+00
  14   14   14     Cl   17  --   1.71125203E+02  1.68913074E+01 -1.37301716E+00  7.01709468E+00
  15   15   15     Cl   17  --   1.88822333E+02  1.73740532E+01 -9.03352022E-01  7.10276811E+00
  16   16   16     Cl   17  --   1.80116146E+02  1.68658932E+01 -1.14086323E+00  7.13814197E+00
  17   17   17     Cl   17  --   1.82933639E+02  1.67382782E+01 -7.10676093E-01  7.08922439E+00
  18   18   18     Cl   17  --   1.85173529E+02  1.69776036E+01 -1.11128208E+00  7.13336749E+00
  19   19   19     Cl   17  --   1.91289057E+02  1.67950157E+01 -7.42069586E-01  7.08106506E+00
  20   20   20     Cl   17  --   1.99335503E+02  1.85859385E+01 -6.87865594E-01  7.10128767E+00
  21   21   21     Cl   17  --   1.95870304E+02  1.69350008E+01 -9.76202478E-01  7.16253637E+00
  22   22   22     Cl   17  --   1.94466388E+02  1.69631979E+01 -7.38520292E-01  7.10532474E+00
  23   23   23     Cl   17  --   2.02942542E+02  1.81016882E+01 -9.45937953E-01  7.15008744E+00
  24   24   24     Cl   17  --   2.19790613E+02  1.68535935E+01 -1.08790744E+00  7.13581724E+00
  25   25   25     Cl   17  --   1.85376097E+02  1.74218662E+01 -1.34283149E+00  7.01468933E+00
  26   26   26     Cl   17  --   1.99621232E+02  1.68619454E+01 -1.11037155E+00  7.11703697E+00
  27   27   27     Cl   17  --   1.89839907E+02  1.69905522E+01 -7.05570101E-01  7.11048917E+00
  28   28   28     Cl   17  --   2.04865873E+02  1.68752669E+01 -9.68406519E-01  7.15422610E+00
  29   29   29     Cl   17  --   1.98989869E+02  1.69825008E+01 -7.04240174E-01  7.11177290E+00
  30   30   30     Cl   17  --   1.94879435E+02  1.81856256E+01 -6.90897977E-01  7.10615344E+00
  31   31   31     Cl   17  --   1.80575950E+02  1.76044728E+01 -1.10257861E+00  7.14185381E+00
  32   32   32     Cl   17  --   1.69595595E+02  1.69012969E+01 -1.35747068E+00  7.01161145E+00
  33   33   33     Cl   17  --   1.98654754E+02  1.77329839E+01 -9.06773363E-01  7.09354762E+00
  34   34   34     Cl   17  --   1.90103505E+02  1.68290736E+01 -1.16592512E+00  7.13361554E+00
  35   35   35     Cl   17  --   1.94521312E+02  1.70760236E+01 -6.94595510E-01  7.08401725E+00
  36   36   36     Cl   17  --   2.10877921E+02  1.71333201E+01 -1.10928423E+00  7.13310157E+00
  37   37   37     Cl   17  --   2.01592227E+02  1.71331633E+01 -7.66634328E-01  7.07944471E+00
  38   38   38     Cl   17  --   1.96058912E+02  1.72376088E+01 -9.78349644E-01  7.15696067E+00
  39   39   39     Cl   17  --   1.88482104E+02  1.79067369E+01 -7.38559455E-01  7.11120363E+00
  40   40   40     Cl   17  --   1.98208846E+02  1.67675493E+01 -7.36845824E-01  7.10506177E+00
  41   41   41     Cl   17  --   1.95783755E+02  1.72867843E+01 -7.42748217E-01  7.10829852E+00
  42   42   42     Cl   17  --   1.90329622E+02  1.69792951E+01 -9.21388806E-01  7.14579493E+00
  43   43   43     Cl   17  --   1.84402196E+02  1.71216619E+01 -1.08367766E+00  7.13641461E+00
  44   44   44     Cl   17  --   1.67353589E+02  1.67777137E+01 -1.33666245E+00  7.01781906E+00
  45   45   45     Ti   22  --   2.34142845E+02  2.20619490E+01  2.68631170E+00  1.16180468E+01
  46   46   46     Ti   22  --   2.32425348E+02  2.17097152E+01  2.77615970E+00  1.16053797E+01
  47   47   47     Ti   22  --   2.23328801E+02  2.20971938E+01  2.75963095E+00  1.15945488E+01
  48   48   48     Ti   22  --   2.41874693E+02  2.23057900E+01  2.66953898E+00  1.16132887E+01
  49   49   49     Ti   22  --   2.42091571E+02  2.29977829E+01  2.73209677E+00  1.16037746E+01
  50   50   50     Ti   22  --   2.42447877E+02  2.15512557E+01  2.73789998E+00  1.15861743E+01
  51   51   51     Br   35  --   2.52529891E+02  3.40409642E+01 -5.53858006E-01  7.08638431E+00
  52   52   52     Br   35  --   2.34410204E+02  3.39954182E+01 -5.60571677E-01  7.08568143E+00
  53   53   53     Br   35  --   2.49620311E+02  3.66726294E+01 -6.62439606E-01  7.08152082E+00
  54   54   54     Br   35  --   2.36602590E+02  3.43224888E+01 -5.56968634E-01  7.06600396E+00
  55   55   55     Br   35  --   2.54328074E+02  3.42243410E+01 -6.57925978E-01  7.08178146E+00
  56   56   56     Br   35  --   2.44050347E+02  3.43549659E+01 -5.43886035E-01  7.07410098E+00
  57   57   57     Br   35  --   2.43673317E+02  3.58319307E+01 -5.67052346E-01  7.08008418E+00
  58   58   58     Br   35  --   2.68124362E+02  3.40643038E+01 -6.01969606E-01  7.06836514E+00
------------------------------------------------------------------------------------------------
  Sum                            1.18002453E+04  1.12549520E+03  3.48222118E-10  4.12000001E+02
```

critic2 took 59.3 s, reading the grids included, with 16 threads (AMD EPYC).

| Element | Valence | Mean N | Hirshfeld charge (e) | Bader charge (e) |
| --- | --- | --- | --- | --- |
| Na | 7 | 6.816 | +0.184 | +0.886 |
| Ti | 12 | 11.604 | +0.396 | +1.954 |
| Al | 3 | 2.702 | +0.298 | +2.389 |
| Br | 7 | 7.078 | -0.078 | -0.440 |
| Cl | 7 | 7.109 | -0.109 | -0.675 |

The nominal charges are oxidation states that were assumed with the composition, and not calculated, so they need not be this structure's. Against them the mean Bader charges are Na +0.89 for +1 (89%), Ti +1.95 for +4 (49%), Al +2.39 for +3 (80%), Br -0.44 for -1 (44%) and Cl -0.68 for -1 (68%).

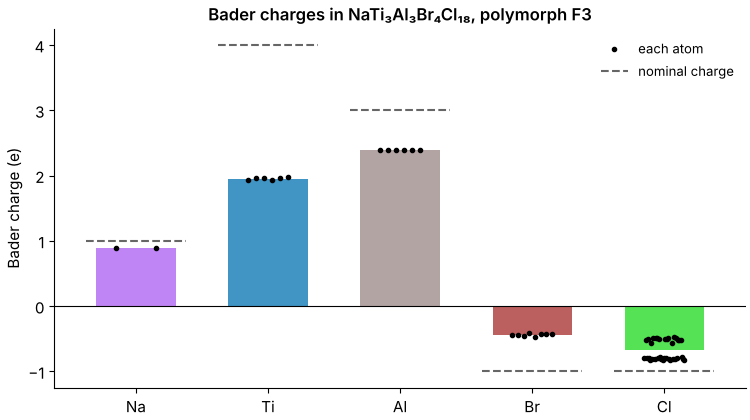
Ordering F3-168 (P1). The Bader charge of each atom (dots) and each element's mean (bars), with the assumed nominal charges (dashed).

Neighbours are pairs with no third atom in the sphere that they span, and within 1.2 times either atom's nearest distance, with each distance scaled by the two covalent radii. A contact with under a fifth of the density of the densest one between the same elements is left out, as is one whose line dips twice. Along each pair's straight line the density of all electrons was interpolated, and its least value found. That lies close to the bond critical point of an unbent bond. It is low where closed shells touch, and higher where electrons are shared. Its place divides the distance into two radii.

| Pair | Distance (Å) | In the cell | Least density (e/Å³) | First radius (Å) | Second radius (Å) |
| --- | --- | --- | --- | --- | --- |
| Ti6–Cl27 | 2.161 | 1 | 0.740 | 1.02 | 1.15 |
| Ti3–Cl11 | 2.163 | 1 | 0.738 | 1.02 | 1.15 |
| Ti4–Cl22 | 2.163 | 1 | 0.736 | 1.02 | 1.15 |
| Ti3–Cl9 | 2.164 | 1 | 0.736 | 1.02 | 1.15 |
| Ti2–Cl12 | 2.167 | 1 | 0.731 | 1.02 | 1.15 |
| Ti6–Cl29 | 2.169 | 1 | 0.728 | 1.02 | 1.15 |
| Ti4–Cl19 | 2.171 | 1 | 0.721 | 1.02 | 1.15 |
| Ti5–Cl21 | 2.172 | 1 | 0.720 | 1.02 | 1.15 |
| Ti2–Cl14 | 2.175 | 1 | 0.716 | 1.00 | 1.17 |
| Ti5–Cl31 | 2.175 | 1 | 0.714 | 1.00 | 1.17 |
| Ti5–Cl32 | 2.175 | 1 | 0.716 | 1.00 | 1.17 |
| Ti2–Cl4 | 2.176 | 1 | 0.714 | 1.00 | 1.18 |
| Ti1–Cl33 | 2.178 | 1 | 0.710 | 1.00 | 1.18 |
| Ti1–Cl2 | 2.179 | 1 | 0.707 | 1.00 | 1.18 |
| Ti6–Cl25 | 2.207 | 1 | 0.664 | 1.02 | 1.19 |
| Ti3–Cl7 | 2.209 | 1 | 0.653 | 1.02 | 1.19 |
| Ti1–Br7 | 2.308 | 1 | 0.633 | 1.06 | 1.25 |
| Ti5–Br6 | 2.308 | 1 | 0.634 | 1.06 | 1.25 |
| Ti3–Br4 | 2.311 | 1 | 0.630 | 1.06 | 1.25 |
| Ti4–Br2 | 2.314 | 1 | 0.624 | 1.06 | 1.25 |
| Ti1–Br1 | 2.318 | 1 | 0.620 | 1.07 | 1.25 |
| Ti6–Br8 | 2.321 | 1 | 0.617 | 1.07 | 1.25 |
| Ti2–Br3 | 2.329 | 1 | 0.605 | 1.05 | 1.28 |
| Ti4–Br5 | 2.329 | 1 | 0.604 | 1.05 | 1.28 |
| Al5–Cl34 | 2.070 | 1 | 0.566 | 0.79 | 1.28 |
| Al2–Cl15 | 2.075 | 1 | 0.560 | 0.79 | 1.29 |
| Al3–Cl3 | 2.082 | 1 | 0.550 | 0.79 | 1.29 |
| Al4–Cl30 | 2.084 | 1 | 0.547 | 0.79 | 1.29 |
| Al6–Cl20 | 2.086 | 1 | 0.547 | 0.79 | 1.29 |
| Al1–Cl13 | 2.088 | 1 | 0.541 | 0.79 | 1.29 |
| Al5–Cl18 | 2.108 | 1 | 0.518 | 0.80 | 1.31 |
| Al2–Cl1 | 2.110 | 1 | 0.518 | 0.80 | 1.31 |
| Al3–Cl5 | 2.119 | 1 | 0.503 | 0.81 | 1.31 |
| Al1–Cl16 | 2.124 | 1 | 0.502 | 0.81 | 1.32 |
| Al1–Cl10 | 2.125 | 1 | 0.499 | 0.81 | 1.32 |
| Al4–Cl35 | 2.127 | 1 | 0.498 | 0.81 | 1.32 |
| Al4–Cl28 | 2.127 | 1 | 0.497 | 0.81 | 1.32 |
| Al6–Cl23 | 2.129 | 1 | 0.492 | 0.81 | 1.32 |
| Al6–Cl8 | 2.131 | 1 | 0.490 | 0.81 | 1.32 |
| Al3–Cl26 | 2.139 | 1 | 0.482 | 0.81 | 1.33 |
| Al5–Cl17 | 2.230 | 1 | 0.390 | 0.83 | 1.40 |
| Al2–Cl24 | 2.231 | 1 | 0.391 | 0.83 | 1.41 |
| Al2–Cl36 | 2.239 | 1 | 0.383 | 0.83 | 1.41 |
| Al5–Cl6 | 2.241 | 1 | 0.380 | 0.83 | 1.41 |
| Al4–Cl24 | 2.287 | 1 | 0.338 | 0.85 | 1.44 |
| Al1–Cl6 | 2.297 | 1 | 0.328 | 0.85 | 1.45 |
| Al6–Cl36 | 2.300 | 1 | 0.330 | 0.85 | 1.45 |
| Al3–Cl17 | 2.302 | 1 | 0.327 | 0.85 | 1.45 |
| Na2–Cl5 | 2.653 | 1 | 0.111 | 1.09 | 1.57 |
| Na2–Cl35 | 2.726 | 1 | 0.100 | 1.12 | 1.61 |
| Na1–Cl23 | 2.736 | 1 | 0.090 | 1.12 | 1.61 |
| Na2–Cl8 | 2.774 | 1 | 0.083 | 1.14 | 1.64 |
| Na1–Cl26 | 2.784 | 1 | 0.082 | 1.14 | 1.64 |
| Na1–Cl18 | 2.803 | 1 | 0.076 | 1.15 | 1.65 |
| Na1–Cl10 | 2.813 | 1 | 0.081 | 1.15 | 1.66 |
| Na1–Cl16 | 2.833 | 1 | 0.078 | 1.16 | 1.67 |
| Na2–Cl1 | 2.844 | 1 | 0.070 | 1.17 | 1.68 |
| Na1–Cl7 | 2.875 | 1 | 0.062 | 1.18 | 1.70 |
| Na2–Cl28 | 2.890 | 1 | 0.068 | 1.16 | 1.73 |
| Na2–Cl25 | 3.014 | 1 | 0.046 | 1.24 | 1.78 |
| Na2–Al4 | 3.396 | 1 | 0.051 | 1.26 | 2.14 |
| Na1–Al1 | 3.419 | 1 | 0.048 | 1.27 | 2.15 |

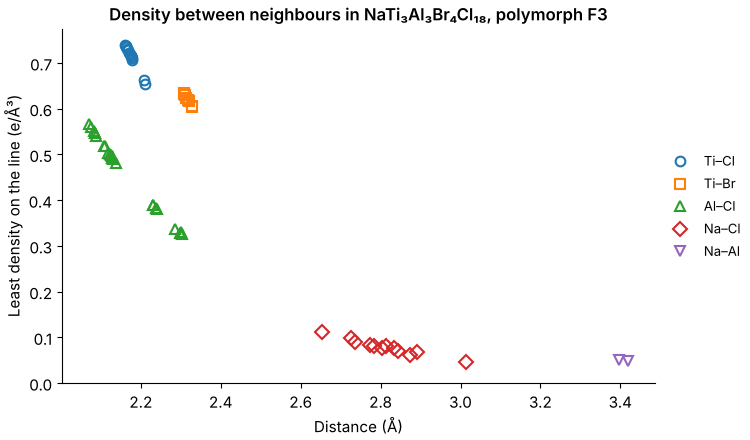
Ordering F3-168 (P1). The least electron density on the straight line between each pair of neighbours, against their distance.

This is the density in e/Å³ along the densest contact of each pair of elements, against the share of the way from the first atom to the second.

| Share | Ti–Cl, 2.16 Å | Ti–Br, 2.31 Å | Al–Cl, 2.07 Å | Na–Cl, 2.65 Å | Na–Al, 3.40 Å |
| --- | --- | --- | --- | --- | --- |
| 0.15 | 11.2 | 10.3 | 17.3 | 7.8 | 3.26 |
| 0.20 | 7.86 | 7.02 | 6.04 | 2.76 | 0.862 |
| 0.25 | 4.77 | 3.92 | 2.13 | 0.979 | 0.246 |
| 0.30 | 2.59 | 2.02 | 0.916 | 0.369 | 0.0886 |
| 0.35 | 1.43 | 1.1 | 0.598 | 0.166 | 0.0533 |
| 0.40 | 0.915 | 0.733 | 0.576 | 0.113 | 0.0527 |
| 0.45 | 0.748 | 0.635 | 0.664 | 0.126 | 0.0629 |
| 0.50 | 0.772 | 0.674 | 0.811 | 0.182 | 0.0788 |
| 0.55 | 0.916 | 0.802 | 1.01 | 0.286 | 0.0986 |
| 0.60 | 1.15 | 1 | 1.26 | 0.46 | 0.122 |
| 0.65 | 1.47 | 1.27 | 1.57 | 0.736 | 0.147 |
| 0.70 | 1.82 | 1.7 | 1.88 | 1.14 | 0.174 |
| 0.75 | 2.16 | 2.8 | 2.22 | 1.64 | 0.223 |
| 0.80 | 3.16 | 7.61 | 3.6 | 2.13 | 0.475 |
| 0.85 | 10.6 | 29.7 | 13 | 4.12 | 2.21 |

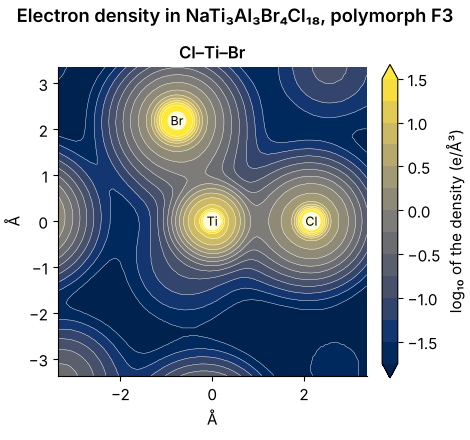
Ordering F3-168 (P1). The density of all electrons in a plane through Cl–Ti–Br, with contours a quarter of a decade apart. Atoms within 0.35 Å of a plane are labelled.

The electron localisation function, ELF, is near 1 where electrons pair, 0.5 in a uniform gas, and near 0 between closed shells. It was found from the smooth valence orbitals on a grid of 56×80×96 points, so it is only qualitative near a nucleus, and means nothing inside the cores. These are its values along the same lines.

| Share | Ti–Cl | Ti–Br | Al–Cl | Na–Cl | Na–Al |
| --- | --- | --- | --- | --- | --- |
| 0.25 | 0.78 | 0.76 | 0.43 | 0.34 | 0.16 |
| 0.30 | 0.66 | 0.59 | 0.64 | 0.18 | 0.02 |
| 0.35 | 0.43 | 0.36 | 0.76 | 0.04 | 0.01 |
| 0.40 | 0.26 | 0.26 | 0.82 | 0.02 | 0.03 |
| 0.45 | 0.29 | 0.36 | 0.85 | 0.12 | 0.05 |
| 0.50 | 0.48 | 0.57 | 0.86 | 0.48 | 0.08 |
| 0.55 | 0.70 | 0.75 | 0.86 | 0.77 | 0.10 |
| 0.60 | 0.81 | 0.82 | 0.86 | 0.85 | 0.13 |
| 0.65 | 0.84 | 0.84 | 0.84 | 0.89 | 0.16 |
| 0.70 | 0.82 | 0.82 | 0.80 | 0.90 | 0.17 |
| 0.75 | 0.76 | 0.77 | 0.71 | 0.88 | 0.14 |

| Pair | Mean ELF where the density is least |
| --- | --- |
| Ti–Cl | 0.33 |
| Ti–Br | 0.38 |
| Al–Cl | 0.80 |
| Na–Cl | 0.02 |
| Na–Al | 0.02 |

Only the outer shell of Al counts in this ELF, which raises it beside that element even where a bond is ionic. A high value there doesn't show covalent bonding.

Its maxima above 0.6 that lie over 0.45 Å from every nucleus mark bonding pairs, lone pairs, or the closed outer shell of an anion or a cation. One this close to a heavy atom can lie inside its core. In a void with almost no density the function is unreliable. Those over 0.5 Å beyond the nearest atom's covalent radius aren't listed. This is the highest beside each site.

| Nearest site | ELF | Fractional position | Distance (Å) | Next nearest | Its distance (Å) |
| --- | --- | --- | --- | --- | --- |
| Cl36 | 0.92 | 0.071 0.812 0.104 | 0.78 | Al2 | 2.64 |
| Cl17 | 0.92 | 0.161 0.400 0.031 | 0.78 | Al5 | 2.56 |
| Cl24 | 0.92 | 0.089 0.000 0.906 | 0.80 | Al2 | 2.63 |
| Cl6 | 0.92 | 0.179 0.700 0.000 | 0.79 | Al5 | 2.58 |
| Cl8 | 0.91 | 0.429 0.962 0.948 | 0.78 | Al6 | 2.52 |
| Cl23 | 0.91 | 0.411 0.662 0.167 | 0.78 | Al6 | 2.47 |
| Cl1 | 0.91 | 0.732 0.000 0.167 | 0.78 | Al2 | 2.50 |
| Cl5 | 0.91 | 0.357 0.175 0.156 | 0.79 | Al3 | 2.50 |
| Cl35 | 0.91 | 0.804 0.062 0.812 | 0.80 | Al4 | 2.61 |
| Cl26 | 0.91 | 0.536 0.462 0.927 | 0.81 | Al3 | 2.65 |
| Cl28 | 0.90 | 0.875 0.325 0.938 | 0.79 | Al4 | 2.56 |
| Cl16 | 0.90 | 0.946 0.638 0.792 | 0.79 | Al1 | 2.58 |
| Cl18 | 0.90 | 0.750 0.512 0.156 | 0.76 | Al5 | 2.54 |
| Cl10 | 0.90 | 0.821 0.875 0.969 | 0.79 | Al1 | 2.57 |
| Cl34 | 0.90 | 0.143 0.538 0.240 | 0.77 | Al5 | 2.49 |
| Cl20 | 0.90 | 0.321 0.938 0.250 | 0.79 | Al6 | 2.55 |
| Cl3 | 0.90 | 0.375 0.462 0.229 | 0.80 | Al3 | 2.57 |
| Cl15 | 0.90 | 0.054 0.112 0.177 | 0.79 | Al2 | 2.51 |
| Cl30 | 0.90 | 0.089 0.288 0.677 | 0.79 | Al4 | 2.54 |
| Cl13 | 0.90 | 0.161 0.850 0.729 | 0.79 | Al1 | 2.49 |
| Br8 | 0.90 | 0.375 0.625 0.698 | 0.82 | Ti6 | 2.77 |
| Br6 | 0.90 | 0.357 0.600 0.344 | 0.79 | Ti5 | 2.79 |
| Br4 | 0.90 | 0.357 0.100 0.740 | 0.81 | Ti3 | 2.84 |
| Br1 | 0.90 | 0.161 0.850 0.573 | 0.81 | Ti1 | 2.77 |
| Br5 | 0.90 | 0.054 0.162 0.344 | 0.82 | Ti4 | 2.78 |
| Br7 | 0.90 | 0.214 0.550 0.583 | 0.80 | Ti1 | 2.77 |
| Br2 | 0.90 | 0.179 0.100 0.625 | 0.82 | Ti4 | 2.78 |
| Br3 | 0.90 | 0.893 0.012 0.396 | 0.84 | Ti2 | 2.75 |
| Cl25 | 0.90 | 0.321 0.262 0.885 | 0.79 | Ti6 | 2.75 |
| Cl7 | 0.90 | 0.411 0.788 0.865 | 0.80 | Ti3 | 2.61 |
| Cl11 | 0.90 | 0.839 0.000 0.656 | 0.79 | Ti3 | 2.71 |
| Cl29 | 0.90 | 0.768 0.462 0.750 | 0.81 | Ti6 | 2.71 |
| Cl31 | 0.90 | 0.696 0.775 0.198 | 0.78 | Ti5 | 2.64 |
| Cl12 | 0.90 | 0.375 0.088 0.333 | 0.80 | Ti2 | 2.69 |
| Cl4 | 0.90 | 0.589 0.275 0.438 | 0.78 | Ti2 | 2.70 |
| Cl21 | 0.90 | 0.482 0.800 0.438 | 0.76 | Ti5 | 2.64 |
| Cl32 | 0.90 | 0.804 0.475 0.427 | 0.80 | Ti5 | 2.70 |
| Cl9 | 0.90 | 0.536 0.888 0.562 | 0.76 | Ti3 | 2.67 |
| Cl27 | 0.90 | 0.393 0.400 0.604 | 0.77 | Ti6 | 2.70 |
| Cl14 | 0.90 | 0.821 0.250 0.198 | 0.79 | Ti2 | 2.67 |
| Cl33 | 0.90 | 0.089 0.700 0.354 | 0.77 | Ti1 | 2.66 |
| Cl22 | 0.90 | 0.107 0.450 0.438 | 0.80 | Ti4 | 2.72 |
| Cl19 | 0.90 | 0.768 0.188 0.594 | 0.81 | Ti4 | 2.67 |
| Cl2 | 0.90 | 0.732 0.675 0.604 | 0.77 | Ti1 | 2.61 |
| Ti5 | 0.86 | 0.589 0.625 0.406 | 0.50 | Cl21 | 2.07 |
| Ti3 | 0.86 | 0.571 0.962 0.688 | 0.49 | Cl11 | 2.05 |
| Ti1 | 0.86 | 0.982 0.750 0.510 | 0.53 | Cl2 | 2.05 |
| Ti2 | 0.86 | 0.625 0.100 0.385 | 0.50 | Cl4 | 2.06 |
| Ti6 | 0.86 | 0.518 0.450 0.719 | 0.49 | Cl29 | 2.02 |
| Ti4 | 0.86 | 0.018 0.275 0.469 | 0.51 | Cl22 | 2.00 |

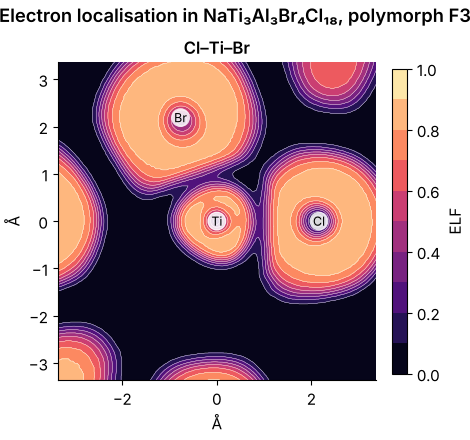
Ordering F3-168 (P1). The electron localisation function of the valence electrons in a plane through Cl–Ti–Br. Atoms within 0.35 Å of a plane are labelled, and values inside their cores mean nothing. Any specks or ragged edges where the density is low are numerical noise.

VASP averages an electron's electrostatic energy in the smooth density over a small sphere round each nucleus. Between atoms of one element, a lower energy tends to bind the core electrons more tightly. It isn't a core level, which also feels exchange and correlation, and the true shape of the atom's own shells inside its sphere. So calculated core levels can split by more or less. These are VASP's values in eV, with the atoms in order of atomic number.

```
 average (electrostatic) potential at core
       1 -52.7727       2 -52.6797       3 -82.8538       4 -83.1620       5 -82.8373
       6 -82.7596       7 -83.2095       8 -82.7899       9-152.7789      10-152.8020
      11-152.1953      12-152.7718      13-152.5973      14-153.9786      15-153.2098
      16-152.6917      17-153.0755      18-152.6926      19-153.0913      20-152.7584
      21-152.3849      22-152.7583      23-152.3931      24-152.6803      25-153.8896
      26-152.8557      27-152.7417      28-152.1574      29-152.7373      30-152.7342
      31-152.5913      32-153.8685      33-153.2483      34-152.7963      35-153.1262
      36-152.6402      37-153.1474      38-152.3059      39-152.7372      40-152.7254
      41-152.7780      42-152.3641      43-152.6112      44-153.8438      45-109.5876
      46-109.6541      47-109.9923      48-109.5329      49-109.5789      50-110.0590
      51 -69.1856      52 -69.1516      53 -69.1787      54 -69.4873      55 -69.1662
      56 -69.1414      57 -69.2154      58 -69.5270
```

| Site | Energy at the core (eV) | Below the element's mean (eV) | Madelung potential of the Bader charges (V) | Of the nominal charges (V) |
| --- | --- | --- | --- | --- |
| Na1 | -52.773 | +0.05 | -6.85 | -8.51 |
| Na2 | -52.680 | -0.05 | -6.68 | -8.32 |
| Ti1 | -109.588 | -0.15 | -14.62 | -29.33 |
| Ti2 | -109.654 | -0.08 | -14.84 | -29.17 |
| Ti3 | -109.992 | +0.26 | -14.89 | -29.44 |
| Ti4 | -109.533 | -0.20 | -14.82 | -29.66 |
| Ti5 | -109.579 | -0.16 | -14.90 | -29.19 |
| Ti6 | -110.059 | +0.32 | -14.56 | -29.09 |
| Al1 | -82.854 | -0.08 | -17.75 | -22.74 |
| Al2 | -83.162 | +0.23 | -17.29 | -22.15 |
| Al3 | -82.837 | -0.10 | -18.64 | -23.80 |
| Al4 | -82.760 | -0.18 | -17.91 | -23.05 |
| Al5 | -83.210 | +0.27 | -17.54 | -22.43 |
| Al6 | -82.790 | -0.15 | -18.64 | -23.81 |
| Br1 | -69.186 | -0.07 | +3.40 | +8.54 |
| Br2 | -69.152 | -0.11 | +3.44 | +8.65 |
| Br3 | -69.179 | -0.08 | +4.95 | +11.21 |
| Br4 | -69.487 | +0.23 | +3.58 | +9.09 |
| Br5 | -69.166 | -0.09 | +4.75 | +10.74 |
| Br6 | -69.141 | -0.12 | +3.32 | +8.83 |
| Br7 | -69.215 | -0.04 | +3.65 | +9.21 |
| Br8 | -69.527 | +0.27 | +4.56 | +10.34 |
| Cl1 | -152.779 | -0.08 | +9.74 | +11.77 |
| Cl2 | -152.802 | -0.05 | +5.72 | +12.38 |
| Cl3 | -152.195 | -0.66 | +8.07 | +9.77 |
| Cl4 | -152.772 | -0.08 | +5.10 | +11.19 |
| Cl5 | -152.597 | -0.26 | +8.68 | +10.20 |
| Cl6 | -153.979 | +1.12 | +12.43 | +14.82 |
| Cl7 | -153.210 | +0.36 | +6.60 | +12.31 |
| Cl8 | -152.692 | -0.16 | +9.43 | +11.13 |
| Cl9 | -153.076 | +0.22 | +4.60 | +10.35 |
| Cl10 | -152.693 | -0.16 | +10.26 | +12.22 |
| Cl11 | -153.091 | +0.24 | +5.86 | +12.45 |
| Cl12 | -152.758 | -0.10 | +4.32 | +10.06 |
| Cl13 | -152.385 | -0.47 | +8.29 | +9.76 |
| Cl14 | -152.758 | -0.10 | +5.70 | +11.91 |
| Cl15 | -152.393 | -0.46 | +8.72 | +10.35 |
| Cl16 | -152.680 | -0.17 | +9.66 | +11.53 |
| Cl17 | -153.890 | +1.04 | +11.56 | +13.77 |
| Cl18 | -152.856 | 0.00 | +9.74 | +11.66 |
| Cl19 | -152.742 | -0.11 | +5.15 | +11.35 |
| Cl20 | -152.157 | -0.70 | +7.95 | +9.65 |
| Cl21 | -152.737 | -0.12 | +4.96 | +11.04 |
| Cl22 | -152.734 | -0.12 | +3.88 | +9.40 |
| Cl23 | -152.591 | -0.26 | +8.93 | +10.45 |
| Cl24 | -153.869 | +1.01 | +12.33 | +14.62 |
| Cl25 | -153.248 | +0.39 | +6.67 | +12.34 |
| Cl26 | -152.796 | -0.06 | +9.48 | +11.38 |
| Cl27 | -153.126 | +0.27 | +4.46 | +10.13 |
| Cl28 | -152.640 | -0.21 | +10.01 | +11.76 |
| Cl29 | -153.147 | +0.29 | +5.95 | +12.37 |
| Cl30 | -152.306 | -0.55 | +7.95 | +9.22 |
| Cl31 | -152.737 | -0.12 | +5.84 | +12.18 |
| Cl32 | -152.725 | -0.13 | +5.42 | +12.06 |
| Cl33 | -152.778 | -0.08 | +5.19 | +11.50 |
| Cl34 | -152.364 | -0.49 | +8.32 | +10.18 |
| Cl35 | -152.611 | -0.24 | +9.62 | +11.50 |
| Cl36 | -153.844 | +0.99 | +11.75 | +14.03 |

The Madelung potentials are Ewald sums over point charges at the other nuclei. A higher one binds electrons more tightly, but it leaves out the atom's own charge and the shapes of its neighbours, so it need not follow small shifts. Their energy, E = ½ Σ qV, is -5.66 eV per atom with the Bader charges and -14.00 with the nominal ones.

### Ordering F3-652 (P1)

The cell has 58 atoms, and these vectors in Å, which fix the axes x, y and z and all fractional coordinates: a₁ = (9.4013, 0.0608, 0.0683); a₂ = (1.6544, 13.1462, -0.0163); a₃ = (4.0217, 4.8815, 14.2181). The density is that of r²SCAN+rVV10 in VASP at 600 eV, on a 2×2×2 mesh of k-points, and is tabulated on a grid of 160×240×270 points.

```
       N       E                     dE             d eps       ncg     rms          rms(c)
DAV:   1    -0.549791087519E+03   -0.54979E+03   -0.10489E+01  7152   0.175E+01    0.775E+00
DAV:   2    -0.549445886120E+03    0.34520E+00   -0.19241E+00  7616   0.154E+01    0.582E+00
DAV:   3    -0.549084502479E+03    0.36138E+00   -0.38638E-01  7256   0.948E+00    0.345E+00
DAV:   4    -0.549081605773E+03    0.28967E-02   -0.14682E-01  7664   0.260E+00    0.736E-01
DAV:   5    -0.549081038966E+03    0.56681E-03   -0.46877E-02  7488   0.173E+00    0.557E-01
DAV:   6    -0.549076822096E+03    0.42169E-02   -0.56920E-03  7288   0.807E-01    0.328E-01
DAV:   7    -0.549076549563E+03    0.27253E-03   -0.30065E-03  7704   0.183E-01    0.121E-01
DAV:   8    -0.549076537889E+03    0.11674E-04   -0.27738E-04  6296   0.872E-02    0.654E-02
DAV:   9    -0.549076510311E+03    0.27578E-04   -0.21147E-05  3560   0.599E-02    0.233E-02
DAV:  10    -0.549076499321E+03    0.10990E-04   -0.19580E-05  3328   0.474E-02
   1 F= -.54907650E+03 E0= -.54907650E+03  d E =-.714051E-19
```

This is critic2's table, with the atoms in order of atomic number. Volumes are in bohr³, each of 0.14818 Å³. The last column has the valence electrons in each basin, and the columns cp, ncp and mult, which label the sites, aren't used. Nor are Pop and Lap, the sums of the whole density and its Laplacian, which the cusps spoil.

```
* Integrated atomic properties
# Integrable properties 1 to 4
# Id   cp   ncp   Name  Z   mult     Volume            Pop             Lap          electrons
  1    1    1      Na   11  --   6.39391474E+01  1.01362030E+01  1.10403402E-01  6.11588456E+00
  2    2    2      Na   11  --   6.45109373E+01  1.00580176E+01  2.32135348E-02  6.11485595E+00
  3    3    3      Al   13  --   3.20012854E+01  1.05369889E+01 -8.26805326E-02  6.11305699E-01
  4    4    4      Al   13  --   3.25360005E+01  1.10522993E+01 -2.70204789E-01  6.11322166E-01
  5    5    5      Al   13  --   3.26203254E+01  1.08964777E+01 -3.27923214E+00  6.11650031E-01
  6    6    6      Al   13  --   3.16893360E+01  1.05162278E+01  8.94297205E-02  6.10806434E-01
  7    7    7      Al   13  --   3.29289302E+01  1.05289646E+01 -1.00068699E+00  6.12048464E-01
  8    8    8      Al   13  --   3.43048327E+01  1.09000759E+01 -6.99455144E-01  6.36565388E-01
  9    9    9      Cl   17  --   2.45136661E+02  1.78580445E+01  2.60742844E+00  7.79957159E+00
  10   10   10     Cl   17  --   2.39715488E+02  1.73634390E+01  3.61376995E-01  7.51587546E+00
  11   11   11     Cl   17  --   2.43140075E+02  1.78961001E+01  2.77021870E+00  7.79235242E+00
  12   12   12     Cl   17  --   2.55534852E+02  1.73484648E+01 -7.13735746E-01  7.49935005E+00
  13   13   13     Cl   17  --   2.29624928E+02  1.74813587E+01 -8.99349618E-01  7.80155073E+00
  14   14   14     Cl   17  --   2.20947171E+02  1.79285014E+01  2.20030192E-01  7.82976319E+00
  15   15   15     Cl   17  --   2.39019513E+02  1.75681928E+01 -1.00330625E+00  7.81567107E+00
  16   16   16     Cl   17  --   2.23345552E+02  1.73343441E+01 -4.45730264E-01  7.48725114E+00
  17   17   17     Cl   17  --   2.47697113E+02  1.77246268E+01 -1.67217955E+00  7.81364001E+00
  18   18   18     Cl   17  --   2.36274821E+02  1.74210630E+01 -7.17668122E-02  7.49427870E+00
  19   19   19     Cl   17  --   2.61797097E+02  1.77523857E+01  1.49916908E+00  7.79202355E+00
  20   20   20     Cl   17  --   2.33115456E+02  1.72647528E+01 -3.80544780E-01  7.51126438E+00
  21   21   21     Cl   17  --   2.57849925E+02  1.72358417E+01 -4.05364040E-01  7.52132075E+00
  22   22   22     Cl   17  --   2.42284074E+02  1.76756408E+01  5.05477493E-01  7.50056132E+00
  23   23   23     Cl   17  --   2.56435271E+02  1.78663532E+01  1.63000609E+00  7.78468434E+00
  24   24   24     Cl   17  --   2.85479786E+02  1.76585539E+01  4.16165713E-01  7.80982972E+00
  25   25   25     Cl   17  --   2.36268211E+02  1.78902823E+01  7.12951004E-01  7.82049630E+00
  26   26   26     Cl   17  --   2.65934299E+02  1.79338000E+01  2.41337997E-01  7.79887037E+00
  27   27   27     Cl   17  --   2.21175259E+02  1.77170394E+01 -2.70342461E-01  7.50925305E+00
  28   28   28     Cl   17  --   2.53695014E+02  1.75660388E+01 -1.97585887E-01  7.51140100E+00
  29   29   29     Cl   17  --   2.34841249E+02  1.73414713E+01  4.09414522E-01  7.49679862E+00
  30   30   30     Cl   17  --   2.39165385E+02  1.76424747E+01 -6.04769285E-01  7.80967916E+00
  31   31   31     Cl   17  --   2.24803135E+02  1.78285287E+01 -8.37208887E-01  7.82383370E+00
  32   32   32     Cl   17  --   2.53128242E+02  1.73901550E+01  8.44753616E-01  7.56341367E+00
  33   33   33     Cl   17  --   2.51265779E+02  1.76261052E+01 -2.96438980E-02  7.81830179E+00
  34   34   34     Cl   17  --   2.33972259E+02  1.73617905E+01  6.11043308E-01  7.47766480E+00
  35   35   35     Cl   17  --   2.67800974E+02  1.75771911E+01 -3.32407179E-02  7.81286075E+00
  36   36   36     Cl   17  --   2.49676937E+02  1.75290431E+01 -8.61739142E-02  7.49668552E+00
  37   37   37     Cl   17  --   2.59727815E+02  1.80580452E+01  7.35831397E-01  7.79231490E+00
  38   38   38     Cl   17  --   2.34740804E+02  1.79360369E+01  9.17320613E-02  7.51985905E+00
  39   39   39     Cl   17  --   2.42349210E+02  1.74818733E+01 -3.95113883E-01  7.51106436E+00
  40   40   40     Cl   17  --   2.76091331E+02  1.74747292E+01 -1.24920734E-01  7.49749915E+00
  41   41   41     Cl   17  --   2.43372843E+02  1.78852799E+01 -2.52975714E+00  7.50869064E+00
  42   42   42     Cl   17  --   2.37376488E+02  1.82443721E+01  2.40520266E-01  7.77673698E+00
  43   43   43     Cl   17  --   2.41063011E+02  1.80559882E+01 -4.46418312E-01  7.81037977E+00
  44   44   44     Cl   17  --   2.19816583E+02  1.83599917E+01  1.21404613E+00  7.82287537E+00
  45   45   45     Ti   22  --   6.65450558E+01  1.99983370E+01  2.97730992E+00  9.99320618E+00
  46   46   46     Ti   22  --   6.68068259E+01  2.01635173E+01 -3.06835574E-02  1.00318054E+01
  47   47   47     Ti   22  --   6.88564123E+01  1.94749993E+01 -1.80759423E-01  1.00683436E+01
  48   48   48     Ti   22  --   6.91569002E+01  1.96878164E+01  9.52956234E-01  1.00730152E+01
  49   49   49     Ti   22  --   6.73385597E+01  2.05247642E+01 -2.57360189E-01  1.00366996E+01
  50   50   50     Ti   22  --   6.81820156E+01  1.96254850E+01 -1.73509671E+00  1.00289672E+01
  51   51   51     Br   35  --   2.97334425E+02  3.43086011E+01  5.79923669E-01  7.44942060E+00
  52   52   52     Br   35  --   2.86137489E+02  3.58937151E+01  2.34607203E-01  7.51289143E+00
  53   53   53     Br   35  --   2.70454610E+02  3.41845357E+01  5.41855976E-01  7.42220650E+00
  54   54   54     Br   35  --   2.74635024E+02  3.58106994E+01 -2.96011571E-01  7.44268174E+00
  55   55   55     Br   35  --   3.09310715E+02  3.58776920E+01 -2.81487932E+00  7.46858741E+00
  56   56   56     Br   35  --   2.94654061E+02  3.49470156E+01  7.56339660E-01  7.74663769E+00
  57   57   57     Br   35  --   2.87642636E+02  3.44583554E+01  2.17854128E-01  7.42809672E+00
  58   58   58     Br   35  --   2.77823881E+02  3.41607423E+01  1.98806097E-01  7.42533496E+00
------------------------------------------------------------------------------------------------
  Sum                            1.18330720E+04  1.12001943E+03 -3.33960637E-12  4.12000000E+02
```

critic2 took 62.3 s, reading the grids included, with 16 threads (AMD EPYC).

The basins hold 412.000 of the cell's 412 valence electrons, and fill 1753.48 of its 1753.48 Å³. An atom's charge is the valence count that the calculation gives it, less the electrons N in its basin. Its radius is that of a sphere of the basin's volume.

| Site | Atoms | Fractional position | Valence | N | Charge (e) | Volume (Å³) | Radius (Å) |
| --- | --- | --- | --- | --- | --- | --- | --- |
| Na1 | 1 | 0.651 0.636 0.989 | 7 | 6.116 | +0.884 | 9.47 | 1.31 |
| Na2 | 1 | 0.603 0.135 0.986 | 7 | 6.115 | +0.885 | 9.56 | 1.32 |
| Ti1 | 1 | 0.030 0.726 0.515 | 12 | 9.993 | +2.007 | 9.86 | 1.33 |
| Ti2 | 1 | 0.643 0.125 0.354 | 12 | 10.032 | +1.968 | 9.90 | 1.33 |
| Ti3 | 1 | 0.554 0.935 0.710 | 12 | 10.068 | +1.932 | 10.20 | 1.35 |
| Ti4 | 1 | 0.042 0.249 0.496 | 12 | 10.073 | +1.927 | 10.25 | 1.35 |
| Ti5 | 1 | 0.623 0.645 0.375 | 12 | 10.037 | +1.963 | 9.98 | 1.34 |
| Ti6 | 1 | 0.473 0.419 0.751 | 12 | 10.029 | +1.971 | 10.10 | 1.34 |
| Al1 | 1 | 0.990 0.741 0.881 | 3 | 0.611 | +2.389 | 4.74 | 1.04 |
| Al2 | 1 | 0.005 0.017 0.071 | 3 | 0.611 | +2.389 | 4.82 | 1.05 |
| Al3 | 1 | 0.389 0.362 0.111 | 3 | 0.612 | +2.388 | 4.83 | 1.05 |
| Al4 | 1 | 0.949 0.201 0.847 | 3 | 0.611 | +2.389 | 4.70 | 1.04 |
| Al5 | 1 | 0.028 0.530 0.115 | 3 | 0.612 | +2.388 | 4.88 | 1.05 |
| Al6 | 1 | 0.350 0.854 0.114 | 3 | 0.637 | +2.363 | 5.08 | 1.07 |
| Br1 | 1 | 0.577 0.229 0.454 | 7 | 7.449 | -0.449 | 44.06 | 2.19 |
| Br2 | 1 | 0.496 0.779 0.841 | 7 | 7.513 | -0.513 | 42.40 | 2.16 |
| Br3 | 1 | 0.805 0.956 0.669 | 7 | 7.422 | -0.422 | 40.08 | 2.12 |
| Br4 | 1 | 0.176 0.106 0.578 | 7 | 7.443 | -0.443 | 40.70 | 2.13 |
| Br5 | 1 | 0.033 0.225 0.356 | 7 | 7.469 | -0.469 | 45.84 | 2.22 |
| Br6 | 1 | 0.366 0.891 0.241 | 7 | 7.747 | -0.747 | 43.66 | 2.18 |
| Br7 | 1 | 0.720 0.443 0.734 | 7 | 7.428 | -0.428 | 42.62 | 2.17 |
| Br8 | 1 | 0.433 0.560 0.365 | 7 | 7.425 | -0.425 | 41.17 | 2.14 |
| Cl1 | 1 | 0.776 0.997 0.106 | 7 | 7.800 | -0.800 | 36.33 | 2.05 |
| Cl2 | 1 | 0.801 0.723 0.595 | 7 | 7.516 | -0.516 | 35.52 | 2.04 |
| Cl3 | 1 | 0.399 0.397 0.230 | 7 | 7.792 | -0.792 | 36.03 | 2.05 |
| Cl4 | 1 | 0.132 0.869 0.506 | 7 | 7.499 | -0.499 | 37.87 | 2.08 |
| Cl5 | 1 | 0.428 0.197 0.124 | 7 | 7.802 | -0.802 | 34.03 | 2.01 |
| Cl6 | 1 | 0.139 0.654 0.983 | 7 | 7.830 | -0.830 | 32.74 | 1.98 |
| Cl7 | 1 | 0.441 0.974 0.984 | 7 | 7.816 | -0.816 | 35.42 | 2.04 |
| Cl8 | 1 | 0.483 0.914 0.596 | 7 | 7.487 | -0.487 | 33.10 | 1.99 |
| Cl9 | 1 | 0.815 0.812 0.963 | 7 | 7.814 | -0.814 | 36.70 | 2.06 |
| Cl10 | 1 | 0.443 0.057 0.357 | 7 | 7.494 | -0.494 | 35.01 | 2.03 |
| Cl11 | 1 | 0.134 0.847 0.770 | 7 | 7.792 | -0.792 | 38.79 | 2.10 |
| Cl12 | 1 | 0.741 0.226 0.213 | 7 | 7.511 | -0.511 | 34.54 | 2.02 |
| Cl13 | 1 | 0.802 0.994 0.398 | 7 | 7.521 | -0.521 | 38.21 | 2.09 |
| Cl14 | 1 | 0.442 0.079 0.738 | 7 | 7.501 | -0.501 | 35.90 | 2.05 |
| Cl15 | 1 | 0.093 0.110 0.126 | 7 | 7.785 | -0.785 | 38.00 | 2.09 |
| Cl16 | 1 | 0.907 0.619 0.850 | 7 | 7.810 | -0.810 | 42.30 | 2.16 |
| Cl17 | 1 | 0.151 0.382 0.092 | 7 | 7.821 | -0.821 | 35.01 | 2.03 |
| Cl18 | 1 | 0.808 0.509 0.119 | 7 | 7.799 | -0.799 | 39.41 | 2.11 |
| Cl19 | 1 | 0.820 0.254 0.582 | 7 | 7.509 | -0.509 | 32.77 | 1.99 |
| Cl20 | 1 | 0.533 0.754 0.456 | 7 | 7.511 | -0.511 | 37.59 | 2.08 |
| Cl21 | 1 | 0.143 0.398 0.465 | 7 | 7.497 | -0.497 | 34.80 | 2.03 |
| Cl22 | 1 | 0.420 0.695 0.113 | 7 | 7.810 | -0.810 | 35.44 | 2.04 |
| Cl23 | 1 | 0.096 0.061 0.915 | 7 | 7.824 | -0.824 | 33.31 | 2.00 |
| Cl24 | 1 | 0.396 0.278 0.875 | 7 | 7.563 | -0.563 | 37.51 | 2.08 |
| Cl25 | 1 | 0.508 0.469 0.982 | 7 | 7.818 | -0.818 | 37.23 | 2.07 |
| Cl26 | 1 | 0.454 0.391 0.626 | 7 | 7.478 | -0.478 | 34.67 | 2.02 |
| Cl27 | 1 | 0.847 0.270 0.954 | 7 | 7.813 | -0.813 | 39.68 | 2.12 |
| Cl28 | 1 | 0.146 0.584 0.589 | 7 | 7.497 | -0.497 | 37.00 | 2.07 |
| Cl29 | 1 | 0.094 0.297 0.729 | 7 | 7.792 | -0.792 | 38.49 | 2.09 |
| Cl30 | 1 | 0.745 0.730 0.233 | 7 | 7.520 | -0.520 | 34.79 | 2.03 |
| Cl31 | 1 | 0.769 0.524 0.447 | 7 | 7.511 | -0.511 | 35.91 | 2.05 |
| Cl32 | 1 | 0.344 0.563 0.765 | 7 | 7.497 | -0.497 | 40.91 | 2.14 |
| Cl33 | 1 | 0.037 0.725 0.375 | 7 | 7.509 | -0.509 | 36.06 | 2.05 |
| Cl34 | 1 | 0.069 0.557 0.229 | 7 | 7.777 | -0.777 | 35.18 | 2.03 |
| Cl35 | 1 | 0.788 0.121 0.823 | 7 | 7.810 | -0.810 | 35.72 | 2.04 |
| Cl36 | 1 | 0.106 0.850 0.114 | 7 | 7.823 | -0.823 | 32.57 | 1.98 |

For an error bar the charges were found again in r²SCAN with lighter settings: 500 eV, a 2×1×1 mesh, a grid of 144×192×216 points and no rVV10.

```
* Integrated atomic properties
# Integrable properties 1 to 4
# Id   cp   ncp   Name  Z   mult     Volume            Pop             Lap          electrons
  1    1    1      Na   11  --   6.42698057E+01  1.00450847E+01 -1.22459178E-01  6.11593942E+00
  2    2    2      Na   11  --   6.48443624E+01  1.03126423E+01 -3.65369250E-02  6.11488514E+00
  3    3    3      Al   13  --   3.22275537E+01  1.03961262E+01 -3.46356823E-01  6.16148640E-01
  4    4    4      Al   13  --   3.30105592E+01  1.05606357E+01 -6.20508558E-01  6.17503254E-01
  5    5    5      Al   13  --   3.25204741E+01  1.05674562E+01  1.98351937E+00  6.12875834E-01
  6    6    6      Al   13  --   3.19271560E+01  1.04348289E+01 -3.06896509E-01  6.15580192E-01
  7    7    7      Al   13  --   3.33018035E+01  1.06409534E+01  1.44143347E+00  6.17526372E-01
  8    8    8      Al   13  --   3.41312636E+01  1.04757916E+01 -9.05020105E-01  6.37408333E-01
  9    9    9      Cl   17  --   2.45381908E+02  1.75226754E+01  1.98887954E+00  7.79791275E+00
  10   10   10     Cl   17  --   2.39608478E+02  1.70964039E+01 -2.72270073E-01  7.51398334E+00
  11   11   11     Cl   17  --   2.42998228E+02  1.76188463E+01 -2.06080052E+00  7.79158470E+00
  12   12   12     Cl   17  --   2.55807588E+02  1.81252517E+01 -1.36019504E+00  7.49906274E+00
  13   13   13     Cl   17  --   2.29305160E+02  1.75619253E+01 -4.00011101E-01  7.80021966E+00
  14   14   14     Cl   17  --   2.20871304E+02  1.76503955E+01 -2.45283000E-01  7.82740771E+00
  15   15   15     Cl   17  --   2.38891857E+02  1.75235738E+01 -2.22671028E-01  7.81486898E+00
  16   16   16     Cl   17  --   2.23207633E+02  1.69982408E+01  5.90527079E-01  7.48619933E+00
  17   17   17     Cl   17  --   2.47651072E+02  1.79665132E+01 -8.30816109E-01  7.81216575E+00
  18   18   18     Cl   17  --   2.36166609E+02  1.85853581E+01 -8.95470307E-01  7.49269657E+00
  19   19   19     Cl   17  --   2.61750846E+02  1.73658651E+01  9.13685714E-01  7.79017518E+00
  20   20   20     Cl   17  --   2.33085365E+02  1.75133892E+01 -7.00839738E-01  7.51127456E+00
  21   21   21     Cl   17  --   2.57544637E+02  1.73913880E+01 -1.19796121E+00  7.52027235E+00
  22   22   22     Cl   17  --   2.41988363E+02  1.72640487E+01 -6.74269895E-01  7.49975484E+00
  23   23   23     Cl   17  --   2.56530155E+02  1.76871954E+01  3.11102002E+00  7.78305659E+00
  24   24   24     Cl   17  --   2.85443708E+02  1.74223142E+01  4.36723464E-01  7.80815649E+00
  25   25   25     Cl   17  --   2.36595266E+02  1.80389041E+01 -1.21709355E+00  7.82036866E+00
  26   26   26     Cl   17  --   2.66484563E+02  1.75047831E+01  7.12308638E-02  7.79729461E+00
  27   27   27     Cl   17  --   2.21237529E+02  1.76123651E+01 -5.54343300E+00  7.50782153E+00
  28   28   28     Cl   17  --   2.53553876E+02  1.73173347E+01 -4.59737486E-01  7.51126004E+00
  29   29   29     Cl   17  --   2.34750748E+02  1.69710624E+01  5.12157751E-01  7.49666186E+00
  30   30   30     Cl   17  --   2.38955067E+02  1.72767239E+01  5.41357835E-01  7.80857515E+00
  31   31   31     Cl   17  --   2.24878072E+02  1.74453699E+01  1.77873480E-01  7.82185685E+00
  32   32   32     Cl   17  --   2.52648206E+02  1.80070566E+01 -4.92482349E-01  7.56262728E+00
  33   33   33     Cl   17  --   2.50902985E+02  1.92753988E+01 -8.08514793E-01  7.81680746E+00
  34   34   34     Cl   17  --   2.33988342E+02  1.75032374E+01  1.41042342E+00  7.47703965E+00
  35   35   35     Cl   17  --   2.67191304E+02  2.00207282E+01  8.20289637E-01  7.81075507E+00
  36   36   36     Cl   17  --   2.49564002E+02  1.82678709E+01 -6.36065722E-01  7.49600244E+00
  37   37   37     Cl   17  --   2.60052687E+02  1.74993163E+01 -7.64730119E-01  7.79088164E+00
  38   38   38     Cl   17  --   2.34923061E+02  1.71743225E+01  3.78849908E-01  7.51989612E+00
  39   39   39     Cl   17  --   2.42573143E+02  1.70263253E+01  3.45230449E-01  7.51053628E+00
  40   40   40     Cl   17  --   2.75844938E+02  1.73492272E+01  6.73256802E-01  7.49670342E+00
  41   41   41     Cl   17  --   2.43340369E+02  1.76539059E+01 -7.05664260E-01  7.50829881E+00
  42   42   42     Cl   17  --   2.36865463E+02  1.76182456E+01 -2.12548511E+00  7.77496442E+00
  43   43   43     Cl   17  --   2.40917678E+02  1.74568527E+01  3.88267862E-02  7.80908090E+00
  44   44   44     Cl   17  --   2.20081753E+02  1.75706426E+01 -4.31135346E-02  7.82294149E+00
  45   45   45     Ti   22  --   6.67098081E+01  1.91133309E+01  1.52204235E+00  9.99677182E+00
  46   46   46     Ti   22  --   6.69509750E+01  1.93113559E+01 -2.48995201E+00  1.00341264E+01
  47   47   47     Ti   22  --   6.90916512E+01  1.92584417E+01 -3.10773875E-01  1.00718080E+01
  48   48   48     Ti   22  --   6.91371751E+01  2.17513245E+01  9.68187782E+00  1.00750658E+01
  49   49   49     Ti   22  --   6.75287786E+01  2.15438082E+01  6.70470105E-02  1.00396757E+01
  50   50   50     Ti   22  --   6.83573948E+01  1.93844205E+01 -1.11200130E+00  1.00322676E+01
  51   51   51     Br   35  --   2.96948087E+02  5.76621910E+01  9.99613139E+00  7.44980902E+00
  52   52   52     Br   35  --   2.85873057E+02  3.39479171E+01 -4.26025618E-01  7.51321136E+00
  53   53   53     Br   35  --   2.70681425E+02  3.40235993E+01  9.35726692E-01  7.42011861E+00
  54   54   54     Br   35  --   2.74809826E+02  3.49927909E+01  1.89949956E+00  7.44317958E+00
  55   55   55     Br   35  --   3.09285366E+02  3.70539640E+01 -1.64275054E+01  7.46943541E+00
  56   56   56     Br   35  --   2.94338061E+02  3.63358457E+01  1.54017432E+00  7.74686547E+00
  57   57   57     Br   35  --   2.87764035E+02  3.39608045E+01  6.79638232E-01  7.42617643E+00
  58   58   58     Br   35  --   2.77781438E+02  3.39828144E+01  3.00352131E+00  7.42445601E+00
------------------------------------------------------------------------------------------------
  Sum                            1.18330720E+04  1.14163919E+03 -2.16537899E-12  4.12000000E+02
```

critic2 took 19.7 s, reading the grids included, with 16 threads (AMD EPYC).

Then they were found with those settings in the hybrid HSE06.

```
       N       E                     dE             d eps       ncg     rms          rms(c)
DAV:   1    -0.304223939353E+03   -0.30422E+03   -0.64244E+00  1528   0.189E+01    0.926E+00
DAV:   2    -0.303997311895E+03    0.22663E+00   -0.84874E-01  1760   0.580E+00    0.140E+01
DAV:   3    -0.304021988822E+03   -0.24677E-01   -0.27736E-01  1808   0.304E+00    0.115E+01
DAV:   4    -0.304023302721E+03   -0.13139E-02   -0.37393E-02  1456   0.979E-01    0.877E+00
DAV:   5    -0.304014227166E+03    0.90756E-02   -0.56216E-03   896   0.761E-01    0.659E+00
DAV:   6    -0.304015704389E+03   -0.14772E-02   -0.19941E-02  1128   0.368E-01    0.494E+00
DAV:   7    -0.304015072605E+03    0.63178E-03   -0.11283E-03   656   0.406E-01    0.370E+00
DAV:   8    -0.304015009601E+03    0.63003E-04   -0.15785E-03   568   0.220E-01    0.277E+00
DAV:   9    -0.304014995974E+03    0.13628E-04   -0.73072E-04   528   0.262E-01    0.207E+00
DAV:  10    -0.304014994788E+03    0.11855E-05   -0.69430E-04   528   0.180E-01    0.155E+00
DAV:  11    -0.304015021185E+03   -0.26397E-04   -0.51417E-04   528   0.234E-01    0.115E+00
DAV:  12    -0.304015052409E+03   -0.31224E-04   -0.44071E-04   528   0.154E-01    0.861E-01
DAV:  13    -0.304015083033E+03   -0.30625E-04   -0.35535E-04   528   0.189E-01    0.637E-01
DAV:  14    -0.304015108494E+03   -0.25461E-04   -0.28159E-04   528   0.128E-01
   1 F= -.30401511E+03 E0= -.30401511E+03  d E =-.555969E-29
```

```
* Integrated atomic properties
# Integrable properties 1 to 4
# Id   cp   ncp   Name  Z   mult     Volume            Pop             Lap          electrons
  1    1    1      Na   11  --   6.45599410E+01  1.00477850E+01 -9.68018189E-02  6.11843768E+00
  2    2    2      Na   11  --   6.51596550E+01  1.03152979E+01 -6.46910033E-02  6.11715363E+00
  3    3    3      Al   13  --   3.28267565E+01  1.04165423E+01 -3.19577445E-01  6.35841803E-01
  4    4    4      Al   13  --   3.35978138E+01  1.05805820E+01 -6.20391681E-01  6.36622998E-01
  5    5    5      Al   13  --   3.31170324E+01  1.05876803E+01  1.99340490E+00  6.32305904E-01
  6    6    6      Al   13  --   3.25139861E+01  1.04553078E+01 -2.83528758E-01  6.35249314E-01
  7    7    7      Al   13  --   3.39136874E+01  1.06610049E+01  1.42951526E+00  6.36791674E-01
  8    8    8      Al   13  --   3.48083767E+01  1.04972231E+01 -8.33585800E-01  6.58065106E-01
  9    9    9      Cl   17  --   2.45105543E+02  1.75170787E+01  2.08309753E+00  7.79188363E+00
  10   10   10     Cl   17  --   2.39575186E+02  1.71120574E+01 -2.87472851E-01  7.52932848E+00
  11   11   11     Cl   17  --   2.42566931E+02  1.76138393E+01 -2.07413576E+00  7.78637365E+00
  12   12   12     Cl   17  --   2.56040293E+02  1.81417867E+01 -1.34201260E+00  7.51541605E+00
  13   13   13     Cl   17  --   2.28837446E+02  1.75560497E+01 -4.65881156E-01  7.79434741E+00
  14   14   14     Cl   17  --   2.20560601E+02  1.76423301E+01 -2.56765876E-01  7.81973336E+00
  15   15   15     Cl   17  --   2.38512673E+02  1.75183693E+01 -3.03139643E-01  7.80956552E+00
  16   16   16     Cl   17  --   2.23298833E+02  1.70136718E+01  5.37850524E-01  7.50211942E+00
  17   17   17     Cl   17  --   2.47509504E+02  1.79609584E+01 -9.20336985E-01  7.80687364E+00
  18   18   18     Cl   17  --   2.36255284E+02  1.86009003E+01 -8.25236737E-01  7.50814779E+00
  19   19   19     Cl   17  --   2.61397673E+02  1.73615838E+01  8.90488305E-01  7.78653795E+00
  20   20   20     Cl   17  --   2.33170208E+02  1.75278304E+01 -6.37074569E-01  7.52557809E+00
  21   21   21     Cl   17  --   2.57813748E+02  1.74063108E+01 -1.09673069E+00  7.53514329E+00
  22   22   22     Cl   17  --   2.42129923E+02  1.72788934E+01 -7.24579908E-01  7.51506133E+00
  23   23   23     Cl   17  --   2.56151189E+02  1.76817451E+01  3.16376269E+00  7.77755930E+00
  24   24   24     Cl   17  --   2.85332760E+02  1.74167979E+01  4.19699255E-01  7.80354513E+00
  25   25   25     Cl   17  --   2.36390770E+02  1.80311975E+01 -1.25219117E+00  7.81289699E+00
  26   26   26     Cl   17  --   2.66244779E+02  1.74989937E+01  2.29980312E-02  7.79175989E+00
  27   27   27     Cl   17  --   2.21159887E+02  1.76269912E+01 -5.15758338E+00  7.52243552E+00
  28   28   28     Cl   17  --   2.53640019E+02  1.73323247E+01 -6.09734228E-01  7.52617446E+00
  29   29   29     Cl   17  --   2.34872207E+02  1.69862622E+01  3.73423941E-01  7.51187680E+00
  30   30   30     Cl   17  --   2.38586972E+02  1.72714963E+01  5.36667932E-01  7.80343703E+00
  31   31   31     Cl   17  --   2.24683490E+02  1.74375159E+01  2.18892064E-01  7.81371836E+00
  32   32   32     Cl   17  --   2.52932847E+02  1.80196776E+01 -5.07105515E-01  7.57612736E+00
  33   33   33     Cl   17  --   2.50493783E+02  1.92700483E+01 -8.32892846E-01  7.81206938E+00
  34   34   34     Cl   17  --   2.34177910E+02  1.75189695E+01  1.95751720E+00  7.49366706E+00
  35   35   35     Cl   17  --   2.67176565E+02  2.00159455E+01  8.78412546E-01  7.80602690E+00
  36   36   36     Cl   17  --   2.49641458E+02  1.82838992E+01 -6.08304943E-01  7.51174785E+00
  37   37   37     Cl   17  --   2.59529806E+02  1.74949301E+01 -1.03423391E+00  7.78642492E+00
  38   38   38     Cl   17  --   2.35108082E+02  1.71887118E+01  4.18513540E-01  7.53405315E+00
  39   39   39     Cl   17  --   2.42680927E+02  1.70411350E+01  4.83818830E-01  7.52516990E+00
  40   40   40     Cl   17  --   2.76270943E+02  1.73639702E+01  7.06475780E-01  7.51265185E+00
  41   41   41     Cl   17  --   2.43580909E+02  1.76700956E+01 -5.79863562E-01  7.52404026E+00
  42   42   42     Cl   17  --   2.36450216E+02  1.76128599E+01 -2.11029040E+00  7.76956702E+00
  43   43   43     Cl   17  --   2.40572078E+02  1.74513922E+01  3.78176581E-02  7.80336875E+00
  44   44   44     Cl   17  --   2.19807554E+02  1.75630707E+01 -9.34548627E-02  7.81514095E+00
  45   45   45     Ti   22  --   6.61354213E+01  1.90476158E+01  1.42311179E+00  9.93391151E+00
  46   46   46     Ti   22  --   6.64800396E+01  1.92508306E+01 -2.72518630E+00  9.97309047E+00
  47   47   47     Ti   22  --   6.86227601E+01  1.91983037E+01 -3.18258302E-01  1.00113451E+01
  48   48   48     Ti   22  --   6.86889800E+01  2.16931922E+01  9.92499146E+00  1.00153419E+01
  49   49   49     Ti   22  --   6.70424124E+01  2.14831710E+01  1.21657870E-01  9.97881028E+00
  50   50   50     Ti   22  --   6.78483631E+01  1.93240719E+01 -1.38849764E+00  9.97124708E+00
  51   51   51     Br   35  --   2.97266502E+02  5.76764850E+01  9.67028279E+00  7.46416856E+00
  52   52   52     Br   35  --   2.86166054E+02  3.39597161E+01 -3.76990937E-01  7.52578662E+00
  53   53   53     Br   35  --   2.70986526E+02  3.40375473E+01  8.95154093E-01  7.43458048E+00
  54   54   54     Br   35  --   2.75065480E+02  3.50070979E+01  1.98492752E+00  7.45764510E+00
  55   55   55     Br   35  --   3.09757069E+02  3.70676791E+01 -1.66287948E+01  7.48316556E+00
  56   56   56     Br   35  --   2.93993975E+02  3.63298283E+01  1.48058923E+00  7.74028966E+00
  57   57   57     Br   35  --   2.88190110E+02  3.39749176E+01  7.61365066E-01  7.44134251E+00
  58   58   58     Br   35  --   2.78072078E+02  3.39977336E+01  2.96089034E+00  7.43923829E+00
------------------------------------------------------------------------------------------------
  Sum                            1.18330720E+04  1.14163930E+03  2.16400231E-11  4.12000000E+02
```

The error bar is the root of the sum of the squares of the two changes in each element's mean. It covers the settings and the choice between these two functionals, and not the choice of how to divide space.

| Element | First run (e) | Lighter settings (e) | HSE06 (e) | ± |
| --- | --- | --- | --- | --- |
| Na | +0.885 | +0.885 | +0.882 | 0.002 |
| Ti | +1.961 | +1.958 | +2.019 | 0.061 |
| Al | +2.384 | +2.381 | +2.361 | 0.020 |
| Br | -0.487 | -0.487 | -0.498 | 0.012 |
| Cl | -0.665 | -0.664 | -0.668 | 0.004 |

Hirshfeld's rule divides space otherwise. It shares the density at each point among the atoms in proportion to their free, neutral densities, and usually gives smaller charges. Here it was applied to the smooth valence density of the first run.

```
* Integrated atomic properties
# Integrable properties 1 to 4
# Id   cp   ncp   Name  Z   mult     Volume            Pop             Lap          electrons
  1    1    1      Na   11  --   1.84728603E+02  1.08472572E+01  1.59888171E+00  6.81886117E+00
  2    2    2      Na   11  --   1.73358509E+02  1.07685901E+01  1.61025871E+00  6.81853917E+00
  3    3    3      Al   13  --   1.91321597E+02  1.26238058E+01  3.21875650E+00  2.71562406E+00
  4    4    4      Al   13  --   1.84007354E+02  1.31172169E+01  3.22898079E+00  2.69259882E+00
  5    5    5      Al   13  --   1.81077461E+02  1.29700980E+01  3.22150066E+00  2.70260328E+00
  6    6    6      Al   13  --   1.90266687E+02  1.26051822E+01  3.21278684E+00  2.71718298E+00
  7    7    7      Al   13  --   1.92555510E+02  1.25842265E+01  3.20592363E+00  2.68377316E+00
  8    8    8      Al   13  --   1.83303632E+02  1.29619776E+01  3.12964202E+00  2.70630354E+00
  9    9    9      Cl   17  --   1.85942919E+02  1.71810336E+01 -1.10936985E+00  7.11829412E+00
  10   10   10     Cl   17  --   1.96004062E+02  1.69469040E+01 -7.53231265E-01  7.10514585E+00
  11   11   11     Cl   17  --   1.91190066E+02  1.72603399E+01 -9.84130711E-01  7.15090364E+00
  12   12   12     Cl   17  --   2.11166711E+02  1.69523257E+01 -6.87882515E-01  7.10894258E+00
  13   13   13     Cl   17  --   1.76856458E+02  1.68163157E+01 -1.07316118E+00  7.13231507E+00
  14   14   14     Cl   17  --   1.68982743E+02  1.71209069E+01 -1.37595138E+00  7.01780019E+00
  15   15   15     Cl   17  --   1.79944990E+02  1.68946327E+01 -1.13906361E+00  7.13839323E+00
  16   16   16     Cl   17  --   1.88102412E+02  1.69285884E+01 -7.16509219E-01  7.08737250E+00
  17   17   17     Cl   17  --   1.88876373E+02  1.70496610E+01 -1.10953559E+00  7.13508492E+00
  18   18   18     Cl   17  --   1.97152710E+02  1.70225433E+01 -6.95234526E-01  7.10148732E+00
  19   19   19     Cl   17  --   2.04268601E+02  1.71286250E+01 -9.70333392E-01  7.16294965E+00
  20   20   20     Cl   17  --   1.93001640E+02  1.68529575E+01 -7.34677489E-01  7.10528505E+00
  21   21   21     Cl   17  --   2.08758699E+02  1.68182140E+01 -7.58293287E-01  7.10938672E+00
  22   22   22     Cl   17  --   2.00597041E+02  1.72716278E+01 -7.10009759E-01  7.10227791E+00
  23   23   23     Cl   17  --   2.03190012E+02  1.72379317E+01 -9.45760696E-01  7.15022229E+00
  24   24   24     Cl   17  --   2.17686460E+02  1.69909152E+01 -1.07762263E+00  7.13831835E+00
  25   25   25     Cl   17  --   1.82026923E+02  1.70869900E+01 -1.34378779E+00  7.01255761E+00
  26   26   26     Cl   17  --   1.98211742E+02  1.72543838E+01 -1.11453733E+00  7.11515662E+00
  27   27   27     Cl   17  --   1.84477671E+02  1.73108151E+01 -7.22335570E-01  7.10870416E+00
  28   28   28     Cl   17  --   2.05409125E+02  1.71603851E+01 -7.07732480E-01  7.11145066E+00
  29   29   29     Cl   17  --   1.94979242E+02  1.69447855E+01 -6.90852056E-01  7.10578298E+00
  30   30   30     Cl   17  --   1.81130696E+02  1.69785088E+01 -1.10671889E+00  7.14169083E+00
  31   31   31     Cl   17  --   1.74872080E+02  1.70194775E+01 -1.34703062E+00  7.01027749E+00
  32   32   32     Cl   17  --   1.96000061E+02  1.69153473E+01 -9.02881438E-01  7.09456748E+00
  33   33   33     Cl   17  --   1.85876627E+02  1.69446167E+01 -1.17235876E+00  7.13342915E+00
  34   34   34     Cl   17  --   1.95498106E+02  1.69645191E+01 -6.91158313E-01  7.08626067E+00
  35   35   35     Cl   17  --   2.04712016E+02  1.69022383E+01 -1.11295636E+00  7.13418917E+00
  36   36   36     Cl   17  --   2.04287863E+02  1.71293302E+01 -6.94773747E-01  7.10283026E+00
  37   37   37     Cl   17  --   2.01595600E+02  1.74268811E+01 -9.80103869E-01  7.15582427E+00
  38   38   38     Cl   17  --   1.91300737E+02  1.75227718E+01 -7.40433481E-01  7.11239220E+00
  39   39   39     Cl   17  --   1.95878348E+02  1.70701195E+01 -7.39808914E-01  7.10509984E+00
  40   40   40     Cl   17  --   2.22134481E+02  1.70690796E+01 -7.19848953E-01  7.09768979E+00
  41   41   41     Cl   17  --   1.97988960E+02  1.74736147E+01 -7.33852179E-01  7.10284308E+00
  42   42   42     Cl   17  --   1.89315646E+02  1.76197049E+01 -9.22789878E-01  7.14597404E+00
  43   43   43     Cl   17  --   1.85143005E+02  1.73866921E+01 -1.08459908E+00  7.13730434E+00
  44   44   44     Cl   17  --   1.68394326E+02  1.75606416E+01 -1.34297456E+00  7.01905834E+00
  45   45   45     Ti   22  --   2.47617276E+02  2.16186399E+01  2.82763081E+00  1.15899390E+01
  46   46   46     Ti   22  --   2.31571192E+02  2.17722884E+01  2.76428407E+00  1.16076967E+01
  47   47   47     Ti   22  --   2.27459823E+02  2.10539056E+01  2.70170554E+00  1.16052946E+01
  48   48   48     Ti   22  --   2.35729651E+02  2.12730468E+01  2.70667113E+00  1.16162092E+01
  49   49   49     Ti   22  --   2.40757497E+02  2.21260735E+01  2.74088940E+00  1.16048211E+01
  50   50   50     Ti   22  --   2.47152884E+02  2.12154043E+01  2.75349398E+00  1.15860627E+01
  51   51   51     Br   35  --   2.54649752E+02  3.39256150E+01 -5.97317118E-01  7.08185203E+00
  52   52   52     Br   35  --   2.35313148E+02  3.54428676E+01 -7.68613440E-01  7.07863386E+00
  53   53   53     Br   35  --   2.31990271E+02  3.37975164E+01 -6.06280985E-01  7.05138559E+00
  54   54   54     Br   35  --   2.38656873E+02  3.54383507E+01 -5.73419043E-01  7.08589997E+00
  55   55   55     Br   35  --   2.59215924E+02  3.54747559E+01 -6.70604939E-01  7.08101231E+00
  56   56   56     Br   35  --   2.43556662E+02  3.43298450E+01 -8.23153081E-01  7.13377254E+00
  57   57   57     Br   35  --   2.47143108E+02  3.40634705E+01 -6.29734803E-01  7.04927755E+00
  58   58   58     Br   35  --   2.40683451E+02  3.37948716E+01 -5.39981025E-01  7.07539479E+00
------------------------------------------------------------------------------------------------
  Sum                            1.18330720E+04  1.12001943E+03 -5.10441689E-10  4.12000000E+02
```

critic2 took 55.7 s, reading the grids included, with 16 threads (AMD EPYC).

| Element | Valence | Mean N | Hirshfeld charge (e) | Bader charge (e) |
| --- | --- | --- | --- | --- |
| Na | 7 | 6.819 | +0.181 | +0.885 |
| Ti | 12 | 11.602 | +0.398 | +1.961 |
| Al | 3 | 2.703 | +0.297 | +2.384 |
| Br | 7 | 7.080 | -0.080 | -0.487 |
| Cl | 7 | 7.108 | -0.108 | -0.665 |

The nominal charges are oxidation states that were assumed with the composition, and not calculated, so they need not be this structure's. Against them the mean Bader charges are Na +0.88 for +1 (88%), Ti +1.96 for +4 (49%), Al +2.38 for +3 (79%), Br -0.49 for -1 (49%) and Cl -0.67 for -1 (67%).

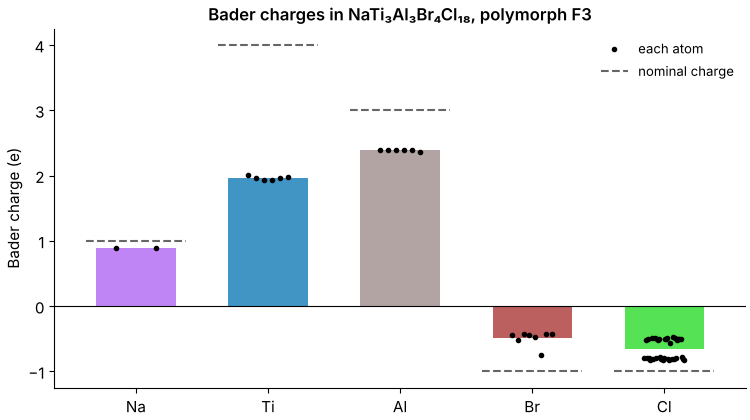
Ordering F3-652 (P1). The Bader charge of each atom (dots) and each element's mean (bars), with the assumed nominal charges (dashed).

Neighbours are pairs with no third atom in the sphere that they span, and within 1.2 times either atom's nearest distance, with each distance scaled by the two covalent radii. A contact with under a fifth of the density of the densest one between the same elements is left out, as is one whose line dips twice. Along each pair's straight line the density of all electrons was interpolated, and its least value found. That lies close to the bond critical point of an unbent bond. It is low where closed shells touch, and higher where electrons are shared. Its place divides the distance into two radii.

| Pair | Distance (Å) | In the cell | Least density (e/Å³) | First radius (Å) | Second radius (Å) |
| --- | --- | --- | --- | --- | --- |
| Ti3–Cl8 | 2.162 | 1 | 0.739 | 1.02 | 1.15 |
| Ti6–Cl26 | 2.163 | 1 | 0.739 | 1.02 | 1.15 |
| Ti4–Cl21 | 2.164 | 1 | 0.735 | 1.02 | 1.15 |
| Ti2–Cl10 | 2.166 | 1 | 0.731 | 1.02 | 1.15 |
| Ti1–Cl28 | 2.167 | 1 | 0.730 | 1.02 | 1.15 |
| Ti4–Cl19 | 2.169 | 1 | 0.724 | 1.02 | 1.15 |
| Ti6–Cl32 | 2.171 | 1 | 0.723 | 1.02 | 1.15 |
| Ti3–Cl14 | 2.172 | 1 | 0.722 | 1.02 | 1.15 |
| Ti1–Cl4 | 2.173 | 1 | 0.721 | 1.02 | 1.15 |
| Ti1–Cl33 | 2.173 | 1 | 0.719 | 1.00 | 1.17 |
| Ti2–Cl12 | 2.173 | 1 | 0.719 | 1.02 | 1.15 |
| Ti5–Cl31 | 2.173 | 1 | 0.719 | 1.02 | 1.15 |
| Ti5–Cl30 | 2.174 | 1 | 0.715 | 1.00 | 1.17 |
| Ti1–Cl2 | 2.175 | 1 | 0.715 | 1.00 | 1.17 |
| Ti5–Cl20 | 2.175 | 1 | 0.717 | 1.00 | 1.17 |
| Ti2–Cl13 | 2.181 | 1 | 0.705 | 1.00 | 1.18 |
| Ti6–Cl24 | 2.207 | 1 | 0.663 | 1.02 | 1.19 |
| Ti3–Br3 | 2.305 | 1 | 0.638 | 1.06 | 1.24 |
| Ti5–Br8 | 2.307 | 1 | 0.635 | 1.06 | 1.25 |
| Ti6–Br7 | 2.314 | 1 | 0.626 | 1.06 | 1.25 |
| Ti4–Br4 | 2.316 | 1 | 0.622 | 1.07 | 1.25 |
| Ti2–Br1 | 2.322 | 1 | 0.615 | 1.07 | 1.25 |
| Ti4–Br5 | 2.330 | 1 | 0.602 | 1.05 | 1.28 |
| Ti3–Br2 | 2.350 | 1 | 0.572 | 1.06 | 1.29 |
| Al6–Br6 | 2.240 | 1 | 0.484 | 0.81 | 1.43 |
| Al5–Cl34 | 2.070 | 1 | 0.566 | 0.79 | 1.28 |
| Al2–Cl15 | 2.074 | 1 | 0.561 | 0.79 | 1.29 |
| Al3–Cl3 | 2.082 | 1 | 0.550 | 0.79 | 1.29 |
| Al4–Cl29 | 2.086 | 1 | 0.545 | 0.79 | 1.29 |
| Al1–Cl11 | 2.088 | 1 | 0.542 | 0.79 | 1.29 |
| Al2–Cl1 | 2.108 | 1 | 0.519 | 0.80 | 1.31 |
| Al5–Cl18 | 2.108 | 1 | 0.516 | 0.80 | 1.31 |
| Al3–Cl5 | 2.117 | 1 | 0.505 | 0.80 | 1.31 |
| Al1–Cl16 | 2.124 | 1 | 0.501 | 0.81 | 1.32 |
| Al1–Cl9 | 2.126 | 1 | 0.499 | 0.81 | 1.32 |
| Al4–Cl27 | 2.127 | 1 | 0.498 | 0.81 | 1.32 |
| Al4–Cl35 | 2.128 | 1 | 0.496 | 0.81 | 1.32 |
| Al6–Cl22 | 2.130 | 1 | 0.492 | 0.81 | 1.32 |
| Al6–Cl7 | 2.133 | 1 | 0.489 | 0.81 | 1.32 |
| Al3–Cl25 | 2.139 | 1 | 0.482 | 0.81 | 1.33 |
| Al5–Cl17 | 2.228 | 1 | 0.392 | 0.82 | 1.40 |
| Al2–Cl23 | 2.231 | 1 | 0.391 | 0.83 | 1.41 |
| Al2–Cl36 | 2.239 | 1 | 0.383 | 0.83 | 1.41 |
| Al5–Cl6 | 2.240 | 1 | 0.381 | 0.83 | 1.41 |
| Al4–Cl23 | 2.289 | 1 | 0.336 | 0.85 | 1.44 |
| Al1–Cl6 | 2.298 | 1 | 0.327 | 0.85 | 1.45 |
| Al3–Cl17 | 2.300 | 1 | 0.328 | 0.85 | 1.45 |
| Al6–Cl36 | 2.303 | 1 | 0.329 | 0.85 | 1.45 |
| Na2–Cl5 | 2.647 | 1 | 0.113 | 1.09 | 1.56 |
| Na2–Cl35 | 2.710 | 1 | 0.103 | 1.11 | 1.60 |
| Na1–Cl22 | 2.721 | 1 | 0.094 | 1.12 | 1.61 |
| Na1–Cl18 | 2.771 | 1 | 0.082 | 1.14 | 1.63 |
| Na1–Cl25 | 2.784 | 1 | 0.082 | 1.14 | 1.64 |
| Na2–Cl7 | 2.788 | 1 | 0.081 | 1.14 | 1.64 |
| Na1–Cl16 | 2.814 | 1 | 0.081 | 1.15 | 1.66 |
| Na1–Cl9 | 2.816 | 1 | 0.080 | 1.15 | 1.66 |
| Na2–Cl1 | 2.826 | 1 | 0.073 | 1.16 | 1.67 |
| Na2–Cl27 | 2.931 | 1 | 0.062 | 1.17 | 1.76 |
| Na2–Cl24 | 2.993 | 1 | 0.048 | 1.23 | 1.77 |
| Na1–Br2 | 3.018 | 1 | 0.057 | 1.21 | 1.81 |
| Na1–Al1 | 3.406 | 1 | 0.049 | 1.26 | 2.15 |

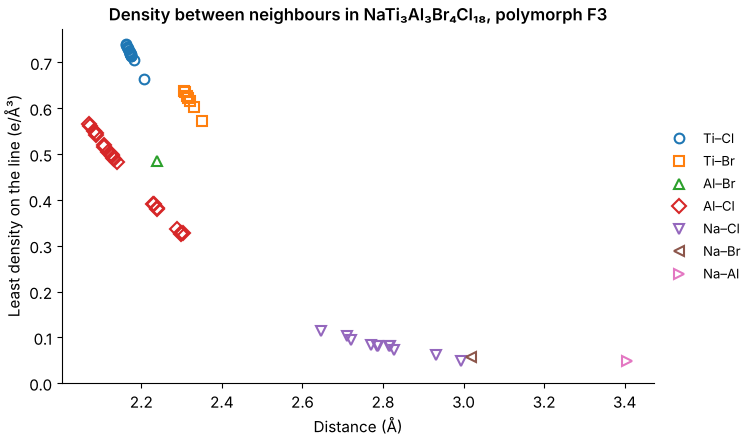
Ordering F3-652 (P1). The least electron density on the straight line between each pair of neighbours, against their distance.

This is the density in e/Å³ along the densest contact of each pair of elements, against the share of the way from the first atom to the second.

| Share | Ti–Cl, 2.16 Å | Ti–Br, 2.31 Å | Al–Br, 2.24 Å | Al–Cl, 2.07 Å | Na–Cl, 2.65 Å | Na–Br, 3.02 Å | Na–Al, 3.41 Å |
| --- | --- | --- | --- | --- | --- | --- | --- |
| 0.15 | 11.2 | 10.3 | 13.4 | 17.3 | 7.85 | 5.1 | 3.22 |
| 0.20 | 7.86 | 7.03 | 4.24 | 6.04 | 2.79 | 1.55 | 0.847 |
| 0.25 | 4.76 | 3.93 | 1.42 | 2.13 | 0.99 | 0.486 | 0.241 |
| 0.30 | 2.59 | 2.03 | 0.653 | 0.916 | 0.374 | 0.167 | 0.086 |
| 0.35 | 1.43 | 1.11 | 0.489 | 0.598 | 0.169 | 0.0742 | 0.0513 |
| 0.40 | 0.914 | 0.738 | 0.506 | 0.577 | 0.115 | 0.057 | 0.0507 |
| 0.45 | 0.747 | 0.639 | 0.583 | 0.664 | 0.128 | 0.0718 | 0.0607 |
| 0.50 | 0.771 | 0.678 | 0.698 | 0.812 | 0.185 | 0.111 | 0.0764 |
| 0.55 | 0.915 | 0.806 | 0.854 | 1.01 | 0.29 | 0.183 | 0.0964 |
| 0.60 | 1.15 | 1 | 1.06 | 1.26 | 0.465 | 0.305 | 0.12 |
| 0.65 | 1.47 | 1.28 | 1.32 | 1.57 | 0.743 | 0.509 | 0.146 |
| 0.70 | 1.82 | 1.7 | 1.77 | 1.88 | 1.15 | 0.833 | 0.173 |
| 0.75 | 2.16 | 2.81 | 3.09 | 2.22 | 1.65 | 1.32 | 0.222 |
| 0.80 | 3.16 | 7.64 | 8.82 | 3.6 | 2.14 | 2.4 | 0.469 |
| 0.85 | 10.6 | 29.8 | 33.5 | 13 | 4.16 | 8.42 | 2.17 |

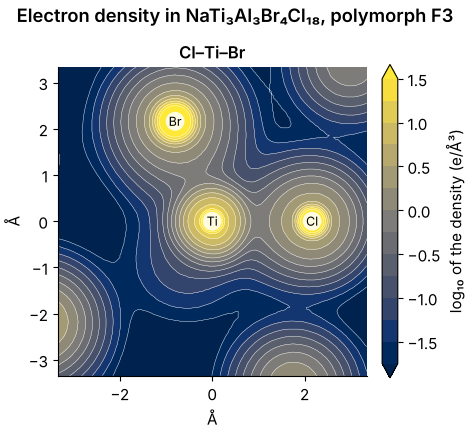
Ordering F3-652 (P1). The density of all electrons in a plane through Cl–Ti–Br, with contours a quarter of a decade apart. Atoms within 0.35 Å of a plane are labelled.

The electron localisation function, ELF, is near 1 where electrons pair, 0.5 in a uniform gas, and near 0 between closed shells. It was found from the smooth valence orbitals on a grid of 56×80×96 points, so it is only qualitative near a nucleus, and means nothing inside the cores. These are its values along the same lines.

| Share | Ti–Cl | Ti–Br | Al–Br | Al–Cl | Na–Cl | Na–Br | Na–Al |
| --- | --- | --- | --- | --- | --- | --- | --- |
| 0.25 | 0.78 | 0.76 | 0.56 | 0.43 | 0.34 | 0.31 | 0.16 |
| 0.30 | 0.65 | 0.59 | 0.73 | 0.64 | 0.18 | 0.10 | 0.02 |
| 0.35 | 0.42 | 0.36 | 0.82 | 0.76 | 0.04 | 0.01 | 0.01 |
| 0.40 | 0.26 | 0.26 | 0.85 | 0.82 | 0.02 | 0.02 | 0.03 |
| 0.45 | 0.29 | 0.36 | 0.87 | 0.85 | 0.12 | 0.13 | 0.05 |
| 0.50 | 0.48 | 0.57 | 0.87 | 0.86 | 0.48 | 0.51 | 0.07 |
| 0.55 | 0.70 | 0.74 | 0.87 | 0.86 | 0.77 | 0.75 | 0.09 |
| 0.60 | 0.81 | 0.82 | 0.86 | 0.86 | 0.86 | 0.84 | 0.12 |
| 0.65 | 0.84 | 0.84 | 0.83 | 0.84 | 0.89 | 0.88 | 0.15 |
| 0.70 | 0.82 | 0.82 | 0.80 | 0.80 | 0.90 | 0.89 | 0.17 |
| 0.75 | 0.76 | 0.77 | 0.73 | 0.71 | 0.88 | 0.89 | 0.14 |

| Pair | Mean ELF where the density is least |
| --- | --- |
| Ti–Cl | 0.34 |
| Ti–Br | 0.38 |
| Al–Br | 0.83 |
| Al–Cl | 0.80 |
| Na–Cl | 0.02 |
| Na–Br | 0.02 |
| Na–Al | 0.02 |

Only the outer shell of Al counts in this ELF, which raises it beside that element even where a bond is ionic. A high value there doesn't show covalent bonding.

Its maxima above 0.6 that lie over 0.45 Å from every nucleus mark bonding pairs, lone pairs, or the closed outer shell of an anion or a cation. One this close to a heavy atom can lie inside its core. In a void with almost no density the function is unreliable. Those over 0.5 Å beyond the nearest atom's covalent radius aren't listed. This is the highest beside each site.

| Nearest site | ELF | Fractional position | Distance (Å) | Next nearest | Its distance (Å) |
| --- | --- | --- | --- | --- | --- |
| Cl23 | 0.92 | 0.107 0.012 0.896 | 0.78 | Al2 | 2.65 |
| Cl17 | 0.92 | 0.143 0.362 0.052 | 0.78 | Al3 | 2.70 |
| Cl6 | 0.92 | 0.179 0.700 0.990 | 0.81 | Al1 | 2.65 |
| Cl36 | 0.92 | 0.107 0.812 0.083 | 0.80 | Al6 | 2.62 |
| Br6 | 0.91 | 0.321 0.950 0.240 | 0.83 | Al6 | 2.61 |
| Cl7 | 0.91 | 0.446 0.962 0.938 | 0.78 | Al6 | 2.59 |
| Cl25 | 0.91 | 0.518 0.450 0.938 | 0.79 | Al3 | 2.57 |
| Cl22 | 0.91 | 0.375 0.650 0.156 | 0.80 | Al6 | 2.55 |
| Cl5 | 0.91 | 0.375 0.162 0.167 | 0.76 | Al3 | 2.50 |
| Cl35 | 0.91 | 0.821 0.075 0.802 | 0.78 | Al4 | 2.55 |
| Cl1 | 0.91 | 0.750 0.938 0.125 | 0.79 | Al2 | 2.56 |
| Cl18 | 0.91 | 0.750 0.500 0.167 | 0.78 | Al5 | 2.56 |
| Cl16 | 0.90 | 0.964 0.575 0.833 | 0.80 | Al1 | 2.61 |
| Cl27 | 0.90 | 0.875 0.325 0.948 | 0.77 | Al4 | 2.56 |
| Cl9 | 0.90 | 0.804 0.875 0.948 | 0.79 | Al1 | 2.61 |
| Cl3 | 0.90 | 0.357 0.450 0.240 | 0.80 | Al3 | 2.57 |
| Cl11 | 0.90 | 0.179 0.825 0.729 | 0.79 | Al1 | 2.54 |
| Cl34 | 0.90 | 0.143 0.538 0.240 | 0.75 | Al5 | 2.49 |
| Br2 | 0.90 | 0.411 0.762 0.854 | 0.81 | Ti3 | 2.78 |
| Cl29 | 0.90 | 0.125 0.275 0.688 | 0.76 | Al4 | 2.53 |
| Cl15 | 0.90 | 0.054 0.112 0.177 | 0.80 | Al2 | 2.56 |
| Br7 | 0.90 | 0.750 0.488 0.750 | 0.82 | Ti6 | 2.86 |
| Br3 | 0.90 | 0.839 0.012 0.667 | 0.84 | Ti3 | 2.83 |
| Br8 | 0.90 | 0.375 0.588 0.333 | 0.80 | Ti5 | 2.84 |
| Br1 | 0.90 | 0.607 0.288 0.438 | 0.80 | Ti2 | 2.81 |
| Br5 | 0.90 | 0.036 0.162 0.354 | 0.83 | Ti4 | 2.82 |
| Br4 | 0.90 | 0.161 0.088 0.635 | 0.82 | Ti4 | 2.83 |
| Cl24 | 0.90 | 0.321 0.250 0.885 | 0.79 | Ti6 | 2.73 |
| Cl12 | 0.90 | 0.696 0.262 0.177 | 0.78 | Ti2 | 2.69 |
| Cl14 | 0.90 | 0.357 0.088 0.750 | 0.77 | Ti3 | 2.68 |
| Cl4 | 0.90 | 0.125 0.925 0.469 | 0.78 | Ti1 | 2.69 |
| Cl32 | 0.90 | 0.339 0.612 0.719 | 0.80 | Ti6 | 2.65 |
| Cl10 | 0.90 | 0.375 0.088 0.344 | 0.75 | Ti2 | 2.69 |
| Cl26 | 0.90 | 0.375 0.400 0.615 | 0.79 | Ti6 | 2.63 |
| Cl30 | 0.90 | 0.696 0.762 0.198 | 0.78 | Ti5 | 2.61 |
| Cl28 | 0.90 | 0.232 0.575 0.573 | 0.79 | Ti1 | 2.67 |
| Cl8 | 0.90 | 0.500 0.862 0.583 | 0.76 | Ti3 | 2.65 |
| Cl31 | 0.90 | 0.804 0.475 0.427 | 0.81 | Ti5 | 2.66 |
| Cl20 | 0.90 | 0.500 0.812 0.438 | 0.78 | Ti5 | 2.72 |
| Cl21 | 0.90 | 0.125 0.450 0.427 | 0.77 | Ti4 | 2.65 |
| Cl33 | 0.90 | 0.107 0.738 0.333 | 0.78 | Ti1 | 2.69 |
| Cl19 | 0.90 | 0.786 0.200 0.615 | 0.77 | Ti4 | 2.62 |
| Cl2 | 0.90 | 0.750 0.675 0.604 | 0.79 | Ti1 | 2.68 |
| Cl13 | 0.90 | 0.875 0.000 0.406 | 0.75 | Ti2 | 2.69 |
| Ti1 | 0.86 | 0.000 0.762 0.500 | 0.54 | Cl4 | 2.03 |
| Ti6 | 0.86 | 0.482 0.425 0.781 | 0.53 | Cl32 | 2.08 |
| Ti5 | 0.86 | 0.589 0.625 0.406 | 0.51 | Cl20 | 2.06 |
| Ti4 | 0.86 | 0.018 0.212 0.500 | 0.53 | Cl19 | 2.08 |
| Ti2 | 0.86 | 0.661 0.100 0.333 | 0.52 | Cl13 | 2.00 |
| Ti3 | 0.86 | 0.571 0.938 0.740 | 0.54 | Cl14 | 2.09 |

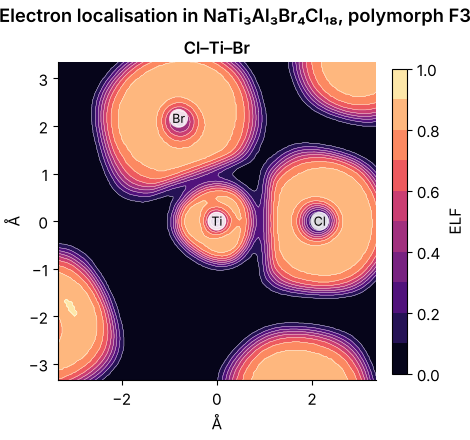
Ordering F3-652 (P1). The electron localisation function of the valence electrons in a plane through Cl–Ti–Br. Atoms within 0.35 Å of a plane are labelled, and values inside their cores mean nothing. Any specks or ragged edges where the density is low are numerical noise.

VASP averages an electron's electrostatic energy in the smooth density over a small sphere round each nucleus. Between atoms of one element, a lower energy tends to bind the core electrons more tightly. It isn't a core level, which also feels exchange and correlation, and the true shape of the atom's own shells inside its sphere. So calculated core levels can split by more or less. These are VASP's values in eV, with the atoms in order of atomic number.

```
 average (electrostatic) potential at core
       1 -52.7831       2 -52.6797       3 -82.8702       4 -83.1778       5 -82.8533
       6 -82.7827       7 -83.2428       8 -82.8721       9-152.7919      10-152.8767
      11-152.2255      12-152.8372      13-152.6130      14-153.9979      15-152.7069
      16-153.0576      17-152.7051      18-152.7824      19-152.3931      20-152.7834
      21-152.7773      22-153.0473      23-152.4064      24-152.6983      25-153.9173
      26-152.9090      27-152.7906      28-152.7562      29-152.7724      30-152.6379
      31-153.8979      32-153.2353      33-152.8293      34-153.1070      35-152.6459
      36-152.8580      37-152.3184      38-152.7604      39-152.7619      40-153.1191
      41-152.8508      42-152.3955      43-152.6282      44-153.8760      45-109.7668
      46-109.6697      47-109.9077      48-109.5781      49-109.6074      50-110.0478
      51 -69.1974      52 -69.5761      53 -69.4726      54 -69.1861      55 -69.2015
      56 -68.6529      57 -69.5486      58 -69.1701
```

| Site | Energy at the core (eV) | Below the element's mean (eV) | Madelung potential of the Bader charges (V) | Of the nominal charges (V) |
| --- | --- | --- | --- | --- |
| Na1 | -52.783 | +0.05 | -6.73 | -8.56 |
| Na2 | -52.680 | -0.05 | -6.67 | -8.25 |
| Ti1 | -109.767 | 0.00 | -15.70 | -30.30 |
| Ti2 | -109.670 | -0.09 | -14.90 | -29.26 |
| Ti3 | -109.908 | +0.14 | -14.41 | -28.97 |
| Ti4 | -109.578 | -0.18 | -14.84 | -29.77 |
| Ti5 | -109.607 | -0.16 | -14.93 | -29.34 |
| Ti6 | -110.048 | +0.28 | -14.63 | -29.15 |
| Al1 | -82.870 | -0.10 | -17.78 | -22.82 |
| Al2 | -83.178 | +0.21 | -17.26 | -22.05 |
| Al3 | -82.853 | -0.11 | -18.60 | -23.76 |
| Al4 | -82.783 | -0.18 | -17.82 | -22.86 |
| Al5 | -83.243 | +0.28 | -17.52 | -22.45 |
| Al6 | -82.872 | -0.09 | -18.00 | -23.28 |
| Br1 | -69.197 | -0.05 | +4.14 | +9.89 |
| Br2 | -69.576 | +0.33 | +5.55 | +11.10 |
| Br3 | -69.473 | +0.22 | +4.77 | +11.16 |
| Br4 | -69.186 | -0.06 | +3.50 | +8.81 |
| Br5 | -69.201 | -0.05 | +4.73 | +10.70 |
| Br6 | -68.653 | -0.60 | +6.84 | +8.63 |
| Br7 | -69.549 | +0.30 | +4.80 | +10.75 |
| Br8 | -69.170 | -0.08 | +3.30 | +8.70 |
| Cl1 | -152.792 | -0.09 | +9.75 | +11.76 |
| Cl2 | -152.877 | -0.01 | +5.68 | +11.95 |
| Cl3 | -152.226 | -0.66 | +8.12 | +9.74 |
| Cl4 | -152.837 | -0.05 | +4.31 | +9.62 |
| Cl5 | -152.613 | -0.27 | +8.73 | +10.26 |
| Cl6 | -153.998 | +1.12 | +12.40 | +14.76 |
| Cl7 | -152.707 | -0.18 | +9.47 | +11.35 |
| Cl8 | -153.058 | +0.18 | +4.60 | +10.71 |
| Cl9 | -152.705 | -0.18 | +10.30 | +12.23 |
| Cl10 | -152.782 | -0.10 | +4.28 | +10.03 |
| Cl11 | -152.393 | -0.49 | +8.22 | +9.75 |
| Cl12 | -152.783 | -0.10 | +5.64 | +11.81 |
| Cl13 | -152.777 | -0.11 | +5.79 | +12.33 |
| Cl14 | -153.047 | +0.16 | +4.73 | +10.78 |
| Cl15 | -152.406 | -0.48 | +8.76 | +10.51 |
| Cl16 | -152.698 | -0.18 | +9.55 | +11.20 |
| Cl17 | -153.917 | +1.03 | +11.57 | +13.81 |
| Cl18 | -152.909 | +0.03 | +9.80 | +11.65 |
| Cl19 | -152.791 | -0.09 | +5.20 | +11.26 |
| Cl20 | -152.756 | -0.13 | +4.88 | +10.98 |
| Cl21 | -152.772 | -0.11 | +3.90 | +9.39 |
| Cl22 | -152.638 | -0.24 | +9.04 | +10.56 |
| Cl23 | -153.898 | +1.02 | +12.27 | +14.74 |
| Cl24 | -153.235 | +0.35 | +6.71 | +12.53 |
| Cl25 | -152.829 | -0.05 | +9.56 | +11.37 |
| Cl26 | -153.107 | +0.22 | +4.41 | +10.15 |
| Cl27 | -152.646 | -0.24 | +10.03 | +11.75 |
| Cl28 | -152.858 | -0.02 | +4.62 | +10.28 |
| Cl29 | -152.318 | -0.56 | +8.12 | +9.72 |
| Cl30 | -152.760 | -0.12 | +5.86 | +12.14 |
| Cl31 | -152.762 | -0.12 | +5.40 | +11.82 |
| Cl32 | -153.119 | +0.24 | +5.51 | +11.67 |
| Cl33 | -152.851 | -0.03 | +5.18 | +11.23 |
| Cl34 | -152.395 | -0.49 | +8.35 | +10.13 |
| Cl35 | -152.628 | -0.25 | +9.67 | +11.56 |
| Cl36 | -153.876 | +0.99 | +11.85 | +14.21 |

The Madelung potentials are Ewald sums over point charges at the other nuclei. A higher one binds electrons more tightly, but it leaves out the atom's own charge and the shapes of its neighbours, so it need not follow small shifts. Their energy, E = ½ Σ qV, is -5.65 eV per atom with the Bader charges and -14.01 with the nominal ones.

### Means over the orderings

The weights are scaled to add to one: 0.559, 0.265 and 0.175. The spread is the weighted standard deviation.

| Element | Bader charge (e) | Spread between orderings (e) | Volume (Å³) |
| --- | --- | --- | --- |
| Na | +0.885 | 0.001 | 9.54 |
| Ti | +1.956 | 0.003 | 10.08 |
| Al | +2.388 | 0.002 | 4.81 |
| Br | -0.457 | 0.015 | 42.58 |
| Cl | -0.672 | 0.003 | 36.18 |

| Pair | Distance (Å) | Least density (e/Å³) | Orderings that have it |
| --- | --- | --- | --- |
| Ti–Cl | 2.173 | 0.720 | F3-315 (P1), F3-168 (P1) and F3-652 (P1) |
| Ti–Br | 2.322 | 0.614 | F3-315 (P1), F3-168 (P1) and F3-652 (P1) |
| Al–Cl | 2.161 | 0.465 | F3-315 (P1), F3-168 (P1) and F3-652 (P1) |
| Na–Cl | 2.790 | 0.083 | F3-315 (P1), F3-168 (P1) and F3-652 (P1) |
| Na–Al | 3.405 | 0.050 | F3-315 (P1), F3-168 (P1) and F3-652 (P1) |
| Na–Br | 3.080 | 0.051 | F3-315 (P1) and F3-652 (P1) |
| Al–Br | 2.240 | 0.484 | F3-652 (P1) |

## Inelastic neutron scattering of polymorph F3

The phonons here are calculated in the learned interatomic potential that was used for the structure search.

A neutron that creates a phonon loses that phonon's energy, so the scattering at each momentum transfer Q maps the spectrum. For one mode of angular frequency ω and eigenvector e, the strength is |Σ b·exp(−Q·U·Q/2)·(Q·e)/√m|²·(n + 1)·ħ/(2ω). Σ runs over the primitive cell's N atoms, b is the natural element's coherent scattering length in pymatgen's table, U the atom's mean square displacement, m its mass and n the mode's occupation. The dynamical matrix is taken at Q with the atoms' positions in its phases, so e already holds the phase factor through which the atoms interfere. S(Q, E) is the sum of the strengths in an energy bin, averaged over the directions of Q, and divided by N and by the bin's width. Modes under 0.1 THz are left out.

Polymorph F3 is an ensemble of orderings. This covers ordering F3-315 (P1, 58 atoms), ordering F3-168 (P1, 58 atoms), ordering F3-652 (P1, 58 atoms) and ordering F3-751 (P1, 58 atoms), which stand for 44%, 21%, 14% and 13% of its weight at 300 K, each for itself and for any uncalculated orderings that are assigned to it.

### Ordering F3-315

The phonons are the learned potential's, from a supercell of 1392 atoms. In each of 40 shells of Q, 0.25 1/Å thick, 100 vectors were drawn at random. The table gives S(Q, E) in thousandths of fm² per meV and atom, averaged over ranges of Q in 1/Å. Empty rows are skipped. Below the optical modes the scattering comes from few of the vectors, and is the least sure. Warming fills the low modes, but its thermal factor also weakens every one-phonon line, so the warm spectrum can lie under the cold one at high energies.

| Energy (meV) | 20 K, Q 0 to 2 | 20 K, Q 2 to 4 | 20 K, Q 4 to 6 | 20 K, Q 6 to 8 | 20 K, Q 8 to 10 | 300 K, Q 2 to 10 |
| --- | --- | --- | --- | --- | --- | --- |
| 0.0 to 2.0 | 60.9 | 567.1 | 1159.5 | 1464.0 | 1819.2 | 1056.8 |
| 2.0 to 3.9 | 56.7 | 532.3 | 1123.9 | 1711.6 | 2058.1 | 906.8 |
| 3.9 to 5.9 | 43.9 | 344.3 | 803.3 | 1258.4 | 1541.4 | 527.0 |
| 5.9 to 7.8 | 29.8 | 208.3 | 489.3 | 776.1 | 963.3 | 257.0 |
| 7.8 to 9.8 | 18.0 | 123.0 | 295.5 | 463.1 | 575.4 | 131.1 |
| 9.8 to 11.8 | 9.7 | 66.1 | 157.6 | 246.3 | 321.9 | 69.3 |
| 11.8 to 13.7 | 18.4 | 115.1 | 261.1 | 394.5 | 497.3 | 77.6 |
| 13.7 to 15.7 | 16.9 | 92.1 | 220.6 | 339.5 | 426.5 | 63.4 |
| 15.7 to 17.7 | 15.9 | 84.8 | 205.2 | 319.7 | 390.7 | 52.5 |
| 17.7 to 19.6 | 3.1 | 20.8 | 48.6 | 83.6 | 111.7 | 15.8 |
| 19.6 to 21.6 | 4.0 | 29.1 | 65.0 | 108.3 | 136.0 | 18.5 |
| 21.6 to 23.5 | 3.4 | 24.4 | 53.1 | 95.3 | 121.0 | 16.4 |
| 23.5 to 25.5 | 1.8 | 13.0 | 29.3 | 50.6 | 64.6 | 8.6 |
| 25.5 to 27.5 | 0.5 | 4.1 | 9.5 | 16.5 | 22.0 | 3.3 |
| 27.5 to 29.4 | 0.5 | 2.2 | 5.5 | 9.7 | 12.2 | 1.5 |
| 35.3 to 37.3 | 0.7 | 3.3 | 8.6 | 13.7 | 19.0 | 1.8 |
| 37.3 to 39.2 | 1.2 | 5.4 | 14.2 | 23.9 | 30.4 | 3.5 |
| 39.2 to 41.2 | 2.6 | 12.6 | 30.8 | 49.1 | 66.3 | 5.9 |
| 41.2 to 43.2 | 0.6 | 3.0 | 7.4 | 12.7 | 17.1 | 2.1 |
| 43.2 to 45.1 | 0.6 | 3.0 | 7.4 | 11.6 | 15.8 | 1.8 |
| 45.1 to 47.1 | 0.8 | 3.7 | 10.6 | 16.2 | 21.2 | 2.3 |
| 47.1 to 49.0 | 0.1 | 1.1 | 2.3 | 3.8 | 6.2 | 0.6 |
| 49.0 to 51.0 | 0.8 | 3.5 | 9.1 | 15.3 | 19.6 | 1.9 |
| 51.0 to 53.0 | 0.3 | 1.3 | 3.4 | 5.7 | 7.4 | 0.8 |
| 53.0 to 54.9 | 0.3 | 1.2 | 3.5 | 5.8 | 7.6 | 0.8 |
| 54.9 to 56.9 | 0.7 | 5.2 | 10.7 | 17.5 | 22.6 | 1.5 |
| 56.9 to 58.9 | 0.3 | 2.7 | 5.9 | 10.6 | 13.5 | 1.1 |
| 58.9 to 60.8 | 0.1 | 1.3 | 2.8 | 4.7 | 5.9 | 0.4 |
| 60.8 to 62.8 | 1.1 | 9.8 | 21.8 | 37.3 | 47.5 | 3.6 |
| 62.8 to 64.7 | 0.3 | 2.8 | 5.5 | 9.7 | 12.2 | 0.9 |
| 64.7 to 66.7 | 0.6 | 2.7 | 8.3 | 11.5 | 15.1 | 1.4 |
| 66.7 to 68.7 | 0.2 | 0.7 | 2.2 | 3.0 | 4.3 | 0.4 |
| 70.6 to 72.6 | 0.5 | 2.0 | 6.1 | 8.0 | 11.7 | 1.0 |
| 72.6 to 74.5 | 0.3 | 1.3 | 3.9 | 5.8 | 8.0 | 0.7 |
| 74.5 to 76.5 | 0.3 | 1.1 | 3.4 | 4.6 | 6.6 | 0.6 |

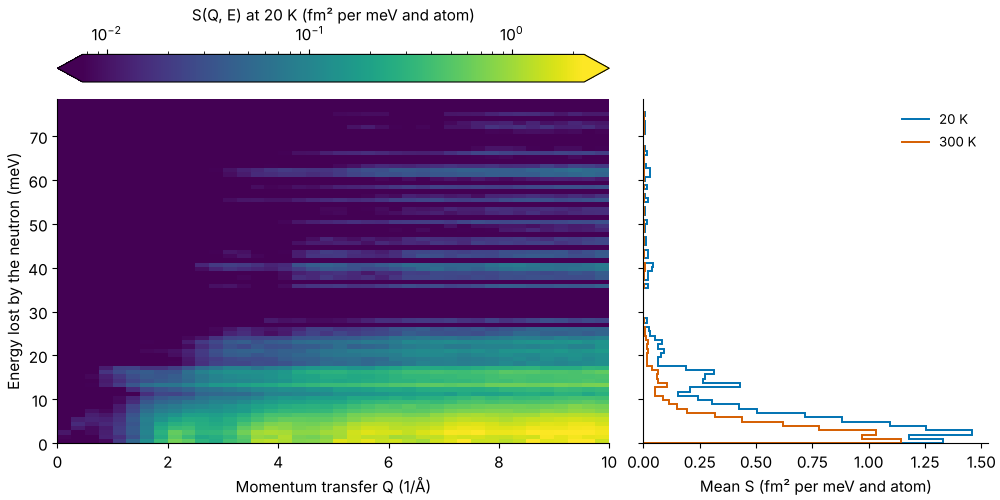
The coherent one-phonon scattering by a powder of ordering F3-315 at 20 K (left, on a logarithmic scale), and its mean over Q from 2 to 10 1/Å at two temperatures (right). The speckle comes from sampling 100 vectors in each shell of Q.

These are the peaks of the mean spectrum at 20 K. A peak is a bin, 0.98 meV wide, that stands over three combined standard errors above the dip between it and any higher one. The search starts after the first bin that lies wholly above 0.1 THz, and at most the ten highest are listed.

| Energy (meV) | THz | S (fm² per meV and atom) | Standard error of S over ten batches of directions |
| --- | --- | --- | --- |
| 2.5 | 0.59 | 1.4580 | ±0.0132 |
| 13.2 | 3.20 | 0.4275 | ±0.0025 |
| 16.2 | 3.91 | 0.3127 | ±0.0023 |
| 21.1 | 5.10 | 0.0899 | ±0.0012 |
| 23.1 | 5.57 | 0.0835 | ±0.0007 |
| 35.8 | 8.66 | 0.0223 | ±0.0003 |
| 40.7 | 9.84 | 0.0425 | ±0.0004 |
| 42.7 | 10.32 | 0.0201 | ±0.0005 |
| 55.4 | 13.40 | 0.0189 | ±0.0003 |
| 62.3 | 15.06 | 0.0307 | ±0.0004 |

### Ordering F3-168

The phonons are the learned potential's, from a supercell of 1392 atoms. In each of 40 shells of Q, 0.25 1/Å thick, 100 vectors were drawn at random. The table gives S(Q, E) in thousandths of fm² per meV and atom, averaged over ranges of Q in 1/Å. Empty rows are skipped. Below the optical modes the scattering comes from few of the vectors, and is the least sure. Warming fills the low modes, but its thermal factor also weakens every one-phonon line, so the warm spectrum can lie under the cold one at high energies.

| Energy (meV) | 20 K, Q 0 to 2 | 20 K, Q 2 to 4 | 20 K, Q 4 to 6 | 20 K, Q 6 to 8 | 20 K, Q 8 to 10 | 300 K, Q 2 to 10 |
| --- | --- | --- | --- | --- | --- | --- |
| 0.0 to 2.0 | 35.4 | 386.8 | 820.0 | 1175.4 | 1583.8 | 999.4 |
| 2.0 to 3.9 | 54.4 | 507.7 | 1127.3 | 1770.3 | 2173.5 | 1008.9 |
| 3.9 to 5.9 | 45.8 | 359.4 | 834.1 | 1326.3 | 1651.4 | 598.1 |
| 5.9 to 7.8 | 30.3 | 218.9 | 525.5 | 849.7 | 1077.5 | 306.1 |
| 7.8 to 9.8 | 17.5 | 119.7 | 289.3 | 460.7 | 591.5 | 145.7 |
| 9.8 to 11.8 | 10.3 | 73.4 | 171.7 | 272.3 | 350.2 | 76.1 |
| 11.8 to 13.7 | 16.7 | 103.0 | 243.6 | 379.2 | 487.7 | 79.4 |
| 13.7 to 15.7 | 17.6 | 96.9 | 240.2 | 370.5 | 478.5 | 74.2 |
| 15.7 to 17.7 | 16.6 | 89.3 | 221.0 | 355.3 | 443.2 | 65.1 |
| 17.7 to 19.6 | 3.1 | 21.8 | 50.9 | 87.2 | 117.7 | 17.4 |
| 19.6 to 21.6 | 4.0 | 29.6 | 66.9 | 112.6 | 143.3 | 20.6 |
| 21.6 to 23.5 | 3.7 | 26.6 | 58.7 | 103.1 | 133.4 | 19.3 |
| 23.5 to 25.5 | 1.5 | 10.8 | 23.9 | 42.3 | 55.2 | 7.8 |
| 25.5 to 27.5 | 0.5 | 4.3 | 9.8 | 17.2 | 22.9 | 3.6 |
| 27.5 to 29.4 | 0.5 | 2.2 | 5.4 | 9.8 | 12.2 | 1.6 |
| 35.3 to 37.3 | 0.7 | 3.3 | 8.8 | 14.4 | 19.4 | 1.7 |
| 37.3 to 39.2 | 1.1 | 5.3 | 14.1 | 24.8 | 31.8 | 3.9 |
| 39.2 to 41.2 | 2.3 | 11.1 | 28.1 | 45.8 | 62.6 | 6.4 |
| 41.2 to 43.2 | 1.0 | 5.0 | 11.5 | 19.4 | 26.9 | 2.8 |
| 43.2 to 45.1 | 0.6 | 3.0 | 7.5 | 11.8 | 15.8 | 1.9 |
| 45.1 to 47.1 | 0.8 | 3.7 | 10.9 | 16.7 | 22.6 | 2.6 |
| 47.1 to 49.1 | 0.1 | 0.5 | 1.2 | 2.1 | 3.1 | 0.3 |
| 49.1 to 51.0 | 0.8 | 3.9 | 10.1 | 16.5 | 22.3 | 2.2 |
| 51.0 to 53.0 | 0.3 | 1.3 | 3.3 | 5.5 | 7.8 | 0.8 |
| 53.0 to 54.9 | 0.4 | 2.5 | 6.2 | 10.7 | 14.3 | 1.5 |
| 54.9 to 56.9 | 0.5 | 3.8 | 8.2 | 14.0 | 19.1 | 1.4 |
| 56.9 to 58.9 | 0.3 | 2.7 | 5.6 | 9.7 | 12.4 | 1.1 |
| 58.9 to 60.8 | 0.3 | 3.9 | 8.0 | 14.4 | 18.7 | 1.5 |
| 60.8 to 62.8 | 0.9 | 7.5 | 17.7 | 29.7 | 38.9 | 3.3 |
| 62.8 to 64.8 | 0.3 | 3.0 | 5.9 | 11.1 | 13.9 | 1.1 |
| 64.8 to 66.7 | 0.6 | 2.8 | 8.5 | 12.1 | 15.8 | 1.6 |
| 66.7 to 68.7 | 0.1 | 0.6 | 2.1 | 2.8 | 4.1 | 0.4 |
| 70.6 to 72.6 | 0.5 | 2.3 | 7.0 | 9.4 | 13.9 | 1.3 |
| 72.6 to 74.6 | 0.2 | 1.1 | 3.1 | 4.6 | 6.5 | 0.7 |
| 74.6 to 76.5 | 0.3 | 1.1 | 3.4 | 4.7 | 6.9 | 0.6 |

These are the peaks of the mean spectrum at 20 K. A peak is a bin, 0.98 meV wide, that stands over three combined standard errors above the dip between it and any higher one. The search starts after the first bin that lies wholly above 0.1 THz, and at most the ten highest are listed. The spectrum is highest at 1.5 meV, with S = 1.4791 ±0.0177, but that bin doesn't pass this test, so the table omits it.

| Energy (meV) | THz | S (fm² per meV and atom) | Standard error of S over ten batches of directions |
| --- | --- | --- | --- |
| 11.3 | 2.73 | 0.2357 | ±0.0018 |
| 13.2 | 3.20 | 0.3972 | ±0.0024 |
| 16.2 | 3.91 | 0.3651 | ±0.0033 |
| 21.1 | 5.10 | 0.0966 | ±0.0012 |
| 23.1 | 5.58 | 0.0920 | ±0.0009 |
| 36.8 | 8.90 | 0.0230 | ±0.0003 |
| 39.7 | 9.61 | 0.0418 | ±0.0005 |
| 42.7 | 10.32 | 0.0201 | ±0.0005 |
| 55.4 | 13.40 | 0.0215 | ±0.0003 |
| 62.3 | 15.06 | 0.0319 | ±0.0003 |

### Ordering F3-652

The phonons are the learned potential's, from a supercell of 1392 atoms. In each of 40 shells of Q, 0.25 1/Å thick, 100 vectors were drawn at random. The table gives S(Q, E) in thousandths of fm² per meV and atom, averaged over ranges of Q in 1/Å. Empty rows are skipped. Below the optical modes the scattering comes from few of the vectors, and is the least sure. Warming fills the low modes, but its thermal factor also weakens every one-phonon line, so the warm spectrum can lie under the cold one at high energies.

| Energy (meV) | 20 K, Q 0 to 2 | 20 K, Q 2 to 4 | 20 K, Q 4 to 6 | 20 K, Q 6 to 8 | 20 K, Q 8 to 10 | 300 K, Q 2 to 10 |
| --- | --- | --- | --- | --- | --- | --- |
| 0.0 to 2.0 | 50.0 | 482.3 | 1028.7 | 1474.4 | 1780.3 | 1034.5 |
| 2.0 to 3.9 | 64.8 | 559.7 | 1244.2 | 1876.7 | 2233.2 | 930.0 |
| 3.9 to 5.9 | 44.2 | 347.6 | 789.2 | 1239.7 | 1521.9 | 494.1 |
| 5.9 to 7.8 | 27.7 | 197.3 | 467.4 | 731.2 | 917.3 | 241.8 |
| 7.8 to 9.8 | 18.4 | 121.4 | 294.3 | 461.3 | 580.7 | 130.3 |
| 9.8 to 11.8 | 10.4 | 73.1 | 171.4 | 260.5 | 339.7 | 67.5 |
| 11.8 to 13.7 | 14.8 | 93.6 | 220.4 | 341.9 | 430.3 | 64.3 |
| 13.7 to 15.7 | 18.5 | 102.7 | 246.8 | 382.9 | 474.7 | 65.8 |
| 15.7 to 17.6 | 17.0 | 90.1 | 218.6 | 344.8 | 427.6 | 56.2 |
| 17.6 to 19.6 | 3.0 | 21.3 | 48.8 | 82.7 | 110.9 | 15.4 |
| 19.6 to 21.6 | 4.4 | 31.4 | 71.1 | 115.7 | 150.8 | 18.8 |
| 21.6 to 23.5 | 2.6 | 19.8 | 42.1 | 75.5 | 93.8 | 12.8 |
| 23.5 to 25.5 | 1.8 | 12.4 | 27.6 | 47.4 | 59.5 | 7.8 |
| 25.5 to 27.4 | 0.5 | 4.0 | 9.7 | 16.8 | 21.9 | 3.0 |
| 27.4 to 29.4 | 0.5 | 2.2 | 5.3 | 9.6 | 12.4 | 1.4 |
| 35.3 to 37.3 | 1.3 | 6.2 | 16.1 | 26.5 | 36.0 | 3.9 |
| 37.3 to 39.2 | 0.6 | 2.7 | 7.2 | 12.1 | 14.5 | 1.6 |
| 39.2 to 41.2 | 1.9 | 9.3 | 22.9 | 37.0 | 51.0 | 4.6 |
| 41.2 to 43.1 | 1.0 | 4.7 | 11.4 | 18.5 | 24.4 | 2.2 |
| 43.1 to 45.1 | 1.0 | 4.8 | 12.3 | 19.4 | 26.3 | 3.1 |
| 45.1 to 47.1 | 0.4 | 1.9 | 5.3 | 7.9 | 10.0 | 1.1 |
| 47.1 to 49.0 | 0.7 | 3.8 | 9.1 | 14.7 | 19.3 | 1.4 |
| 49.0 to 51.0 | 0.7 | 3.1 | 8.0 | 13.1 | 16.9 | 1.5 |
| 51.0 to 52.9 | 0.3 | 1.1 | 3.5 | 5.6 | 7.1 | 0.7 |
| 52.9 to 54.9 | 0.4 | 2.4 | 6.2 | 10.0 | 13.6 | 1.2 |
| 54.9 to 56.9 | 0.3 | 2.6 | 5.5 | 9.3 | 11.7 | 0.8 |
| 56.9 to 58.8 | 0.3 | 2.6 | 5.3 | 9.2 | 12.5 | 1.0 |
| 58.8 to 60.8 | 0.2 | 2.7 | 5.3 | 9.2 | 13.0 | 0.9 |
| 60.8 to 62.7 | 1.0 | 9.3 | 20.5 | 34.2 | 44.2 | 3.4 |
| 62.7 to 64.7 | 0.5 | 4.6 | 9.6 | 17.6 | 22.1 | 1.6 |
| 64.7 to 66.7 | 0.6 | 2.6 | 8.0 | 10.9 | 14.4 | 1.3 |
| 66.7 to 68.6 | 0.2 | 0.8 | 2.4 | 3.2 | 4.6 | 0.4 |
| 70.6 to 72.5 | 0.4 | 1.5 | 4.5 | 5.9 | 8.3 | 0.7 |
| 72.5 to 74.5 | 0.2 | 0.9 | 2.6 | 3.8 | 5.0 | 0.4 |
| 74.5 to 76.5 | 0.3 | 1.3 | 3.9 | 5.3 | 7.7 | 0.7 |

These are the peaks of the mean spectrum at 20 K. A peak is a bin, 0.98 meV wide, that stands over three combined standard errors above the dip between it and any higher one. The search starts after the first bin that lies wholly above 0.1 THz, and at most the ten highest are listed. The spectrum is highest at 1.5 meV, with S = 1.7926 ±0.0220, but that bin doesn't pass this test, so the table omits it.

| Energy (meV) | THz | S (fm² per meV and atom) | Standard error of S over ten batches of directions |
| --- | --- | --- | --- |
| 11.3 | 2.73 | 0.2181 | ±0.0021 |
| 13.2 | 3.20 | 0.3433 | ±0.0018 |
| 16.2 | 3.91 | 0.3397 | ±0.0024 |
| 21.1 | 5.10 | 0.1214 | ±0.0008 |
| 36.8 | 8.89 | 0.0270 | ±0.0005 |
| 39.7 | 9.60 | 0.0355 | ±0.0005 |
| 42.6 | 10.31 | 0.0190 | ±0.0003 |
| 48.5 | 11.73 | 0.0234 | ±0.0002 |
| 58.3 | 14.10 | 0.0148 | ±0.0002 |
| 61.3 | 14.82 | 0.0296 | ±0.0004 |

### Ordering F3-751

The phonons are the learned potential's, from a supercell of 1334 atoms. In each of 40 shells of Q, 0.25 1/Å thick, 100 vectors were drawn at random. The table gives S(Q, E) in thousandths of fm² per meV and atom, averaged over ranges of Q in 1/Å. Empty rows are skipped. Below the optical modes the scattering comes from few of the vectors, and is the least sure. Warming fills the low modes, but its thermal factor also weakens every one-phonon line, so the warm spectrum can lie under the cold one at high energies.

| Energy (meV) | 20 K, Q 0 to 2 | 20 K, Q 2 to 4 | 20 K, Q 4 to 6 | 20 K, Q 6 to 8 | 20 K, Q 8 to 10 | 300 K, Q 2 to 10 |
| --- | --- | --- | --- | --- | --- | --- |
| 0.0 to 2.0 | 55.4 | 557.3 | 1217.6 | 1626.2 | 2013.0 | 1185.5 |
| 2.0 to 3.9 | 49.8 | 467.7 | 1026.3 | 1572.6 | 1860.8 | 841.1 |
| 3.9 to 5.9 | 44.6 | 341.8 | 789.5 | 1237.1 | 1512.0 | 515.2 |
| 5.9 to 7.8 | 31.4 | 223.3 | 539.4 | 854.5 | 1068.2 | 287.2 |
| 7.8 to 9.8 | 20.8 | 138.9 | 337.6 | 524.5 | 674.7 | 154.7 |
| 9.8 to 11.8 | 8.5 | 59.4 | 140.5 | 223.7 | 290.6 | 61.3 |
| 11.8 to 13.7 | 16.0 | 100.6 | 233.2 | 353.0 | 439.6 | 64.9 |
| 13.7 to 15.7 | 17.2 | 98.0 | 233.4 | 359.1 | 454.3 | 66.6 |
| 15.7 to 17.6 | 18.2 | 96.5 | 232.9 | 374.7 | 461.3 | 60.3 |
| 17.6 to 19.6 | 2.4 | 17.0 | 39.3 | 64.1 | 87.9 | 13.7 |
| 19.6 to 21.6 | 4.2 | 31.5 | 70.7 | 123.4 | 153.7 | 22.0 |
| 21.6 to 23.5 | 3.4 | 24.5 | 54.9 | 94.5 | 122.9 | 17.2 |
| 23.5 to 25.5 | 1.2 | 8.4 | 18.9 | 33.1 | 41.6 | 5.8 |
| 25.5 to 27.4 | 1.1 | 6.5 | 15.3 | 26.3 | 36.5 | 5.2 |
| 35.3 to 37.2 | 1.2 | 6.0 | 15.7 | 27.1 | 34.8 | 3.7 |
| 37.2 to 39.2 | 0.6 | 3.0 | 6.9 | 10.9 | 15.4 | 1.6 |
| 39.2 to 41.1 | 2.2 | 10.9 | 26.6 | 43.8 | 57.2 | 5.9 |
| 41.1 to 43.1 | 0.5 | 2.4 | 5.9 | 9.5 | 12.1 | 1.3 |
| 43.1 to 45.1 | 1.1 | 5.2 | 13.0 | 21.4 | 29.5 | 3.8 |
| 45.1 to 47.0 | 0.4 | 1.7 | 5.4 | 8.5 | 11.6 | 1.3 |
| 47.0 to 49.0 | 0.9 | 4.6 | 11.8 | 18.9 | 25.7 | 2.2 |
| 49.0 to 50.9 | 0.4 | 2.3 | 5.9 | 9.3 | 12.4 | 1.3 |
| 50.9 to 52.9 | 0.3 | 1.3 | 3.4 | 5.7 | 7.2 | 0.8 |
| 52.9 to 54.9 | 0.3 | 1.2 | 3.6 | 5.8 | 7.4 | 0.9 |
| 54.9 to 56.8 | 0.5 | 4.0 | 7.9 | 13.6 | 18.1 | 1.1 |
| 56.8 to 58.8 | 0.3 | 2.7 | 5.5 | 9.6 | 12.1 | 1.0 |
| 58.8 to 60.7 | 0.3 | 2.9 | 6.0 | 10.4 | 13.6 | 1.0 |
| 60.7 to 62.7 | 0.9 | 8.2 | 19.0 | 32.0 | 41.9 | 3.2 |
| 62.7 to 64.7 | 0.6 | 5.2 | 11.5 | 19.7 | 24.8 | 1.9 |
| 64.7 to 66.6 | 0.6 | 2.5 | 7.8 | 11.0 | 14.6 | 1.4 |
| 66.6 to 68.6 | 0.0 | 0.1 | 0.2 | 0.2 | 0.3 | 0.0 |
| 70.5 to 72.5 | 0.5 | 2.3 | 7.0 | 9.7 | 13.9 | 1.3 |
| 72.5 to 74.5 | 0.2 | 1.1 | 3.1 | 4.4 | 6.5 | 0.6 |
| 74.5 to 76.4 | 0.3 | 1.1 | 3.4 | 4.7 | 6.4 | 0.6 |

These are the peaks of the mean spectrum at 20 K. A peak is a bin, 0.98 meV wide, that stands over three combined standard errors above the dip between it and any higher one. The search starts after the first bin that lies wholly above 0.1 THz, and at most the ten highest are listed. The spectrum is highest at 1.5 meV, with S = 1.8738 ±0.0252, but that bin doesn't pass this test, so the table omits it.

| Energy (meV) | THz | S (fm² per meV and atom) | Standard error of S over ten batches of directions |
| --- | --- | --- | --- |
| 16.2 | 3.91 | 0.3379 | ±0.0018 |
| 20.1 | 4.86 | 0.1208 | ±0.0012 |
| 23.0 | 5.57 | 0.0874 | ±0.0013 |
| 26.0 | 6.28 | 0.0274 | ±0.0005 |
| 35.8 | 8.65 | 0.0310 | ±0.0004 |
| 39.7 | 9.59 | 0.0460 | ±0.0005 |
| 43.6 | 10.54 | 0.0242 | ±0.0005 |
| 47.5 | 11.49 | 0.0172 | ±0.0002 |
| 61.2 | 14.80 | 0.0271 | ±0.0003 |
| 72.0 | 17.41 | 0.0141 | ±0.0002 |

### Limits

As a test, six supercells were drawn from the harmonic phonons' own distribution of displacements, with zero-point motion. This is the rms force that the harmonic constants miss in them, as a share of the whole, at the first of 100, 300 and 600 K where it passes 40%. The test's supercell is smaller than the phonons', and has harmonic constants of its own. A large share need not shift an element's mean frequency much.

| T (K) | All atoms of ordering F3-315 | Na | Al | Ti | Cl | Br |
| --- | --- | --- | --- | --- | --- | --- |
| 300 | 49% | 53% | 32% | 36% | 55% | 67% |

| T (K) | All atoms of ordering F3-168 | Na | Al | Ti | Cl | Br |
| --- | --- | --- | --- | --- | --- | --- |
| 300 | 52% | 54% | 32% | 38% | 59% | 71% |

| T (K) | All atoms of ordering F3-652 | Na | Al | Ti | Cl | Br |
| --- | --- | --- | --- | --- | --- | --- |
| 300 | 51% | 55% | 33% | 40% | 58% | 62% |

| T (K) | All atoms of ordering F3-751 | Na | Al | Ti | Cl | Br |
| --- | --- | --- | --- | --- | --- | --- |
| 300 | 54% | 55% | 35% | 42% | 60% | 67% |

The bars cover the sampling alone. Incoherent scattering, absorption, scattering by several phonons and the modes' widths are left out, as is which Q and E an instrument can reach. With the force constants interpolated between the supercell's own wave vectors, ordering F3-315 has imaginary modes down to 0.11i THz, which are left out of any sum that meets them. At q = (1/6, 0, 0) in the conventional cell's reciprocal axes, interpolation gives 0.11i THz, and a supercell that holds that wave vector gives 0.16 THz. So that mode is an artefact of the interpolation. With the force constants interpolated between the supercell's own wave vectors, ordering F3-168 has imaginary modes down to 0.13i THz, which are left out of any sum that meets them. At q = (1/8, −1/8, 0) in the conventional cell's reciprocal axes, interpolation gives 0.13i THz, and a supercell that holds that wave vector gives 0.15 THz. So that mode is an artefact of the interpolation. With the force constants interpolated between the supercell's own wave vectors, ordering F3-652 has imaginary modes down to 0.09i THz, which are left out of any sum that meets them. At q = (1/4, 1/8, 0) in the conventional cell's reciprocal axes, interpolation gives 0.09i THz, and a supercell that holds that wave vector gives 0.21 THz. So that mode is an artefact of the interpolation. For these phonons DFT's structure of ordering F3-751 was relaxed afresh in the learned potential, which changed it by 0.1% in volume and up to 0.73 Å in an atom's place. The phonons are those of the result, which can differ from the search's structure too. With the force constants interpolated between the supercell's own wave vectors, ordering F3-751 has imaginary modes down to 0.34i THz, which are left out of any sum that meets them. At q = (0, 0, 1/2) in the conventional cell's reciprocal axes, interpolation gives 0.34i THz, and a supercell that holds that wave vector gives 0.13i THz. So the potential has a weak instability there, and values that hang on the lowest modes are unsure. In ordering F3-315 49% of the rms force at 300 K isn't harmonic, so its values at that temperature and above are rough. In ordering F3-168 52% of the rms force at 300 K isn't harmonic, so its values at that temperature and above are rough. In ordering F3-652 51% of the rms force at 300 K isn't harmonic, so its values at that temperature and above are rough. In ordering F3-751 54% of the rms force at 300 K isn't harmonic, so its values at that temperature and above are rough. No separate long-range electric term is added to the phonons, so the splitting of longitudinal from transverse optical modes is missing at Γ and rough near it.

## Local structure and the atoms' vibrations of polymorph F3

The phonons here are calculated in the learned interatomic potential that was used for the structure search.

Total scattering and X-ray absorption fine structure see distances between atoms, blurred by vibration. Neighbours tend to move together, so the blur is less than their separate motions would give. For two atoms joined by the unit vector d, the mean square relative displacement is σ² = d·U₁·d + d·U₂·d − 2⟨(d·u₁)(d·u₂)⟩, where U is an atom's own mean square displacement and the last term is summed over all the phonons with their phases.

Polymorph F3 is an ensemble of orderings. This covers ordering F3-315 (P1, 58 atoms), ordering F3-168 (P1, 58 atoms), ordering F3-652 (P1, 58 atoms) and ordering F3-751 (P1, 58 atoms), which stand for 44%, 21%, 14% and 13% of its weight at 300 K, each for itself and for any uncalculated orderings that are assigned to it.

### Ordering F3-315

The phonons are the learned potential's, from a supercell of 1392 atoms and a mesh of 8×6×6 wave vectors. Distances are those of its static structure, with no thermal expansion.

#### Near contacts

Each row is a set of contacts that symmetry makes equal, in the first shell of its two elements. Two elements are listed if their shortest distance is within 1.25 times the larger of their nearest-neighbour distances. A shell ends at the widest gap in their distances that begins within 1.35 times the shortest. σ² is in Å². The last column is the share of the two atoms' separate motion at 300 K that their moving together removes.

| Pair | Length (Å) | In the primitive cell | σ² at 20 K | σ² at 100 K | σ² at 200 K | σ² at 300 K | σ² at 450 K | σ² at 600 K | Correlation |
| --- | --- | --- | --- | --- | --- | --- | --- | --- | --- |
| Na–Cl | 2.664 | 1 | 0.0058 | 0.0070 | 0.0105 | 0.0146 | 0.0211 | 0.0278 | 86% |
| Na–Cl | 2.730 | 1 | 0.0068 | 0.0089 | 0.0142 | 0.0201 | 0.0294 | 0.0388 | 86% |
| Na–Cl | 2.739 | 1 | 0.0067 | 0.0088 | 0.0140 | 0.0198 | 0.0289 | 0.0381 | 83% |
| Na–Cl | 2.774 | 1 | 0.0075 | 0.0099 | 0.0161 | 0.0230 | 0.0337 | 0.0445 | 82% |
| Na–Cl | 2.781 | 1 | 0.0077 | 0.0105 | 0.0171 | 0.0245 | 0.0360 | 0.0477 | 79% |
| Na–Cl | 2.782 | 1 | 0.0075 | 0.0102 | 0.0166 | 0.0237 | 0.0348 | 0.0460 | 79% |
| Na–Cl | 2.822 | 1 | 0.0083 | 0.0118 | 0.0197 | 0.0285 | 0.0419 | 0.0555 | 76% |
| Na–Cl | 2.832 | 1 | 0.0090 | 0.0132 | 0.0225 | 0.0326 | 0.0480 | 0.0637 | 75% |
| Na–Cl | 2.839 | 1 | 0.0086 | 0.0128 | 0.0217 | 0.0313 | 0.0462 | 0.0612 | 80% |
| Na–Cl | 2.906 | 1 | 0.0100 | 0.0164 | 0.0288 | 0.0419 | 0.0621 | 0.0825 | 67% |
| Na–Br | 3.053 | 1 | 0.0087 | 0.0163 | 0.0295 | 0.0434 | 0.0645 | 0.0857 | 63% |
| Na–Br | 3.213 | 1 | 0.0122 | 0.0283 | 0.0533 | 0.0790 | 0.1179 | 0.1570 | 46% |
| Al–Cl | 2.062 | 1 | 0.0019 | 0.0020 | 0.0020 | 0.0023 | 0.0028 | 0.0034 | 99% |
| Al–Cl | 2.068 | 1 | 0.0020 | 0.0020 | 0.0021 | 0.0023 | 0.0028 | 0.0035 | 97% |
| Al–Cl | 2.075 | 1 | 0.0020 | 0.0020 | 0.0021 | 0.0024 | 0.0029 | 0.0036 | 97% |
| Al–Cl | 2.078 | 1 | 0.0020 | 0.0020 | 0.0021 | 0.0024 | 0.0029 | 0.0036 | 97% |
| Al–Cl | 2.078 | 1 | 0.0020 | 0.0020 | 0.0021 | 0.0024 | 0.0029 | 0.0036 | 98% |
| Al–Cl | 2.080 | 1 | 0.0020 | 0.0020 | 0.0021 | 0.0024 | 0.0029 | 0.0036 | 98% |
| Al–Cl | 2.100 | 1 | 0.0021 | 0.0021 | 0.0022 | 0.0025 | 0.0032 | 0.0039 | 96% |
| Al–Cl | 2.101 | 1 | 0.0021 | 0.0021 | 0.0023 | 0.0026 | 0.0032 | 0.0040 | 96% |
| Al–Cl | 2.111 | 1 | 0.0022 | 0.0022 | 0.0023 | 0.0026 | 0.0033 | 0.0041 | 96% |
| Al–Cl | 2.115 | 1 | 0.0022 | 0.0022 | 0.0023 | 0.0027 | 0.0034 | 0.0042 | 98% |
| Al–Cl | 2.118 | 1 | 0.0022 | 0.0022 | 0.0024 | 0.0027 | 0.0034 | 0.0042 | 98% |
| Al–Cl | 2.118 | 1 | 0.0022 | 0.0022 | 0.0024 | 0.0027 | 0.0034 | 0.0042 | 97% |
| Al–Cl | 2.119 | 1 | 0.0022 | 0.0022 | 0.0024 | 0.0027 | 0.0034 | 0.0043 | 97% |
| Al–Cl | 2.120 | 1 | 0.0022 | 0.0022 | 0.0024 | 0.0027 | 0.0035 | 0.0043 | 98% |
| Al–Cl | 2.124 | 1 | 0.0022 | 0.0022 | 0.0024 | 0.0027 | 0.0035 | 0.0043 | 97% |
| Al–Cl | 2.130 | 1 | 0.0023 | 0.0023 | 0.0024 | 0.0028 | 0.0036 | 0.0044 | 97% |
| Al–Cl | 2.222 | 1 | 0.0028 | 0.0028 | 0.0032 | 0.0039 | 0.0052 | 0.0066 | 96% |
| Al–Cl | 2.224 | 1 | 0.0028 | 0.0028 | 0.0032 | 0.0039 | 0.0052 | 0.0067 | 96% |
| Al–Cl | 2.229 | 1 | 0.0028 | 0.0029 | 0.0033 | 0.0040 | 0.0054 | 0.0068 | 94% |
| Al–Cl | 2.233 | 1 | 0.0029 | 0.0029 | 0.0034 | 0.0041 | 0.0055 | 0.0070 | 95% |
| Al–Cl | 2.287 | 1 | 0.0032 | 0.0034 | 0.0040 | 0.0051 | 0.0070 | 0.0090 | 94% |
| Al–Cl | 2.289 | 1 | 0.0032 | 0.0034 | 0.0041 | 0.0051 | 0.0070 | 0.0090 | 94% |
| Al–Cl | 2.293 | 1 | 0.0033 | 0.0034 | 0.0041 | 0.0052 | 0.0070 | 0.0091 | 93% |
| Al–Cl | 2.297 | 1 | 0.0033 | 0.0035 | 0.0042 | 0.0053 | 0.0073 | 0.0094 | 94% |
| Ti–Cl | 2.158 | 1 | 0.0017 | 0.0017 | 0.0019 | 0.0021 | 0.0027 | 0.0034 | 97% |
| Ti–Cl | 2.158 | 1 | 0.0017 | 0.0017 | 0.0019 | 0.0021 | 0.0027 | 0.0034 | 98% |
| Ti–Cl | 2.159 | 1 | 0.0017 | 0.0017 | 0.0019 | 0.0022 | 0.0028 | 0.0034 | 98% |
| Ti–Cl | 2.161 | 1 | 0.0017 | 0.0017 | 0.0019 | 0.0022 | 0.0028 | 0.0035 | 98% |
| Ti–Cl | 2.161 | 1 | 0.0017 | 0.0017 | 0.0019 | 0.0022 | 0.0027 | 0.0034 | 99% |
| Ti–Cl | 2.163 | 1 | 0.0017 | 0.0017 | 0.0019 | 0.0022 | 0.0028 | 0.0035 | 98% |
| Ti–Cl | 2.165 | 1 | 0.0017 | 0.0018 | 0.0019 | 0.0022 | 0.0028 | 0.0035 | 98% |
| Ti–Cl | 2.167 | 1 | 0.0017 | 0.0018 | 0.0019 | 0.0022 | 0.0028 | 0.0035 | 98% |
| Ti–Cl | 2.167 | 1 | 0.0017 | 0.0018 | 0.0019 | 0.0022 | 0.0028 | 0.0035 | 98% |
| Ti–Cl | 2.169 | 1 | 0.0018 | 0.0018 | 0.0019 | 0.0022 | 0.0029 | 0.0036 | 98% |
| Ti–Cl | 2.169 | 1 | 0.0017 | 0.0018 | 0.0019 | 0.0022 | 0.0028 | 0.0036 | 98% |
| Ti–Cl | 2.170 | 1 | 0.0018 | 0.0018 | 0.0019 | 0.0022 | 0.0029 | 0.0036 | 99% |
| Ti–Cl | 2.171 | 1 | 0.0018 | 0.0018 | 0.0019 | 0.0022 | 0.0029 | 0.0036 | 98% |
| Ti–Cl | 2.173 | 1 | 0.0018 | 0.0018 | 0.0019 | 0.0023 | 0.0029 | 0.0036 | 98% |
| Ti–Cl | 2.175 | 1 | 0.0018 | 0.0018 | 0.0019 | 0.0023 | 0.0029 | 0.0036 | 98% |
| Ti–Cl | 2.179 | 1 | 0.0018 | 0.0018 | 0.0020 | 0.0023 | 0.0029 | 0.0037 | 98% |
| Ti–Br | 2.302 | 1 | 0.0015 | 0.0015 | 0.0018 | 0.0022 | 0.0030 | 0.0038 | 98% |
| Ti–Br | 2.306 | 1 | 0.0015 | 0.0016 | 0.0018 | 0.0022 | 0.0030 | 0.0039 | 97% |
| Ti–Br | 2.307 | 1 | 0.0015 | 0.0016 | 0.0018 | 0.0022 | 0.0030 | 0.0039 | 98% |
| Ti–Br | 2.309 | 1 | 0.0015 | 0.0016 | 0.0018 | 0.0023 | 0.0030 | 0.0039 | 98% |
| Ti–Br | 2.311 | 1 | 0.0015 | 0.0016 | 0.0018 | 0.0023 | 0.0031 | 0.0040 | 98% |
| Ti–Br | 2.314 | 1 | 0.0015 | 0.0016 | 0.0019 | 0.0023 | 0.0031 | 0.0040 | 98% |
| Ti–Br | 2.342 | 1 | 0.0016 | 0.0017 | 0.0020 | 0.0025 | 0.0035 | 0.0045 | 97% |
| Ti–Br | 2.344 | 1 | 0.0016 | 0.0017 | 0.0020 | 0.0026 | 0.0035 | 0.0045 | 97% |

Where a shell is narrow, a measurement sees its thermal σ² and the static variance of its lengths added together. By kind, and split at any gap of over 0.2 Å, these are:

| Pair | Contacts in the primitive cell | Mean length (Å) | Static variance (Å²) | Thermal σ² at 20 K (Å²) | At 300 K | Range of lengths (Å) | Range of σ² at 300 K |
| --- | --- | --- | --- | --- | --- | --- | --- |
| Na–Cl | 10 | 2.787 | 0.0041 | 0.0078 | 0.0260 | 2.664 to 2.906 | 0.0146 to 0.0419 |
| Na–Br | 2 | 3.133 | 0.0064 | 0.0105 | 0.0612 | 3.053 to 3.213 | 0.0434 to 0.0790 |
| Al–Cl | 24 | 2.153 | 0.0063 | 0.0024 | 0.0032 | 2.062 to 2.297 | 0.0023 to 0.0053 |
| Ti–Cl | 16 | 2.167 | 0.0000 | 0.0017 | 0.0022 | 2.158 to 2.179 | 0.0021 to 0.0023 |
| Ti–Br | 8 | 2.317 | 0.0002 | 0.0015 | 0.0023 | 2.302 to 2.344 | 0.0022 to 0.0026 |

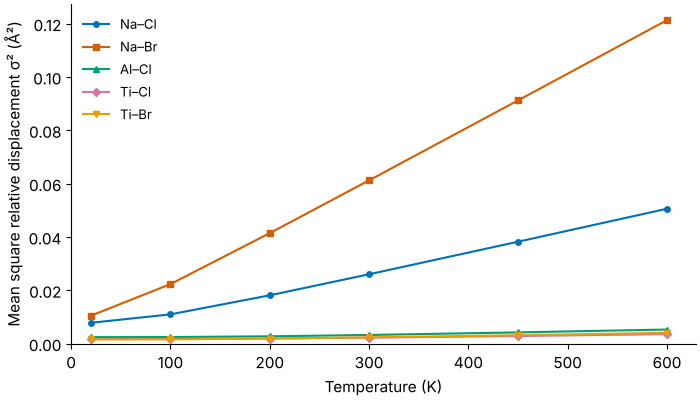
The mean σ² of each kind of near contact in ordering F3-315. A stiff bond has a small value that rises slowly.

#### Pair distribution

Every pair within 13.5 Å adds a Gaussian of variance σ² at its distance. With ρᵢⱼ(r) the pairs of two elements per Å and per atom, each counted from both of its atoms, ρ the atoms per Å³ and w an element's weight, G(r) = Σ wᵢ·wⱼ·ρᵢⱼ(r)/(⟨w⟩²·r) − 4πr·ρ. Here ρ = 1/30.154. For X-rays w is taken as the atomic number, and for neutrons it is the natural element's scattering length in pymatgen's table. That length is negative for Ti, whose pairs with the other elements give negative peaks. At 300 K, in 1/Å²:

| r (Å) | X-rays | neutrons |
| --- | --- | --- |
| 1.20 | −0.50 | −0.50 |
| 1.30 | −0.54 | −0.54 |
| 1.40 | −0.58 | −0.58 |
| 1.50 | −0.62 | −0.62 |
| 1.60 | −0.67 | −0.67 |
| 1.70 | −0.71 | −0.71 |
| 1.80 | −0.75 | −0.75 |
| 1.90 | −0.79 | −0.79 |
| 2.00 | −0.60 | −0.57 |
| 2.10 | 1.10 | −0.11 |
| 2.20 | 1.37 | −1.46 |
| 2.30 | 1.26 | −1.05 |
| 2.40 | −0.44 | −1.01 |
| 2.50 | −0.98 | −0.97 |
| 2.60 | −0.97 | −0.93 |
| 2.70 | −0.95 | −0.89 |
| 2.80 | −0.97 | −0.89 |
| 2.90 | −1.00 | −0.93 |
| 3.00 | −1.02 | −0.92 |
| 3.10 | −0.95 | −0.77 |
| 3.20 | −0.74 | −0.33 |
| 3.30 | −0.25 | 0.66 |
| 3.40 | 0.62 | 2.32 |
| 3.50 | 1.62 | 3.87 |
| 3.60 | 2.11 | 4.04 |
| 3.70 | 1.84 | 2.94 |
| 3.80 | 1.26 | 1.79 |
| 3.90 | 0.78 | 1.09 |
| 4.00 | 0.47 | 0.65 |
| 4.10 | 0.26 | 0.30 |
| 4.20 | 0.11 | −0.02 |
| 4.30 | −0.03 | −0.29 |
| 4.40 | −0.16 | −0.54 |
| 4.50 | −0.28 | −0.74 |
| 4.60 | −0.41 | −0.91 |
| 4.70 | −0.53 | −1.05 |
| 4.80 | −0.63 | −1.15 |
| 4.90 | −0.70 | −1.22 |
| 5.00 | −0.71 | −1.23 |
| 5.10 | −0.67 | −1.20 |
| 5.20 | −0.57 | −1.12 |
| 5.30 | −0.43 | −0.99 |
| 5.40 | −0.29 | −0.85 |
| 5.50 | −0.17 | −0.73 |
| 5.60 | −0.09 | −0.60 |
| 5.70 | −0.01 | −0.42 |
| 5.80 | 0.07 | −0.18 |
| 5.90 | 0.15 | 0.10 |
| 6.00 | 0.22 | 0.38 |
| 6.10 | 0.29 | 0.62 |
| 6.20 | 0.35 | 0.80 |
| 6.30 | 0.41 | 0.94 |
| 6.40 | 0.46 | 1.04 |
| 6.50 | 0.51 | 1.11 |
| 6.60 | 0.54 | 1.15 |
| 6.70 | 0.54 | 1.13 |
| 6.80 | 0.52 | 1.05 |
| 6.90 | 0.48 | 0.93 |
| 7.00 | 0.43 | 0.77 |
| 7.10 | 0.36 | 0.60 |
| 7.20 | 0.27 | 0.41 |
| 7.30 | 0.16 | 0.21 |
| 7.40 | 0.03 | −0.01 |
| 7.50 | −0.11 | −0.23 |
| 7.60 | −0.24 | −0.45 |
| 7.70 | −0.36 | −0.65 |
| 7.80 | −0.45 | −0.82 |
| 7.90 | −0.53 | −0.95 |
| 8.00 | −0.58 | −1.05 |

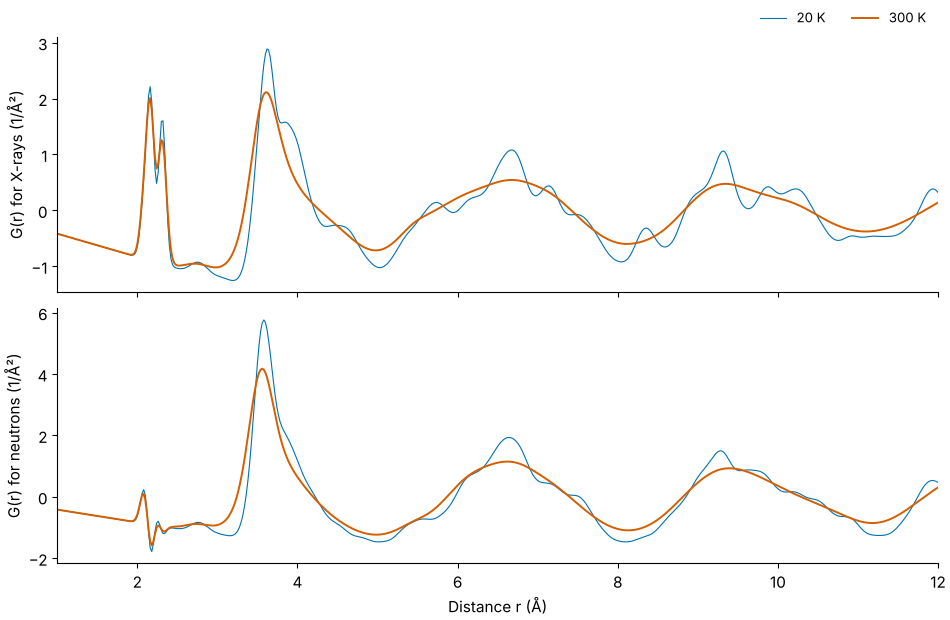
The reduced pair distribution function of ordering F3-315 at 20 and 300 K, weighted for X-rays and for neutrons. The peaks' widths come from harmonic vibration alone, with no instrument's blur.

#### Kinetic energies and isotopes

An atom's kinetic energy K is half of its share of every mode's energy, and its mean force constant is its mass times its mean square angular frequency. K exceeds the classical 3kT/2 by an amount that, when hot, goes as the force constant over the mass, so among one element's sites the stiffest draws the heavy isotopes most. Modes too soft to count elsewhere are given their classical energy here. For a nominal isotope one unit heavier than the element's mean mass m, whether or not it has one, ln β = (K/kT − 3/2)/(m + 1), to first order in the mass. For the first site below at 300 K that is (40.437/25.852 − 1.5)/(22.99 + 1) = 2.68×10⁻³. Between two phases at equilibrium the difference of their 1000 ln β is the vibrational part of the fractionation, per thousand. In the heaviest elements the nucleus's size matters more.

| Element | Atoms | Nearest neighbour (Å) | K at 20 K (meV) | K at 300 K | K at 600 K | Force constant (N/m) | 1000 ln β at 300 K | At 600 K |
| --- | --- | --- | --- | --- | --- | --- | --- | --- |
| Na | 1 | 2.730 | 13.108 | 40.437 | 78.394 | 31 | 2.68 | 0.68 |
| Na | 1 | 2.664 | 12.899 | 40.478 | 78.416 | 31 | 2.74 | 0.69 |
| Al | 1 | 2.080 | 33.977 | 50.563 | 83.881 | 278 | 16.29 | 4.37 |
| Al | 1 | 2.068 | 33.606 | 50.237 | 83.696 | 269 | 15.84 | 4.24 |
| Al | 1 | 2.075 | 34.010 | 50.515 | 83.850 | 276 | 16.23 | 4.35 |
| Al | 1 | 2.078 | 34.050 | 50.586 | 83.894 | 278 | 16.32 | 4.38 |
| Al | 1 | 2.062 | 33.792 | 50.333 | 83.750 | 272 | 15.97 | 4.28 |
| Al | 1 | 2.078 | 33.936 | 50.438 | 83.804 | 274 | 16.12 | 4.32 |
| Cl | 1 | 2.101 | 15.668 | 42.171 | 79.339 | 102 | 3.60 | 0.95 |
| Cl | 1 | 2.173 | 14.907 | 42.088 | 79.291 | 99 | 3.51 | 0.92 |
| Cl | 1 | 2.075 | 15.141 | 42.336 | 79.444 | 108 | 3.78 | 1.00 |
| Cl | 1 | 2.167 | 14.543 | 42.102 | 79.303 | 100 | 3.53 | 0.93 |
| Cl | 1 | 2.111 | 16.306 | 42.285 | 79.393 | 105 | 3.72 | 0.97 |
| Cl | 1 | 2.233 | 17.418 | 42.321 | 79.379 | 103 | 3.76 | 0.97 |
| Cl | 1 | 2.124 | 15.332 | 42.016 | 79.250 | 97 | 3.44 | 0.90 |
| Cl | 1 | 2.161 | 15.673 | 42.292 | 79.402 | 106 | 3.73 | 0.98 |
| Cl | 1 | 2.118 | 15.224 | 42.073 | 79.283 | 99 | 3.50 | 0.92 |
| Cl | 1 | 2.158 | 15.073 | 42.232 | 79.373 | 104 | 3.67 | 0.96 |
| Cl | 1 | 2.163 | 15.175 | 42.222 | 79.366 | 104 | 3.66 | 0.96 |
| Cl | 1 | 2.080 | 14.762 | 42.201 | 79.370 | 104 | 3.63 | 0.96 |
| Cl | 1 | 2.169 | 15.203 | 42.166 | 79.334 | 102 | 3.60 | 0.94 |
| Cl | 1 | 2.175 | 14.514 | 42.034 | 79.264 | 98 | 3.46 | 0.91 |
| Cl | 1 | 2.179 | 14.245 | 41.960 | 79.224 | 95 | 3.38 | 0.89 |
| Cl | 1 | 2.068 | 15.180 | 42.396 | 79.480 | 111 | 3.84 | 1.02 |
| Cl | 1 | 2.115 | 14.848 | 42.010 | 79.252 | 97 | 3.43 | 0.90 |
| Cl | 1 | 2.222 | 17.925 | 42.498 | 79.474 | 109 | 3.95 | 1.02 |
| Cl | 1 | 2.100 | 15.323 | 42.145 | 79.327 | 101 | 3.57 | 0.94 |
| Cl | 1 | 2.167 | 15.402 | 42.217 | 79.360 | 103 | 3.65 | 0.96 |
| Cl | 1 | 2.078 | 14.619 | 42.210 | 79.377 | 105 | 3.64 | 0.97 |
| Cl | 1 | 2.158 | 15.211 | 42.294 | 79.406 | 106 | 3.73 | 0.98 |
| Cl | 1 | 2.119 | 15.351 | 42.038 | 79.262 | 98 | 3.46 | 0.91 |
| Cl | 1 | 2.224 | 17.991 | 42.545 | 79.497 | 110 | 4.00 | 1.03 |
| Cl | 1 | 2.130 | 14.790 | 41.882 | 79.178 | 93 | 3.29 | 0.86 |
| Cl | 1 | 2.159 | 15.494 | 42.262 | 79.386 | 105 | 3.70 | 0.97 |
| Cl | 1 | 2.120 | 15.143 | 42.022 | 79.256 | 97 | 3.44 | 0.90 |
| Cl | 1 | 2.165 | 14.722 | 42.118 | 79.312 | 100 | 3.54 | 0.93 |
| Cl | 1 | 2.161 | 14.898 | 42.255 | 79.386 | 105 | 3.69 | 0.97 |
| Cl | 1 | 2.078 | 15.102 | 42.260 | 79.402 | 106 | 3.70 | 0.98 |
| Cl | 1 | 2.169 | 15.126 | 42.173 | 79.338 | 102 | 3.60 | 0.95 |
| Cl | 1 | 2.170 | 15.072 | 42.168 | 79.335 | 102 | 3.60 | 0.94 |
| Cl | 1 | 2.171 | 14.644 | 42.090 | 79.295 | 99 | 3.51 | 0.92 |
| Cl | 1 | 2.062 | 15.782 | 42.501 | 79.536 | 114 | 3.95 | 1.05 |
| Cl | 1 | 2.118 | 15.745 | 42.167 | 79.330 | 101 | 3.60 | 0.94 |
| Cl | 1 | 2.229 | 18.126 | 42.513 | 79.480 | 109 | 3.96 | 1.02 |
| Ti | 1 | 2.167 | 28.744 | 47.952 | 82.417 | 377 | 7.26 | 1.92 |
| Ti | 1 | 2.163 | 28.560 | 47.892 | 82.386 | 374 | 7.21 | 1.91 |
| Ti | 1 | 2.158 | 28.517 | 47.537 | 82.177 | 358 | 6.93 | 1.83 |
| Ti | 1 | 2.158 | 28.777 | 47.965 | 82.426 | 377 | 7.27 | 1.93 |
| Ti | 1 | 2.161 | 28.820 | 47.988 | 82.439 | 379 | 7.29 | 1.93 |
| Ti | 1 | 2.159 | 28.413 | 47.509 | 82.160 | 356 | 6.91 | 1.82 |
| Br | 1 | 2.314 | 8.845 | 40.099 | 78.235 | 87 | 0.63 | 0.16 |
| Br | 1 | 2.342 | 8.795 | 39.995 | 78.180 | 80 | 0.58 | 0.15 |
| Br | 1 | 2.307 | 9.093 | 40.158 | 78.266 | 91 | 0.66 | 0.17 |
| Br | 1 | 2.306 | 9.054 | 40.138 | 78.256 | 90 | 0.65 | 0.17 |
| Br | 1 | 2.309 | 8.898 | 40.133 | 78.253 | 89 | 0.65 | 0.17 |
| Br | 1 | 2.344 | 8.762 | 39.987 | 78.176 | 79 | 0.58 | 0.15 |
| Br | 1 | 2.302 | 9.014 | 40.173 | 78.275 | 92 | 0.67 | 0.17 |
| Br | 1 | 2.311 | 8.706 | 40.079 | 78.226 | 86 | 0.62 | 0.16 |

### Ordering F3-168

The phonons are the learned potential's, from a supercell of 1392 atoms and a mesh of 8×6×6 wave vectors. Distances are those of its static structure, with no thermal expansion.

#### Near contacts

Each row is a set of contacts that symmetry makes equal, in the first shell of its two elements. Two elements are listed if their shortest distance is within 1.25 times the larger of their nearest-neighbour distances. A shell ends at the widest gap in their distances that begins within 1.35 times the shortest. σ² is in Å². The last column is the share of the two atoms' separate motion at 300 K that their moving together removes.

| Pair | Length (Å) | In the primitive cell | σ² at 20 K | σ² at 100 K | σ² at 200 K | σ² at 300 K | σ² at 450 K | σ² at 600 K | Correlation |
| --- | --- | --- | --- | --- | --- | --- | --- | --- | --- |
| Na–Cl | 2.658 | 1 | 0.0057 | 0.0069 | 0.0102 | 0.0142 | 0.0206 | 0.0271 | 86% |
| Na–Cl | 2.735 | 1 | 0.0067 | 0.0087 | 0.0137 | 0.0194 | 0.0283 | 0.0374 | 82% |
| Na–Cl | 2.743 | 1 | 0.0070 | 0.0092 | 0.0147 | 0.0208 | 0.0305 | 0.0403 | 83% |
| Na–Cl | 2.781 | 1 | 0.0077 | 0.0104 | 0.0169 | 0.0242 | 0.0355 | 0.0470 | 79% |
| Na–Cl | 2.790 | 1 | 0.0076 | 0.0104 | 0.0169 | 0.0242 | 0.0355 | 0.0470 | 76% |
| Na–Cl | 2.817 | 1 | 0.0081 | 0.0114 | 0.0189 | 0.0272 | 0.0400 | 0.0529 | 74% |
| Na–Cl | 2.820 | 1 | 0.0082 | 0.0116 | 0.0193 | 0.0278 | 0.0408 | 0.0541 | 74% |
| Na–Cl | 2.852 | 1 | 0.0088 | 0.0133 | 0.0227 | 0.0329 | 0.0486 | 0.0644 | 75% |
| Na–Cl | 2.854 | 1 | 0.0093 | 0.0142 | 0.0245 | 0.0355 | 0.0525 | 0.0696 | 71% |
| Na–Cl | 2.891 | 1 | 0.0093 | 0.0149 | 0.0260 | 0.0378 | 0.0559 | 0.0742 | 63% |
| Na–Cl | 2.908 | 1 | 0.0100 | 0.0165 | 0.0290 | 0.0423 | 0.0626 | 0.0831 | 65% |
| Na–Cl | 3.023 | 1 | 0.0130 | 0.0263 | 0.0485 | 0.0716 | 0.1066 | 0.1417 | 49% |
| Al–Cl | 2.062 | 1 | 0.0019 | 0.0020 | 0.0020 | 0.0023 | 0.0028 | 0.0034 | 98% |
| Al–Cl | 2.067 | 1 | 0.0020 | 0.0020 | 0.0021 | 0.0023 | 0.0028 | 0.0034 | 97% |
| Al–Cl | 2.075 | 1 | 0.0020 | 0.0020 | 0.0021 | 0.0023 | 0.0029 | 0.0035 | 97% |
| Al–Cl | 2.078 | 1 | 0.0020 | 0.0020 | 0.0021 | 0.0024 | 0.0029 | 0.0036 | 97% |
| Al–Cl | 2.078 | 1 | 0.0020 | 0.0020 | 0.0021 | 0.0024 | 0.0029 | 0.0036 | 97% |
| Al–Cl | 2.082 | 1 | 0.0020 | 0.0020 | 0.0021 | 0.0024 | 0.0030 | 0.0036 | 97% |
| Al–Cl | 2.099 | 1 | 0.0021 | 0.0021 | 0.0022 | 0.0025 | 0.0032 | 0.0039 | 97% |
| Al–Cl | 2.101 | 1 | 0.0021 | 0.0021 | 0.0023 | 0.0026 | 0.0032 | 0.0040 | 96% |
| Al–Cl | 2.111 | 1 | 0.0022 | 0.0022 | 0.0023 | 0.0026 | 0.0033 | 0.0041 | 96% |
| Al–Cl | 2.115 | 1 | 0.0022 | 0.0022 | 0.0023 | 0.0027 | 0.0034 | 0.0042 | 98% |
| Al–Cl | 2.118 | 1 | 0.0022 | 0.0022 | 0.0024 | 0.0027 | 0.0034 | 0.0042 | 97% |
| Al–Cl | 2.119 | 1 | 0.0022 | 0.0022 | 0.0024 | 0.0027 | 0.0034 | 0.0043 | 97% |
| Al–Cl | 2.120 | 1 | 0.0022 | 0.0022 | 0.0024 | 0.0027 | 0.0034 | 0.0043 | 97% |
| Al–Cl | 2.120 | 1 | 0.0022 | 0.0022 | 0.0024 | 0.0027 | 0.0034 | 0.0043 | 97% |
| Al–Cl | 2.125 | 1 | 0.0022 | 0.0022 | 0.0024 | 0.0028 | 0.0035 | 0.0043 | 97% |
| Al–Cl | 2.130 | 1 | 0.0023 | 0.0023 | 0.0024 | 0.0028 | 0.0036 | 0.0044 | 97% |
| Al–Cl | 2.221 | 1 | 0.0028 | 0.0028 | 0.0032 | 0.0039 | 0.0052 | 0.0066 | 95% |
| Al–Cl | 2.222 | 1 | 0.0028 | 0.0028 | 0.0032 | 0.0039 | 0.0052 | 0.0066 | 96% |
| Al–Cl | 2.230 | 1 | 0.0028 | 0.0029 | 0.0033 | 0.0041 | 0.0054 | 0.0069 | 94% |
| Al–Cl | 2.234 | 1 | 0.0028 | 0.0029 | 0.0033 | 0.0041 | 0.0055 | 0.0070 | 95% |
| Al–Cl | 2.283 | 1 | 0.0032 | 0.0033 | 0.0040 | 0.0050 | 0.0068 | 0.0088 | 93% |
| Al–Cl | 2.293 | 1 | 0.0033 | 0.0034 | 0.0041 | 0.0052 | 0.0072 | 0.0092 | 94% |
| Al–Cl | 2.294 | 1 | 0.0033 | 0.0034 | 0.0041 | 0.0052 | 0.0071 | 0.0091 | 93% |
| Al–Cl | 2.295 | 1 | 0.0033 | 0.0034 | 0.0041 | 0.0053 | 0.0072 | 0.0093 | 93% |
| Ti–Cl | 2.156 | 1 | 0.0017 | 0.0017 | 0.0019 | 0.0021 | 0.0027 | 0.0034 | 99% |
| Ti–Cl | 2.158 | 1 | 0.0017 | 0.0017 | 0.0019 | 0.0021 | 0.0027 | 0.0034 | 98% |
| Ti–Cl | 2.159 | 1 | 0.0017 | 0.0017 | 0.0019 | 0.0022 | 0.0027 | 0.0034 | 98% |
| Ti–Cl | 2.161 | 1 | 0.0017 | 0.0017 | 0.0019 | 0.0022 | 0.0028 | 0.0034 | 98% |
| Ti–Cl | 2.161 | 1 | 0.0017 | 0.0017 | 0.0019 | 0.0022 | 0.0027 | 0.0034 | 97% |
| Ti–Cl | 2.163 | 1 | 0.0017 | 0.0017 | 0.0019 | 0.0022 | 0.0028 | 0.0035 | 98% |
| Ti–Cl | 2.166 | 1 | 0.0017 | 0.0018 | 0.0019 | 0.0022 | 0.0028 | 0.0035 | 98% |
| Ti–Cl | 2.168 | 1 | 0.0018 | 0.0018 | 0.0019 | 0.0022 | 0.0029 | 0.0036 | 98% |
| Ti–Cl | 2.169 | 1 | 0.0017 | 0.0018 | 0.0019 | 0.0022 | 0.0028 | 0.0035 | 98% |
| Ti–Cl | 2.169 | 1 | 0.0017 | 0.0018 | 0.0019 | 0.0022 | 0.0028 | 0.0035 | 98% |
| Ti–Cl | 2.169 | 1 | 0.0018 | 0.0018 | 0.0019 | 0.0022 | 0.0028 | 0.0035 | 99% |
| Ti–Cl | 2.171 | 1 | 0.0018 | 0.0018 | 0.0019 | 0.0022 | 0.0029 | 0.0036 | 98% |
| Ti–Cl | 2.171 | 1 | 0.0018 | 0.0018 | 0.0019 | 0.0022 | 0.0029 | 0.0036 | 98% |
| Ti–Cl | 2.175 | 1 | 0.0018 | 0.0018 | 0.0019 | 0.0023 | 0.0029 | 0.0036 | 98% |
| Ti–Cl | 2.203 | 1 | 0.0019 | 0.0019 | 0.0021 | 0.0025 | 0.0033 | 0.0041 | 98% |
| Ti–Cl | 2.206 | 1 | 0.0019 | 0.0019 | 0.0021 | 0.0025 | 0.0033 | 0.0041 | 97% |
| Ti–Br | 2.299 | 1 | 0.0015 | 0.0015 | 0.0018 | 0.0022 | 0.0029 | 0.0037 | 97% |
| Ti–Br | 2.302 | 1 | 0.0015 | 0.0015 | 0.0018 | 0.0022 | 0.0030 | 0.0038 | 97% |
| Ti–Br | 2.303 | 1 | 0.0015 | 0.0015 | 0.0018 | 0.0022 | 0.0030 | 0.0038 | 97% |
| Ti–Br | 2.309 | 1 | 0.0015 | 0.0016 | 0.0018 | 0.0023 | 0.0030 | 0.0039 | 98% |
| Ti–Br | 2.310 | 1 | 0.0015 | 0.0016 | 0.0018 | 0.0023 | 0.0031 | 0.0039 | 98% |
| Ti–Br | 2.311 | 1 | 0.0015 | 0.0016 | 0.0018 | 0.0023 | 0.0031 | 0.0039 | 97% |
| Ti–Br | 2.319 | 1 | 0.0015 | 0.0016 | 0.0019 | 0.0023 | 0.0032 | 0.0041 | 98% |
| Ti–Br | 2.323 | 1 | 0.0016 | 0.0016 | 0.0019 | 0.0024 | 0.0032 | 0.0041 | 98% |

Where a shell is narrow, a measurement sees its thermal σ² and the static variance of its lengths added together. By kind, and split at any gap of over 0.2 Å, these are:

| Pair | Contacts in the primitive cell | Mean length (Å) | Static variance (Å²) | Thermal σ² at 20 K (Å²) | At 300 K | Range of lengths (Å) | Range of σ² at 300 K |
| --- | --- | --- | --- | --- | --- | --- | --- |
| Na–Cl | 12 | 2.823 | 0.0082 | 0.0084 | 0.0315 | 2.658 to 3.023 | 0.0142 to 0.0716 |
| Al–Cl | 24 | 2.153 | 0.0063 | 0.0024 | 0.0032 | 2.062 to 2.295 | 0.0023 to 0.0053 |
| Ti–Cl | 16 | 2.170 | 0.0002 | 0.0018 | 0.0022 | 2.156 to 2.206 | 0.0021 to 0.0025 |
| Ti–Br | 8 | 2.310 | 0.0001 | 0.0015 | 0.0023 | 2.299 to 2.323 | 0.0022 to 0.0024 |

#### Pair distribution

Every pair within 13.5 Å adds a Gaussian of variance σ² at its distance. With ρᵢⱼ(r) the pairs of two elements per Å and per atom, each counted from both of its atoms, ρ the atoms per Å³ and w an element's weight, G(r) = Σ wᵢ·wⱼ·ρᵢⱼ(r)/(⟨w⟩²·r) − 4πr·ρ. Here ρ = 1/30.109. For X-rays w is taken as the atomic number, and for neutrons it is the natural element's scattering length in pymatgen's table. That length is negative for Ti, whose pairs with the other elements give negative peaks. At 300 K, in 1/Å²:

| r (Å) | X-rays | neutrons |
| --- | --- | --- |
| 1.20 | −0.50 | −0.50 |
| 1.30 | −0.54 | −0.54 |
| 1.40 | −0.58 | −0.58 |
| 1.50 | −0.63 | −0.63 |
| 1.60 | −0.67 | −0.67 |
| 1.70 | −0.71 | −0.71 |
| 1.80 | −0.75 | −0.75 |
| 1.90 | −0.79 | −0.79 |
| 2.00 | −0.60 | −0.58 |
| 2.10 | 1.04 | −0.08 |
| 2.20 | 1.42 | −1.48 |
| 2.30 | 1.42 | −1.11 |
| 2.40 | −0.59 | −0.99 |
| 2.50 | −1.00 | −0.98 |
| 2.60 | −0.98 | −0.94 |
| 2.70 | −0.97 | −0.90 |
| 2.80 | −0.99 | −0.91 |
| 2.90 | −1.03 | −0.95 |
| 3.00 | −1.06 | −0.96 |
| 3.10 | −1.00 | −0.82 |
| 3.20 | −0.79 | −0.39 |
| 3.30 | −0.28 | 0.61 |
| 3.40 | 0.60 | 2.28 |
| 3.50 | 1.63 | 3.86 |
| 3.60 | 2.16 | 4.07 |
| 3.70 | 1.91 | 3.01 |
| 3.80 | 1.29 | 1.87 |
| 3.90 | 0.75 | 1.15 |
| 4.00 | 0.43 | 0.70 |
| 4.10 | 0.24 | 0.34 |
| 4.20 | 0.10 | 0.01 |
| 4.30 | −0.02 | −0.28 |
| 4.40 | −0.14 | −0.54 |
| 4.50 | −0.26 | −0.75 |
| 4.60 | −0.40 | −0.93 |
| 4.70 | −0.54 | −1.07 |
| 4.80 | −0.66 | −1.17 |
| 4.90 | −0.74 | −1.23 |
| 5.00 | −0.76 | −1.25 |
| 5.10 | −0.71 | −1.21 |
| 5.20 | −0.59 | −1.13 |
| 5.30 | −0.44 | −1.01 |
| 5.40 | −0.27 | −0.87 |
| 5.50 | −0.15 | −0.74 |
| 5.60 | −0.07 | −0.59 |
| 5.70 | 0.00 | −0.41 |
| 5.80 | 0.06 | −0.17 |
| 5.90 | 0.13 | 0.11 |
| 6.00 | 0.21 | 0.39 |
| 6.10 | 0.30 | 0.63 |
| 6.20 | 0.38 | 0.82 |
| 6.30 | 0.45 | 0.96 |
| 6.40 | 0.51 | 1.05 |
| 6.50 | 0.55 | 1.10 |
| 6.60 | 0.56 | 1.11 |
| 6.70 | 0.56 | 1.08 |
| 6.80 | 0.54 | 1.00 |
| 6.90 | 0.51 | 0.90 |
| 7.00 | 0.46 | 0.77 |
| 7.10 | 0.40 | 0.63 |
| 7.20 | 0.32 | 0.46 |
| 7.30 | 0.21 | 0.28 |
| 7.40 | 0.08 | 0.06 |
| 7.50 | −0.05 | −0.18 |
| 7.60 | −0.19 | −0.42 |
| 7.70 | −0.33 | −0.65 |
| 7.80 | −0.46 | −0.85 |
| 7.90 | −0.58 | −1.00 |
| 8.00 | −0.66 | −1.10 |

#### Kinetic energies and isotopes

An atom's kinetic energy K is half of its share of every mode's energy, and its mean force constant is its mass times its mean square angular frequency. K exceeds the classical 3kT/2 by an amount that, when hot, goes as the force constant over the mass, so among one element's sites the stiffest draws the heavy isotopes most. Modes too soft to count elsewhere are given their classical energy here. For a nominal isotope one unit heavier than the element's mean mass m, whether or not it has one, ln β = (K/kT − 3/2)/(m + 1), to first order in the mass. For the first site below at 300 K that is (40.366/25.852 − 1.5)/(22.99 + 1) = 2.56×10⁻³. Between two phases at equilibrium the difference of their 1000 ln β is the vibrational part of the fractionation, per thousand. In the heaviest elements the nucleus's size matters more.

| Element | Atoms | Nearest neighbour (Å) | K at 20 K (meV) | K at 300 K | K at 600 K | Force constant (N/m) | 1000 ln β at 300 K | At 600 K |
| --- | --- | --- | --- | --- | --- | --- | --- | --- |
| Na | 1 | 2.743 | 12.833 | 40.366 | 78.358 | 29 | 2.56 | 0.65 |
| Na | 1 | 2.658 | 12.940 | 40.494 | 78.424 | 32 | 2.77 | 0.70 |
| Al | 1 | 2.082 | 33.999 | 50.558 | 83.877 | 278 | 16.28 | 4.37 |
| Al | 1 | 2.067 | 33.584 | 50.229 | 83.692 | 269 | 15.83 | 4.24 |
| Al | 1 | 2.075 | 33.922 | 50.473 | 83.827 | 275 | 16.17 | 4.33 |
| Al | 1 | 2.078 | 34.100 | 50.610 | 83.907 | 279 | 16.36 | 4.39 |
| Al | 1 | 2.062 | 33.821 | 50.350 | 83.759 | 272 | 16.00 | 4.29 |
| Al | 1 | 2.078 | 33.918 | 50.424 | 83.796 | 274 | 16.10 | 4.31 |
| Cl | 1 | 2.101 | 15.736 | 42.173 | 79.340 | 102 | 3.60 | 0.95 |
| Cl | 1 | 2.175 | 14.963 | 42.067 | 79.279 | 99 | 3.49 | 0.91 |
| Cl | 1 | 2.075 | 15.151 | 42.331 | 79.441 | 108 | 3.77 | 1.00 |
| Cl | 1 | 2.171 | 14.586 | 42.080 | 79.290 | 99 | 3.50 | 0.92 |
| Cl | 1 | 2.111 | 16.387 | 42.304 | 79.403 | 106 | 3.74 | 0.98 |
| Cl | 1 | 2.234 | 17.438 | 42.342 | 79.390 | 104 | 3.78 | 0.97 |
| Cl | 1 | 2.206 | 14.222 | 41.741 | 79.100 | 88 | 3.14 | 0.82 |
| Cl | 1 | 2.125 | 15.259 | 41.995 | 79.238 | 96 | 3.41 | 0.89 |
| Cl | 1 | 2.159 | 15.567 | 42.309 | 79.412 | 106 | 3.75 | 0.98 |
| Cl | 1 | 2.118 | 15.227 | 42.069 | 79.281 | 99 | 3.49 | 0.92 |
| Cl | 1 | 2.158 | 14.969 | 42.240 | 79.377 | 104 | 3.67 | 0.97 |
| Cl | 1 | 2.161 | 15.244 | 42.253 | 79.383 | 105 | 3.69 | 0.97 |
| Cl | 1 | 2.082 | 14.775 | 42.194 | 79.366 | 104 | 3.63 | 0.96 |
| Cl | 1 | 2.168 | 15.203 | 42.167 | 79.334 | 102 | 3.60 | 0.94 |
| Cl | 1 | 2.067 | 15.115 | 42.388 | 79.477 | 110 | 3.83 | 1.02 |
| Cl | 1 | 2.115 | 14.828 | 42.000 | 79.247 | 97 | 3.42 | 0.90 |
| Cl | 1 | 2.221 | 17.837 | 42.467 | 79.457 | 108 | 3.92 | 1.01 |
| Cl | 1 | 2.099 | 15.131 | 42.105 | 79.307 | 100 | 3.53 | 0.93 |
| Cl | 1 | 2.166 | 15.375 | 42.210 | 79.357 | 103 | 3.64 | 0.96 |
| Cl | 1 | 2.078 | 14.701 | 42.224 | 79.384 | 105 | 3.66 | 0.97 |
| Cl | 1 | 2.169 | 14.608 | 42.125 | 79.315 | 101 | 3.55 | 0.93 |
| Cl | 1 | 2.161 | 15.151 | 42.239 | 79.376 | 104 | 3.67 | 0.97 |
| Cl | 1 | 2.120 | 15.298 | 42.019 | 79.252 | 97 | 3.44 | 0.90 |
| Cl | 1 | 2.222 | 18.031 | 42.581 | 79.516 | 111 | 4.04 | 1.04 |
| Cl | 1 | 2.203 | 14.289 | 41.777 | 79.120 | 89 | 3.18 | 0.83 |
| Cl | 1 | 2.130 | 14.736 | 41.862 | 79.167 | 92 | 3.27 | 0.85 |
| Cl | 1 | 2.156 | 15.624 | 42.326 | 79.421 | 107 | 3.76 | 0.99 |
| Cl | 1 | 2.119 | 15.170 | 42.037 | 79.264 | 98 | 3.46 | 0.91 |
| Cl | 1 | 2.163 | 14.818 | 42.168 | 79.338 | 102 | 3.60 | 0.95 |
| Cl | 1 | 2.078 | 15.145 | 42.274 | 79.409 | 106 | 3.71 | 0.98 |
| Cl | 1 | 2.169 | 14.995 | 42.165 | 79.334 | 102 | 3.59 | 0.94 |
| Cl | 1 | 2.169 | 15.155 | 42.182 | 79.342 | 102 | 3.61 | 0.95 |
| Cl | 1 | 2.171 | 14.890 | 42.103 | 79.300 | 100 | 3.53 | 0.93 |
| Cl | 1 | 2.062 | 15.719 | 42.501 | 79.536 | 114 | 3.95 | 1.05 |
| Cl | 1 | 2.120 | 15.766 | 42.155 | 79.323 | 101 | 3.58 | 0.94 |
| Cl | 1 | 2.230 | 18.038 | 42.486 | 79.465 | 108 | 3.93 | 1.01 |
| Ti | 1 | 2.171 | 28.688 | 47.588 | 82.200 | 359 | 6.97 | 1.84 |
| Ti | 1 | 2.161 | 28.576 | 47.902 | 82.392 | 375 | 7.22 | 1.91 |
| Ti | 1 | 2.158 | 28.554 | 47.838 | 82.354 | 372 | 7.17 | 1.90 |
| Ti | 1 | 2.161 | 28.735 | 47.617 | 82.219 | 361 | 7.00 | 1.85 |
| Ti | 1 | 2.169 | 28.869 | 48.005 | 82.447 | 379 | 7.30 | 1.94 |
| Ti | 1 | 2.156 | 28.488 | 47.848 | 82.360 | 372 | 7.18 | 1.90 |
| Br | 1 | 2.311 | 8.894 | 40.105 | 78.239 | 87 | 0.63 | 0.16 |
| Br | 1 | 2.309 | 9.180 | 40.150 | 78.262 | 90 | 0.66 | 0.17 |
| Br | 1 | 2.319 | 8.694 | 40.072 | 78.221 | 85 | 0.62 | 0.16 |
| Br | 1 | 2.303 | 9.104 | 40.160 | 78.267 | 91 | 0.66 | 0.17 |
| Br | 1 | 2.323 | 8.632 | 40.038 | 78.203 | 83 | 0.60 | 0.15 |
| Br | 1 | 2.299 | 9.085 | 40.199 | 78.288 | 94 | 0.68 | 0.18 |
| Br | 1 | 2.302 | 9.149 | 40.177 | 78.277 | 92 | 0.67 | 0.17 |
| Br | 1 | 2.310 | 8.679 | 40.088 | 78.231 | 86 | 0.63 | 0.16 |

### Ordering F3-652

The phonons are the learned potential's, from a supercell of 1392 atoms and a mesh of 8×6×6 wave vectors. Distances are those of its static structure, with no thermal expansion.

#### Near contacts

Each row is a set of contacts that symmetry makes equal, in the first shell of its two elements. Two elements are listed if their shortest distance is within 1.25 times the larger of their nearest-neighbour distances. A shell ends at the widest gap in their distances that begins within 1.35 times the shortest. σ² is in Å². The last column is the share of the two atoms' separate motion at 300 K that their moving together removes.

| Pair | Length (Å) | In the primitive cell | σ² at 20 K | σ² at 100 K | σ² at 200 K | σ² at 300 K | σ² at 450 K | σ² at 600 K | Correlation |
| --- | --- | --- | --- | --- | --- | --- | --- | --- | --- |
| Na–Cl | 2.660 | 1 | 0.0057 | 0.0069 | 0.0103 | 0.0143 | 0.0207 | 0.0272 | 87% |
| Na–Cl | 2.723 | 1 | 0.0065 | 0.0083 | 0.0130 | 0.0183 | 0.0266 | 0.0352 | 84% |
| Na–Cl | 2.725 | 1 | 0.0067 | 0.0087 | 0.0137 | 0.0195 | 0.0284 | 0.0375 | 84% |
| Na–Cl | 2.783 | 1 | 0.0076 | 0.0103 | 0.0168 | 0.0241 | 0.0354 | 0.0468 | 82% |
| Na–Cl | 2.785 | 1 | 0.0075 | 0.0103 | 0.0168 | 0.0240 | 0.0353 | 0.0466 | 78% |
| Na–Cl | 2.793 | 1 | 0.0080 | 0.0109 | 0.0179 | 0.0258 | 0.0378 | 0.0501 | 80% |
| Na–Cl | 2.822 | 1 | 0.0082 | 0.0119 | 0.0198 | 0.0286 | 0.0421 | 0.0557 | 78% |
| Na–Cl | 2.822 | 1 | 0.0083 | 0.0118 | 0.0198 | 0.0285 | 0.0420 | 0.0556 | 77% |
| Na–Cl | 2.842 | 1 | 0.0090 | 0.0135 | 0.0232 | 0.0336 | 0.0496 | 0.0657 | 72% |
| Na–Cl | 2.940 | 1 | 0.0108 | 0.0189 | 0.0338 | 0.0495 | 0.0735 | 0.0977 | 62% |
| Na–Cl | 2.995 | 1 | 0.0122 | 0.0235 | 0.0429 | 0.0632 | 0.0940 | 0.1250 | 55% |
| Na–Br | 3.047 | 1 | 0.0086 | 0.0157 | 0.0284 | 0.0416 | 0.0618 | 0.0821 | 65% |
| Al–Cl | 2.063 | 1 | 0.0019 | 0.0020 | 0.0020 | 0.0023 | 0.0028 | 0.0034 | 98% |
| Al–Cl | 2.066 | 1 | 0.0020 | 0.0020 | 0.0021 | 0.0023 | 0.0028 | 0.0034 | 98% |
| Al–Cl | 2.075 | 1 | 0.0020 | 0.0020 | 0.0021 | 0.0024 | 0.0029 | 0.0036 | 97% |
| Al–Cl | 2.079 | 1 | 0.0020 | 0.0020 | 0.0021 | 0.0024 | 0.0029 | 0.0036 | 97% |
| Al–Cl | 2.081 | 1 | 0.0020 | 0.0020 | 0.0021 | 0.0024 | 0.0030 | 0.0036 | 98% |
| Al–Cl | 2.100 | 1 | 0.0021 | 0.0021 | 0.0023 | 0.0026 | 0.0032 | 0.0040 | 96% |
| Al–Cl | 2.100 | 1 | 0.0021 | 0.0021 | 0.0022 | 0.0025 | 0.0032 | 0.0039 | 97% |
| Al–Cl | 2.109 | 1 | 0.0021 | 0.0022 | 0.0023 | 0.0026 | 0.0033 | 0.0040 | 97% |
| Al–Cl | 2.117 | 1 | 0.0022 | 0.0022 | 0.0024 | 0.0027 | 0.0034 | 0.0042 | 99% |
| Al–Cl | 2.118 | 1 | 0.0022 | 0.0022 | 0.0024 | 0.0027 | 0.0034 | 0.0043 | 98% |
| Al–Cl | 2.119 | 1 | 0.0022 | 0.0022 | 0.0024 | 0.0027 | 0.0035 | 0.0043 | 98% |
| Al–Cl | 2.120 | 1 | 0.0022 | 0.0022 | 0.0024 | 0.0027 | 0.0034 | 0.0043 | 98% |
| Al–Cl | 2.121 | 1 | 0.0022 | 0.0022 | 0.0024 | 0.0027 | 0.0035 | 0.0043 | 97% |
| Al–Cl | 2.125 | 1 | 0.0022 | 0.0022 | 0.0024 | 0.0028 | 0.0035 | 0.0043 | 97% |
| Al–Cl | 2.130 | 1 | 0.0023 | 0.0023 | 0.0024 | 0.0028 | 0.0036 | 0.0044 | 97% |
| Al–Cl | 2.220 | 1 | 0.0028 | 0.0028 | 0.0032 | 0.0039 | 0.0051 | 0.0065 | 96% |
| Al–Cl | 2.224 | 1 | 0.0028 | 0.0028 | 0.0032 | 0.0039 | 0.0052 | 0.0067 | 97% |
| Al–Cl | 2.229 | 1 | 0.0028 | 0.0029 | 0.0033 | 0.0041 | 0.0054 | 0.0069 | 94% |
| Al–Cl | 2.232 | 1 | 0.0028 | 0.0029 | 0.0033 | 0.0041 | 0.0055 | 0.0069 | 95% |
| Al–Cl | 2.284 | 1 | 0.0032 | 0.0033 | 0.0040 | 0.0050 | 0.0069 | 0.0088 | 94% |
| Al–Cl | 2.292 | 1 | 0.0033 | 0.0034 | 0.0041 | 0.0052 | 0.0071 | 0.0092 | 94% |
| Al–Cl | 2.294 | 1 | 0.0033 | 0.0034 | 0.0041 | 0.0053 | 0.0072 | 0.0093 | 94% |
| Al–Cl | 2.297 | 1 | 0.0033 | 0.0034 | 0.0041 | 0.0053 | 0.0072 | 0.0093 | 93% |
| Al–Br | 2.231 | 1 | 0.0019 | 0.0019 | 0.0021 | 0.0025 | 0.0033 | 0.0041 | 97% |
| Ti–Cl | 2.157 | 1 | 0.0017 | 0.0017 | 0.0019 | 0.0021 | 0.0027 | 0.0034 | 98% |
| Ti–Cl | 2.157 | 1 | 0.0017 | 0.0017 | 0.0019 | 0.0021 | 0.0027 | 0.0034 | 98% |
| Ti–Cl | 2.162 | 1 | 0.0017 | 0.0017 | 0.0019 | 0.0021 | 0.0027 | 0.0034 | 98% |
| Ti–Cl | 2.162 | 1 | 0.0017 | 0.0017 | 0.0019 | 0.0022 | 0.0028 | 0.0034 | 98% |
| Ti–Cl | 2.162 | 1 | 0.0017 | 0.0017 | 0.0019 | 0.0022 | 0.0028 | 0.0034 | 98% |
| Ti–Cl | 2.166 | 1 | 0.0017 | 0.0018 | 0.0019 | 0.0022 | 0.0028 | 0.0035 | 98% |
| Ti–Cl | 2.166 | 1 | 0.0017 | 0.0018 | 0.0019 | 0.0022 | 0.0028 | 0.0035 | 98% |
| Ti–Cl | 2.166 | 1 | 0.0017 | 0.0018 | 0.0019 | 0.0022 | 0.0028 | 0.0035 | 98% |
| Ti–Cl | 2.168 | 1 | 0.0017 | 0.0018 | 0.0019 | 0.0022 | 0.0028 | 0.0035 | 98% |
| Ti–Cl | 2.168 | 1 | 0.0018 | 0.0018 | 0.0019 | 0.0022 | 0.0029 | 0.0036 | 98% |
| Ti–Cl | 2.168 | 1 | 0.0017 | 0.0018 | 0.0019 | 0.0022 | 0.0028 | 0.0035 | 98% |
| Ti–Cl | 2.168 | 1 | 0.0017 | 0.0018 | 0.0019 | 0.0022 | 0.0029 | 0.0036 | 99% |
| Ti–Cl | 2.169 | 1 | 0.0017 | 0.0018 | 0.0019 | 0.0022 | 0.0028 | 0.0035 | 99% |
| Ti–Cl | 2.170 | 1 | 0.0018 | 0.0018 | 0.0019 | 0.0022 | 0.0028 | 0.0036 | 98% |
| Ti–Cl | 2.170 | 1 | 0.0017 | 0.0018 | 0.0019 | 0.0022 | 0.0028 | 0.0035 | 98% |
| Ti–Cl | 2.176 | 1 | 0.0018 | 0.0018 | 0.0019 | 0.0023 | 0.0029 | 0.0036 | 98% |
| Ti–Cl | 2.203 | 1 | 0.0019 | 0.0019 | 0.0021 | 0.0025 | 0.0033 | 0.0041 | 98% |
| Ti–Br | 2.299 | 1 | 0.0015 | 0.0015 | 0.0018 | 0.0022 | 0.0030 | 0.0038 | 98% |
| Ti–Br | 2.300 | 1 | 0.0015 | 0.0015 | 0.0018 | 0.0022 | 0.0029 | 0.0038 | 98% |
| Ti–Br | 2.305 | 1 | 0.0015 | 0.0016 | 0.0018 | 0.0023 | 0.0030 | 0.0039 | 98% |
| Ti–Br | 2.309 | 1 | 0.0015 | 0.0016 | 0.0018 | 0.0023 | 0.0031 | 0.0039 | 98% |
| Ti–Br | 2.315 | 1 | 0.0015 | 0.0016 | 0.0019 | 0.0023 | 0.0031 | 0.0040 | 98% |
| Ti–Br | 2.323 | 1 | 0.0016 | 0.0016 | 0.0019 | 0.0024 | 0.0032 | 0.0041 | 98% |
| Ti–Br | 2.344 | 1 | 0.0016 | 0.0017 | 0.0020 | 0.0026 | 0.0035 | 0.0045 | 97% |

Where a shell is narrow, a measurement sees its thermal σ² and the static variance of its lengths added together. By kind, and split at any gap of over 0.2 Å, these are:

| Pair | Contacts in the primitive cell | Mean length (Å) | Static variance (Å²) | Thermal σ² at 20 K (Å²) | At 300 K | Range of lengths (Å) | Range of σ² at 300 K |
| --- | --- | --- | --- | --- | --- | --- | --- |
| Na–Cl | 11 | 2.808 | 0.0083 | 0.0082 | 0.0299 | 2.660 to 2.995 | 0.0143 to 0.0632 |
| Na–Br | 1 | 3.047 | 0.0000 | 0.0086 | 0.0416 | 3.047 to 3.047 | 0.0416 to 0.0416 |
| Al–Cl | 23 | 2.156 | 0.0063 | 0.0024 | 0.0033 | 2.063 to 2.297 | 0.0023 to 0.0053 |
| Al–Br | 1 | 2.231 | 0.0000 | 0.0019 | 0.0025 | 2.231 to 2.231 | 0.0025 to 0.0025 |
| Ti–Cl | 17 | 2.168 | 0.0001 | 0.0017 | 0.0022 | 2.157 to 2.203 | 0.0021 to 0.0025 |
| Ti–Br | 7 | 2.314 | 0.0002 | 0.0015 | 0.0023 | 2.299 to 2.344 | 0.0022 to 0.0026 |

#### Pair distribution

Every pair within 13.5 Å adds a Gaussian of variance σ² at its distance. With ρᵢⱼ(r) the pairs of two elements per Å and per atom, each counted from both of its atoms, ρ the atoms per Å³ and w an element's weight, G(r) = Σ wᵢ·wⱼ·ρᵢⱼ(r)/(⟨w⟩²·r) − 4πr·ρ. Here ρ = 1/30.194. For X-rays w is taken as the atomic number, and for neutrons it is the natural element's scattering length in pymatgen's table. That length is negative for Ti, whose pairs with the other elements give negative peaks. At 300 K, in 1/Å²:

| r (Å) | X-rays | neutrons |
| --- | --- | --- |
| 1.20 | −0.50 | −0.50 |
| 1.30 | −0.54 | −0.54 |
| 1.40 | −0.58 | −0.58 |
| 1.50 | −0.62 | −0.62 |
| 1.60 | −0.67 | −0.67 |
| 1.70 | −0.71 | −0.71 |
| 1.80 | −0.75 | −0.75 |
| 1.90 | −0.79 | −0.79 |
| 2.00 | −0.62 | −0.60 |
| 2.10 | 1.06 | −0.21 |
| 2.20 | 1.61 | −1.49 |
| 2.30 | 1.13 | −1.00 |
| 2.40 | −0.55 | −0.99 |
| 2.50 | −0.99 | −0.97 |
| 2.60 | −0.97 | −0.93 |
| 2.70 | −0.96 | −0.89 |
| 2.80 | −0.98 | −0.90 |
| 2.90 | −1.02 | −0.93 |
| 3.00 | −1.04 | −0.93 |
| 3.10 | −0.98 | −0.78 |
| 3.20 | −0.76 | −0.34 |
| 3.30 | −0.27 | 0.65 |
| 3.40 | 0.60 | 2.30 |
| 3.50 | 1.57 | 3.81 |
| 3.60 | 2.07 | 3.97 |
| 3.70 | 1.83 | 2.90 |
| 3.80 | 1.23 | 1.77 |
| 3.90 | 0.72 | 1.07 |
| 4.00 | 0.42 | 0.64 |
| 4.10 | 0.25 | 0.30 |
| 4.20 | 0.13 | 0.00 |
| 4.30 | 0.02 | −0.26 |
| 4.40 | −0.09 | −0.50 |
| 4.50 | −0.22 | −0.70 |
| 4.60 | −0.35 | −0.87 |
| 4.70 | −0.49 | −1.01 |
| 4.80 | −0.61 | −1.12 |
| 4.90 | −0.69 | −1.20 |
| 5.00 | −0.72 | −1.23 |
| 5.10 | −0.68 | −1.21 |
| 5.20 | −0.58 | −1.15 |
| 5.30 | −0.44 | −1.03 |
| 5.40 | −0.29 | −0.90 |
| 5.50 | −0.17 | −0.76 |
| 5.60 | −0.09 | −0.60 |
| 5.70 | −0.02 | −0.40 |
| 5.80 | 0.06 | −0.15 |
| 5.90 | 0.13 | 0.13 |
| 6.00 | 0.21 | 0.40 |
| 6.10 | 0.29 | 0.63 |
| 6.20 | 0.35 | 0.80 |
| 6.30 | 0.41 | 0.92 |
| 6.40 | 0.45 | 1.01 |
| 6.50 | 0.47 | 1.07 |
| 6.60 | 0.47 | 1.10 |
| 6.70 | 0.47 | 1.09 |
| 6.80 | 0.45 | 1.05 |
| 6.90 | 0.43 | 0.97 |
| 7.00 | 0.40 | 0.84 |
| 7.10 | 0.36 | 0.69 |
| 7.20 | 0.29 | 0.51 |
| 7.30 | 0.20 | 0.29 |
| 7.40 | 0.10 | 0.04 |
| 7.50 | −0.03 | −0.22 |
| 7.60 | −0.15 | −0.47 |
| 7.70 | −0.28 | −0.70 |
| 7.80 | −0.38 | −0.89 |
| 7.90 | −0.47 | −1.03 |
| 8.00 | −0.54 | −1.12 |

#### Kinetic energies and isotopes

An atom's kinetic energy K is half of its share of every mode's energy, and its mean force constant is its mass times its mean square angular frequency. K exceeds the classical 3kT/2 by an amount that, when hot, goes as the force constant over the mass, so among one element's sites the stiffest draws the heavy isotopes most. Modes too soft to count elsewhere are given their classical energy here. For a nominal isotope one unit heavier than the element's mean mass m, whether or not it has one, ln β = (K/kT − 3/2)/(m + 1), to first order in the mass. For the first site below at 300 K that is (40.457/25.852 − 1.5)/(22.99 + 1) = 2.71×10⁻³. Between two phases at equilibrium the difference of their 1000 ln β is the vibrational part of the fractionation, per thousand. In the heaviest elements the nucleus's size matters more.

| Element | Atoms | Nearest neighbour (Å) | K at 20 K (meV) | K at 300 K | K at 600 K | Force constant (N/m) | 1000 ln β at 300 K | At 600 K |
| --- | --- | --- | --- | --- | --- | --- | --- | --- |
| Na | 1 | 2.725 | 13.171 | 40.457 | 78.404 | 31 | 2.71 | 0.68 |
| Na | 1 | 2.660 | 12.911 | 40.487 | 78.421 | 32 | 2.76 | 0.70 |
| Al | 1 | 2.081 | 33.960 | 50.543 | 83.868 | 277 | 16.26 | 4.36 |
| Al | 1 | 2.066 | 33.628 | 50.256 | 83.708 | 270 | 15.87 | 4.25 |
| Al | 1 | 2.075 | 34.007 | 50.508 | 83.846 | 276 | 16.22 | 4.35 |
| Al | 1 | 2.079 | 34.066 | 50.586 | 83.892 | 278 | 16.32 | 4.38 |
| Al | 1 | 2.063 | 33.846 | 50.357 | 83.762 | 272 | 16.01 | 4.29 |
| Al | 1 | 2.121 | 33.464 | 49.808 | 83.421 | 257 | 15.25 | 4.05 |
| Cl | 1 | 2.100 | 15.717 | 42.191 | 79.350 | 103 | 3.62 | 0.95 |
| Cl | 1 | 2.170 | 15.052 | 42.159 | 79.330 | 101 | 3.59 | 0.94 |
| Cl | 1 | 2.075 | 15.183 | 42.331 | 79.440 | 108 | 3.77 | 1.00 |
| Cl | 1 | 2.168 | 14.477 | 42.096 | 79.300 | 100 | 3.52 | 0.93 |
| Cl | 1 | 2.109 | 16.380 | 42.318 | 79.411 | 106 | 3.76 | 0.98 |
| Cl | 1 | 2.232 | 17.525 | 42.353 | 79.396 | 104 | 3.79 | 0.98 |
| Cl | 1 | 2.125 | 15.326 | 41.981 | 79.231 | 96 | 3.40 | 0.89 |
| Cl | 1 | 2.157 | 15.671 | 42.331 | 79.424 | 107 | 3.77 | 0.99 |
| Cl | 1 | 2.118 | 15.110 | 42.055 | 79.274 | 98 | 3.48 | 0.91 |
| Cl | 1 | 2.162 | 15.260 | 42.249 | 79.380 | 104 | 3.68 | 0.97 |
| Cl | 1 | 2.081 | 14.691 | 42.187 | 79.362 | 104 | 3.62 | 0.96 |
| Cl | 1 | 2.168 | 15.197 | 42.174 | 79.338 | 102 | 3.60 | 0.95 |
| Cl | 1 | 2.176 | 14.401 | 42.007 | 79.250 | 97 | 3.43 | 0.90 |
| Cl | 1 | 2.168 | 14.733 | 42.092 | 79.297 | 100 | 3.52 | 0.92 |
| Cl | 1 | 2.066 | 15.152 | 42.409 | 79.488 | 111 | 3.85 | 1.03 |
| Cl | 1 | 2.117 | 14.859 | 42.000 | 79.246 | 97 | 3.42 | 0.90 |
| Cl | 1 | 2.220 | 17.958 | 42.509 | 79.479 | 109 | 3.96 | 1.02 |
| Cl | 1 | 2.100 | 15.165 | 42.111 | 79.310 | 100 | 3.54 | 0.93 |
| Cl | 1 | 2.166 | 15.647 | 42.240 | 79.372 | 104 | 3.67 | 0.96 |
| Cl | 1 | 2.170 | 14.512 | 42.104 | 79.304 | 100 | 3.53 | 0.93 |
| Cl | 1 | 2.162 | 14.957 | 42.199 | 79.355 | 103 | 3.63 | 0.95 |
| Cl | 1 | 2.121 | 15.391 | 42.010 | 79.247 | 97 | 3.43 | 0.90 |
| Cl | 1 | 2.224 | 17.924 | 42.549 | 79.500 | 110 | 4.00 | 1.03 |
| Cl | 1 | 2.203 | 14.277 | 41.774 | 79.119 | 89 | 3.18 | 0.83 |
| Cl | 1 | 2.130 | 14.818 | 41.878 | 79.175 | 92 | 3.29 | 0.86 |
| Cl | 1 | 2.157 | 15.320 | 42.278 | 79.397 | 105 | 3.71 | 0.98 |
| Cl | 1 | 2.119 | 15.124 | 42.023 | 79.257 | 97 | 3.44 | 0.90 |
| Cl | 1 | 2.162 | 14.682 | 42.216 | 79.365 | 104 | 3.65 | 0.96 |
| Cl | 1 | 2.079 | 14.895 | 42.232 | 79.387 | 105 | 3.67 | 0.97 |
| Cl | 1 | 2.168 | 14.944 | 42.166 | 79.335 | 102 | 3.60 | 0.94 |
| Cl | 1 | 2.169 | 15.082 | 42.181 | 79.342 | 102 | 3.61 | 0.95 |
| Cl | 1 | 2.166 | 14.373 | 42.081 | 79.293 | 99 | 3.50 | 0.92 |
| Cl | 1 | 2.166 | 14.847 | 42.193 | 79.351 | 103 | 3.62 | 0.95 |
| Cl | 1 | 2.063 | 15.714 | 42.499 | 79.535 | 114 | 3.95 | 1.05 |
| Cl | 1 | 2.120 | 15.771 | 42.158 | 79.324 | 101 | 3.59 | 0.94 |
| Cl | 1 | 2.229 | 18.004 | 42.460 | 79.451 | 108 | 3.91 | 1.01 |
| Ti | 1 | 2.162 | 28.828 | 48.348 | 82.655 | 396 | 7.57 | 2.02 |
| Ti | 1 | 2.162 | 28.541 | 47.882 | 82.380 | 374 | 7.21 | 1.91 |
| Ti | 1 | 2.157 | 28.518 | 47.536 | 82.176 | 357 | 6.93 | 1.83 |
| Ti | 1 | 2.162 | 28.691 | 47.598 | 82.208 | 360 | 6.98 | 1.84 |
| Ti | 1 | 2.168 | 28.825 | 47.988 | 82.438 | 378 | 7.29 | 1.93 |
| Ti | 1 | 2.157 | 28.508 | 47.849 | 82.360 | 372 | 7.18 | 1.90 |
| Br | 1 | 2.315 | 8.784 | 40.095 | 78.234 | 87 | 0.63 | 0.16 |
| Br | 1 | 2.344 | 8.715 | 39.981 | 78.172 | 79 | 0.58 | 0.15 |
| Br | 1 | 2.299 | 9.205 | 40.184 | 78.280 | 93 | 0.67 | 0.17 |
| Br | 1 | 2.309 | 9.065 | 40.136 | 78.255 | 89 | 0.65 | 0.17 |
| Br | 1 | 2.323 | 8.571 | 40.031 | 78.200 | 82 | 0.60 | 0.15 |
| Br | 1 | 2.231 | 9.041 | 40.150 | 78.266 | 91 | 0.66 | 0.17 |
| Br | 1 | 2.305 | 8.985 | 40.146 | 78.261 | 90 | 0.65 | 0.17 |
| Br | 1 | 2.300 | 9.062 | 40.191 | 78.284 | 93 | 0.68 | 0.17 |

### Ordering F3-751

The phonons are the learned potential's, from a supercell of 1334 atoms and a mesh of 8×6×6 wave vectors. Distances are those of its static structure, with no thermal expansion.

#### Near contacts

Each row is a set of contacts that symmetry makes equal, in the first shell of its two elements. Two elements are listed if their shortest distance is within 1.25 times the larger of their nearest-neighbour distances. A shell ends at the widest gap in their distances that begins within 1.35 times the shortest. σ² is in Å². The last column is the share of the two atoms' separate motion at 300 K that their moving together removes.

| Pair | Length (Å) | In the primitive cell | σ² at 20 K | σ² at 100 K | σ² at 200 K | σ² at 300 K | σ² at 450 K | σ² at 600 K | Correlation |
| --- | --- | --- | --- | --- | --- | --- | --- | --- | --- |
| Na–Cl | 2.683 | 1 | 0.0060 | 0.0075 | 0.0113 | 0.0159 | 0.0230 | 0.0303 | 85% |
| Na–Cl | 2.732 | 1 | 0.0068 | 0.0088 | 0.0138 | 0.0196 | 0.0286 | 0.0378 | 86% |
| Na–Cl | 2.747 | 1 | 0.0069 | 0.0092 | 0.0146 | 0.0208 | 0.0304 | 0.0401 | 81% |
| Na–Cl | 2.819 | 1 | 0.0082 | 0.0117 | 0.0194 | 0.0280 | 0.0411 | 0.0545 | 73% |
| Na–Cl | 2.821 | 1 | 0.0086 | 0.0124 | 0.0208 | 0.0300 | 0.0443 | 0.0587 | 80% |
| Na–Cl | 2.832 | 1 | 0.0085 | 0.0122 | 0.0205 | 0.0297 | 0.0437 | 0.0579 | 76% |
| Na–Cl | 2.845 | 1 | 0.0086 | 0.0131 | 0.0222 | 0.0321 | 0.0474 | 0.0629 | 76% |
| Na–Cl | 2.846 | 1 | 0.0090 | 0.0136 | 0.0232 | 0.0337 | 0.0498 | 0.0660 | 74% |
| Na–Cl | 2.928 | 1 | 0.0101 | 0.0174 | 0.0308 | 0.0451 | 0.0669 | 0.0888 | 63% |
| Na–Cl | 2.952 | 1 | 0.0114 | 0.0205 | 0.0369 | 0.0541 | 0.0804 | 0.1068 | 65% |
| Na–Br | 2.949 | 1 | 0.0071 | 0.0108 | 0.0184 | 0.0268 | 0.0395 | 0.0524 | 74% |
| Na–Br | 3.157 | 1 | 0.0110 | 0.0233 | 0.0434 | 0.0641 | 0.0956 | 0.1271 | 56% |
| Al–Cl | 2.064 | 1 | 0.0020 | 0.0020 | 0.0020 | 0.0023 | 0.0028 | 0.0034 | 99% |
| Al–Cl | 2.067 | 1 | 0.0020 | 0.0020 | 0.0021 | 0.0023 | 0.0028 | 0.0034 | 97% |
| Al–Cl | 2.073 | 1 | 0.0020 | 0.0020 | 0.0021 | 0.0023 | 0.0029 | 0.0035 | 97% |
| Al–Cl | 2.076 | 1 | 0.0020 | 0.0020 | 0.0021 | 0.0024 | 0.0029 | 0.0036 | 98% |
| Al–Cl | 2.077 | 1 | 0.0020 | 0.0020 | 0.0021 | 0.0024 | 0.0029 | 0.0036 | 97% |
| Al–Cl | 2.082 | 1 | 0.0020 | 0.0020 | 0.0021 | 0.0024 | 0.0030 | 0.0036 | 97% |
| Al–Cl | 2.098 | 1 | 0.0021 | 0.0021 | 0.0022 | 0.0025 | 0.0032 | 0.0039 | 97% |
| Al–Cl | 2.102 | 1 | 0.0021 | 0.0021 | 0.0023 | 0.0026 | 0.0032 | 0.0040 | 96% |
| Al–Cl | 2.114 | 1 | 0.0022 | 0.0022 | 0.0023 | 0.0026 | 0.0033 | 0.0041 | 97% |
| Al–Cl | 2.115 | 1 | 0.0022 | 0.0022 | 0.0023 | 0.0027 | 0.0034 | 0.0042 | 97% |
| Al–Cl | 2.118 | 1 | 0.0022 | 0.0022 | 0.0024 | 0.0027 | 0.0034 | 0.0042 | 97% |
| Al–Cl | 2.120 | 1 | 0.0022 | 0.0022 | 0.0024 | 0.0028 | 0.0035 | 0.0043 | 98% |
| Al–Cl | 2.120 | 1 | 0.0022 | 0.0022 | 0.0024 | 0.0027 | 0.0034 | 0.0042 | 97% |
| Al–Cl | 2.122 | 1 | 0.0022 | 0.0022 | 0.0024 | 0.0028 | 0.0035 | 0.0043 | 97% |
| Al–Cl | 2.124 | 1 | 0.0022 | 0.0022 | 0.0024 | 0.0028 | 0.0035 | 0.0043 | 97% |
| Al–Cl | 2.217 | 1 | 0.0027 | 0.0028 | 0.0032 | 0.0038 | 0.0051 | 0.0065 | 96% |
| Al–Cl | 2.220 | 1 | 0.0028 | 0.0028 | 0.0032 | 0.0039 | 0.0051 | 0.0065 | 95% |
| Al–Cl | 2.231 | 1 | 0.0029 | 0.0029 | 0.0033 | 0.0041 | 0.0055 | 0.0070 | 94% |
| Al–Cl | 2.237 | 1 | 0.0029 | 0.0029 | 0.0034 | 0.0042 | 0.0056 | 0.0071 | 96% |
| Al–Cl | 2.281 | 1 | 0.0032 | 0.0033 | 0.0039 | 0.0050 | 0.0068 | 0.0087 | 94% |
| Al–Cl | 2.290 | 1 | 0.0032 | 0.0034 | 0.0040 | 0.0051 | 0.0069 | 0.0089 | 92% |
| Al–Cl | 2.291 | 1 | 0.0033 | 0.0034 | 0.0041 | 0.0052 | 0.0071 | 0.0092 | 95% |
| Al–Cl | 2.297 | 1 | 0.0033 | 0.0035 | 0.0042 | 0.0053 | 0.0073 | 0.0094 | 93% |
| Al–Br | 2.286 | 1 | 0.0021 | 0.0022 | 0.0025 | 0.0030 | 0.0040 | 0.0051 | 97% |
| Ti–Cl | 2.155 | 1 | 0.0017 | 0.0017 | 0.0018 | 0.0021 | 0.0027 | 0.0034 | 98% |
| Ti–Cl | 2.158 | 1 | 0.0017 | 0.0017 | 0.0019 | 0.0021 | 0.0027 | 0.0034 | 98% |
| Ti–Cl | 2.160 | 1 | 0.0017 | 0.0017 | 0.0019 | 0.0022 | 0.0028 | 0.0034 | 98% |
| Ti–Cl | 2.160 | 1 | 0.0017 | 0.0017 | 0.0019 | 0.0021 | 0.0027 | 0.0034 | 98% |
| Ti–Cl | 2.160 | 1 | 0.0017 | 0.0017 | 0.0019 | 0.0022 | 0.0028 | 0.0035 | 98% |
| Ti–Cl | 2.161 | 1 | 0.0017 | 0.0017 | 0.0019 | 0.0022 | 0.0027 | 0.0034 | 98% |
| Ti–Cl | 2.163 | 1 | 0.0017 | 0.0017 | 0.0019 | 0.0022 | 0.0028 | 0.0035 | 98% |
| Ti–Cl | 2.167 | 1 | 0.0017 | 0.0018 | 0.0019 | 0.0022 | 0.0028 | 0.0035 | 98% |
| Ti–Cl | 2.168 | 1 | 0.0017 | 0.0018 | 0.0019 | 0.0022 | 0.0028 | 0.0035 | 97% |
| Ti–Cl | 2.169 | 1 | 0.0018 | 0.0018 | 0.0019 | 0.0022 | 0.0029 | 0.0036 | 98% |
| Ti–Cl | 2.169 | 1 | 0.0017 | 0.0018 | 0.0019 | 0.0022 | 0.0028 | 0.0035 | 98% |
| Ti–Cl | 2.169 | 1 | 0.0018 | 0.0018 | 0.0019 | 0.0022 | 0.0029 | 0.0036 | 98% |
| Ti–Cl | 2.171 | 1 | 0.0017 | 0.0018 | 0.0019 | 0.0022 | 0.0028 | 0.0035 | 99% |
| Ti–Cl | 2.172 | 1 | 0.0018 | 0.0018 | 0.0019 | 0.0022 | 0.0029 | 0.0036 | 99% |
| Ti–Cl | 2.174 | 1 | 0.0018 | 0.0018 | 0.0019 | 0.0023 | 0.0029 | 0.0036 | 98% |
| Ti–Cl | 2.178 | 1 | 0.0018 | 0.0018 | 0.0020 | 0.0023 | 0.0029 | 0.0037 | 98% |
| Ti–Cl | 2.207 | 1 | 0.0019 | 0.0019 | 0.0021 | 0.0025 | 0.0033 | 0.0041 | 98% |
| Ti–Br | 2.303 | 1 | 0.0015 | 0.0016 | 0.0018 | 0.0023 | 0.0030 | 0.0039 | 98% |
| Ti–Br | 2.304 | 1 | 0.0015 | 0.0016 | 0.0018 | 0.0022 | 0.0030 | 0.0038 | 98% |
| Ti–Br | 2.306 | 1 | 0.0015 | 0.0016 | 0.0018 | 0.0022 | 0.0030 | 0.0039 | 98% |
| Ti–Br | 2.309 | 1 | 0.0015 | 0.0016 | 0.0018 | 0.0023 | 0.0030 | 0.0039 | 98% |
| Ti–Br | 2.311 | 1 | 0.0015 | 0.0016 | 0.0018 | 0.0023 | 0.0031 | 0.0040 | 98% |
| Ti–Br | 2.321 | 1 | 0.0016 | 0.0016 | 0.0019 | 0.0024 | 0.0032 | 0.0041 | 99% |
| Ti–Br | 2.346 | 1 | 0.0016 | 0.0017 | 0.0021 | 0.0026 | 0.0035 | 0.0046 | 97% |

Where a shell is narrow, a measurement sees its thermal σ² and the static variance of its lengths added together. By kind, and split at any gap of over 0.2 Å, these are:

| Pair | Contacts in the primitive cell | Mean length (Å) | Static variance (Å²) | Thermal σ² at 20 K (Å²) | At 300 K | Range of lengths (Å) | Range of σ² at 300 K |
| --- | --- | --- | --- | --- | --- | --- | --- |
| Na–Cl | 10 | 2.821 | 0.0062 | 0.0084 | 0.0309 | 2.683 to 2.952 | 0.0159 to 0.0541 |
| Na–Br from 2.95 Å | 1 | 2.949 | 0.0000 | 0.0071 | 0.0268 | 2.949 to 2.949 | 0.0268 to 0.0268 |
| Na–Br from 3.16 Å | 1 | 3.157 | 0.0000 | 0.0110 | 0.0641 | 3.157 to 3.157 | 0.0641 to 0.0641 |
| Al–Cl | 23 | 2.154 | 0.0065 | 0.0024 | 0.0032 | 2.064 to 2.297 | 0.0023 to 0.0053 |
| Al–Br | 1 | 2.286 | 0.0000 | 0.0021 | 0.0030 | 2.286 to 2.286 | 0.0030 to 0.0030 |
| Ti–Cl | 17 | 2.168 | 0.0001 | 0.0017 | 0.0022 | 2.155 to 2.207 | 0.0021 to 0.0025 |
| Ti–Br | 7 | 2.314 | 0.0002 | 0.0015 | 0.0023 | 2.303 to 2.346 | 0.0022 to 0.0026 |

#### Pair distribution

Every pair within 13.5 Å adds a Gaussian of variance σ² at its distance. With ρᵢⱼ(r) the pairs of two elements per Å and per atom, each counted from both of its atoms, ρ the atoms per Å³ and w an element's weight, G(r) = Σ wᵢ·wⱼ·ρᵢⱼ(r)/(⟨w⟩²·r) − 4πr·ρ. Here ρ = 1/30.289. For X-rays w is taken as the atomic number, and for neutrons it is the natural element's scattering length in pymatgen's table. That length is negative for Ti, whose pairs with the other elements give negative peaks. At 300 K, in 1/Å²:

| r (Å) | X-rays | neutrons |
| --- | --- | --- |
| 1.20 | −0.50 | −0.50 |
| 1.30 | −0.54 | −0.54 |
| 1.40 | −0.58 | −0.58 |
| 1.50 | −0.62 | −0.62 |
| 1.60 | −0.66 | −0.66 |
| 1.70 | −0.70 | −0.70 |
| 1.80 | −0.75 | −0.75 |
| 1.90 | −0.79 | −0.79 |
| 2.00 | −0.60 | −0.58 |
| 2.10 | 1.07 | −0.20 |
| 2.20 | 1.49 | −1.53 |
| 2.30 | 1.21 | −0.97 |
| 2.40 | −0.53 | −0.99 |
| 2.50 | −0.99 | −0.98 |
| 2.60 | −0.98 | −0.95 |
| 2.70 | −0.96 | −0.91 |
| 2.80 | −0.97 | −0.91 |
| 2.90 | −0.99 | −0.92 |
| 3.00 | −0.99 | −0.90 |
| 3.10 | −0.94 | −0.75 |
| 3.20 | −0.73 | −0.32 |
| 3.30 | −0.24 | 0.66 |
| 3.40 | 0.63 | 2.31 |
| 3.50 | 1.63 | 3.85 |
| 3.60 | 2.14 | 4.02 |
| 3.70 | 1.89 | 2.95 |
| 3.80 | 1.27 | 1.78 |
| 3.90 | 0.76 | 1.05 |
| 4.00 | 0.44 | 0.60 |
| 4.10 | 0.23 | 0.25 |
| 4.20 | 0.08 | −0.06 |
| 4.30 | −0.06 | −0.31 |
| 4.40 | −0.19 | −0.53 |
| 4.50 | −0.31 | −0.71 |
| 4.60 | −0.43 | −0.87 |
| 4.70 | −0.55 | −1.01 |
| 4.80 | −0.64 | −1.12 |
| 4.90 | −0.70 | −1.20 |
| 5.00 | −0.70 | −1.24 |
| 5.10 | −0.64 | −1.22 |
| 5.20 | −0.54 | −1.16 |
| 5.30 | −0.41 | −1.04 |
| 5.40 | −0.28 | −0.89 |
| 5.50 | −0.19 | −0.74 |
| 5.60 | −0.12 | −0.58 |
| 5.70 | −0.06 | −0.37 |
| 5.80 | 0.03 | −0.11 |
| 5.90 | 0.12 | 0.18 |
| 6.00 | 0.22 | 0.46 |
| 6.10 | 0.30 | 0.68 |
| 6.20 | 0.37 | 0.84 |
| 6.30 | 0.41 | 0.93 |
| 6.40 | 0.43 | 0.99 |
| 6.50 | 0.44 | 1.01 |
| 6.60 | 0.43 | 1.01 |
| 6.70 | 0.42 | 0.98 |
| 6.80 | 0.41 | 0.91 |
| 6.90 | 0.40 | 0.81 |
| 7.00 | 0.39 | 0.70 |
| 7.10 | 0.36 | 0.57 |
| 7.20 | 0.30 | 0.42 |
| 7.30 | 0.22 | 0.25 |
| 7.40 | 0.11 | 0.06 |
| 7.50 | −0.02 | −0.15 |
| 7.60 | −0.14 | −0.36 |
| 7.70 | −0.25 | −0.57 |
| 7.80 | −0.35 | −0.75 |
| 7.90 | −0.43 | −0.90 |
| 8.00 | −0.49 | −1.01 |

#### Kinetic energies and isotopes

An atom's kinetic energy K is half of its share of every mode's energy, and its mean force constant is its mass times its mean square angular frequency. K exceeds the classical 3kT/2 by an amount that, when hot, goes as the force constant over the mass, so among one element's sites the stiffest draws the heavy isotopes most. Modes too soft to count elsewhere are given their classical energy here. For a nominal isotope one unit heavier than the element's mean mass m, whether or not it has one, ln β = (K/kT − 3/2)/(m + 1), to first order in the mass. For the first site below at 300 K that is (40.325/25.852 − 1.5)/(22.99 + 1) = 2.49×10⁻³. Between two phases at equilibrium the difference of their 1000 ln β is the vibrational part of the fractionation, per thousand. In the heaviest elements the nucleus's size matters more.

| Element | Atoms | Nearest neighbour (Å) | K at 20 K (meV) | K at 300 K | K at 600 K | Force constant (N/m) | 1000 ln β at 300 K | At 600 K |
| --- | --- | --- | --- | --- | --- | --- | --- | --- |
| Na | 1 | 2.732 | 12.670 | 40.325 | 78.337 | 29 | 2.49 | 0.63 |
| Na | 1 | 2.683 | 12.420 | 40.351 | 78.352 | 29 | 2.54 | 0.64 |
| Al | 1 | 2.082 | 33.993 | 50.535 | 83.862 | 277 | 16.25 | 4.36 |
| Al | 1 | 2.067 | 33.619 | 50.246 | 83.702 | 270 | 15.85 | 4.25 |
| Al | 1 | 2.073 | 33.548 | 49.990 | 83.543 | 262 | 15.50 | 4.14 |
| Al | 1 | 2.077 | 34.093 | 50.611 | 83.907 | 279 | 16.36 | 4.39 |
| Al | 1 | 2.064 | 33.789 | 50.327 | 83.746 | 272 | 15.97 | 4.28 |
| Al | 1 | 2.076 | 34.029 | 50.498 | 83.837 | 276 | 16.20 | 4.34 |
| Cl | 1 | 2.102 | 15.891 | 42.200 | 79.353 | 103 | 3.63 | 0.95 |
| Cl | 1 | 2.174 | 14.937 | 42.085 | 79.290 | 99 | 3.51 | 0.92 |
| Cl | 1 | 2.073 | 15.125 | 42.340 | 79.448 | 109 | 3.78 | 1.00 |
| Cl | 1 | 2.172 | 14.554 | 42.060 | 79.279 | 99 | 3.48 | 0.91 |
| Cl | 1 | 2.168 | 14.830 | 42.115 | 79.308 | 100 | 3.54 | 0.93 |
| Cl | 1 | 2.114 | 16.040 | 42.197 | 79.347 | 102 | 3.63 | 0.95 |
| Cl | 1 | 2.237 | 17.401 | 42.332 | 79.385 | 104 | 3.77 | 0.97 |
| Cl | 1 | 2.207 | 14.022 | 41.715 | 79.087 | 87 | 3.12 | 0.81 |
| Cl | 1 | 2.124 | 15.271 | 42.006 | 79.245 | 96 | 3.43 | 0.90 |
| Cl | 1 | 2.158 | 15.416 | 42.313 | 79.415 | 106 | 3.75 | 0.99 |
| Cl | 1 | 2.122 | 15.233 | 42.043 | 79.265 | 98 | 3.47 | 0.91 |
| Cl | 1 | 2.155 | 14.992 | 42.293 | 79.407 | 106 | 3.73 | 0.98 |
| Cl | 1 | 2.160 | 15.082 | 42.250 | 79.382 | 105 | 3.68 | 0.97 |
| Cl | 1 | 2.082 | 14.886 | 42.183 | 79.359 | 104 | 3.61 | 0.96 |
| Cl | 1 | 2.169 | 14.992 | 42.136 | 79.318 | 101 | 3.56 | 0.94 |
| Cl | 1 | 2.161 | 14.727 | 42.197 | 79.355 | 103 | 3.63 | 0.95 |
| Cl | 1 | 2.178 | 14.446 | 41.996 | 79.243 | 96 | 3.41 | 0.90 |
| Cl | 1 | 2.067 | 15.407 | 42.427 | 79.496 | 112 | 3.87 | 1.03 |
| Cl | 1 | 2.115 | 15.022 | 42.031 | 79.262 | 98 | 3.45 | 0.91 |
| Cl | 1 | 2.220 | 18.012 | 42.474 | 79.460 | 108 | 3.92 | 1.01 |
| Cl | 1 | 2.098 | 15.093 | 42.116 | 79.314 | 101 | 3.54 | 0.93 |
| Cl | 1 | 2.167 | 15.349 | 42.207 | 79.355 | 103 | 3.64 | 0.95 |
| Cl | 1 | 2.076 | 14.912 | 42.282 | 79.415 | 107 | 3.72 | 0.99 |
| Cl | 1 | 2.171 | 14.849 | 42.136 | 79.319 | 101 | 3.56 | 0.94 |
| Cl | 1 | 2.163 | 15.155 | 42.227 | 79.369 | 104 | 3.66 | 0.96 |
| Cl | 1 | 2.120 | 15.226 | 42.026 | 79.256 | 97 | 3.45 | 0.90 |
| Cl | 1 | 2.217 | 18.347 | 42.671 | 79.564 | 114 | 4.13 | 1.07 |
| Cl | 1 | 2.160 | 15.390 | 42.242 | 79.376 | 104 | 3.68 | 0.97 |
| Cl | 1 | 2.120 | 15.175 | 42.028 | 79.259 | 97 | 3.45 | 0.90 |
| Cl | 1 | 2.160 | 14.758 | 42.255 | 79.387 | 105 | 3.69 | 0.97 |
| Cl | 1 | 2.077 | 15.277 | 42.302 | 79.424 | 107 | 3.74 | 0.99 |
| Cl | 1 | 2.169 | 15.240 | 42.196 | 79.349 | 103 | 3.63 | 0.95 |
| Cl | 1 | 2.169 | 14.683 | 42.058 | 79.278 | 98 | 3.48 | 0.91 |
| Cl | 1 | 2.064 | 15.490 | 42.450 | 79.509 | 112 | 3.90 | 1.04 |
| Cl | 1 | 2.118 | 15.708 | 42.149 | 79.321 | 101 | 3.58 | 0.94 |
| Cl | 1 | 2.231 | 18.048 | 42.507 | 79.476 | 109 | 3.96 | 1.02 |
| Ti | 1 | 2.168 | 28.671 | 47.590 | 82.201 | 359 | 6.98 | 1.84 |
| Ti | 1 | 2.160 | 28.558 | 47.903 | 82.393 | 375 | 7.22 | 1.91 |
| Ti | 1 | 2.155 | 28.535 | 48.201 | 82.574 | 390 | 7.46 | 1.99 |
| Ti | 1 | 2.163 | 28.672 | 47.917 | 82.399 | 375 | 7.23 | 1.92 |
| Ti | 1 | 2.160 | 28.893 | 48.013 | 82.453 | 380 | 7.31 | 1.94 |
| Ti | 1 | 2.160 | 28.381 | 47.495 | 82.153 | 356 | 6.90 | 1.82 |
| Br | 1 | 2.309 | 8.841 | 40.125 | 78.250 | 89 | 0.64 | 0.17 |
| Br | 1 | 2.321 | 8.490 | 40.043 | 78.207 | 83 | 0.60 | 0.16 |
| Br | 1 | 2.346 | 8.754 | 39.984 | 78.174 | 79 | 0.58 | 0.15 |
| Br | 1 | 2.286 | 8.977 | 40.003 | 78.185 | 80 | 0.59 | 0.15 |
| Br | 1 | 2.303 | 9.204 | 40.164 | 78.269 | 91 | 0.66 | 0.17 |
| Br | 1 | 2.304 | 9.327 | 40.182 | 78.279 | 92 | 0.67 | 0.17 |
| Br | 1 | 2.306 | 8.858 | 40.145 | 78.260 | 90 | 0.65 | 0.17 |
| Br | 1 | 2.311 | 8.942 | 40.116 | 78.244 | 88 | 0.64 | 0.16 |

### Limits

As a test, six supercells were drawn from the harmonic phonons' own distribution of displacements, with zero-point motion. This is the rms force that the harmonic constants miss in them, as a share of the whole, at the first of 100, 300 and 600 K where it passes 40%. The test's supercell is smaller than the phonons', and has harmonic constants of its own. A large share need not shift an element's mean frequency much.

| T (K) | All atoms of ordering F3-315 | Na | Al | Ti | Cl | Br |
| --- | --- | --- | --- | --- | --- | --- |
| 300 | 49% | 53% | 32% | 36% | 55% | 67% |

| T (K) | All atoms of ordering F3-168 | Na | Al | Ti | Cl | Br |
| --- | --- | --- | --- | --- | --- | --- |
| 300 | 52% | 54% | 32% | 38% | 59% | 71% |

| T (K) | All atoms of ordering F3-652 | Na | Al | Ti | Cl | Br |
| --- | --- | --- | --- | --- | --- | --- |
| 300 | 51% | 55% | 33% | 40% | 58% | 62% |

| T (K) | All atoms of ordering F3-751 | Na | Al | Ti | Cl | Br |
| --- | --- | --- | --- | --- | --- | --- |
| 300 | 54% | 55% | 35% | 42% | 60% | 67% |

The motion is harmonic, so the peaks are symmetric. These values have no error bar of their own. With the force constants interpolated between the supercell's own wave vectors, ordering F3-315 has imaginary modes down to 0.11i THz, which are left out of any sum that meets them. At q = (1/6, 0, 0) in the conventional cell's reciprocal axes, interpolation gives 0.11i THz, and a supercell that holds that wave vector gives 0.16 THz. So that mode is an artefact of the interpolation. With the force constants interpolated between the supercell's own wave vectors, ordering F3-168 has imaginary modes down to 0.13i THz, which are left out of any sum that meets them. At q = (1/8, −1/8, 0) in the conventional cell's reciprocal axes, interpolation gives 0.13i THz, and a supercell that holds that wave vector gives 0.15 THz. So that mode is an artefact of the interpolation. With the force constants interpolated between the supercell's own wave vectors, ordering F3-652 has imaginary modes down to 0.09i THz, which are left out of any sum that meets them. At q = (1/4, 1/8, 0) in the conventional cell's reciprocal axes, interpolation gives 0.09i THz, and a supercell that holds that wave vector gives 0.21 THz. So that mode is an artefact of the interpolation. For these phonons DFT's structure of ordering F3-751 was relaxed afresh in the learned potential, which changed it by 0.1% in volume and up to 0.73 Å in an atom's place. The phonons are those of the result, which can differ from the search's structure too. With the force constants interpolated between the supercell's own wave vectors, ordering F3-751 has imaginary modes down to 0.34i THz, which are left out of any sum that meets them. At q = (0, 0, 1/2) in the conventional cell's reciprocal axes, interpolation gives 0.34i THz, and a supercell that holds that wave vector gives 0.13i THz. So the potential has a weak instability there, and values that hang on the lowest modes are unsure. In ordering F3-315 49% of the rms force at 300 K isn't harmonic, so its values at that temperature and above are rough. In ordering F3-168 52% of the rms force at 300 K isn't harmonic, so its values at that temperature and above are rough. In ordering F3-652 51% of the rms force at 300 K isn't harmonic, so its values at that temperature and above are rough. In ordering F3-751 54% of the rms force at 300 K isn't harmonic, so its values at that temperature and above are rough. No separate long-range electric term is added to the phonons, so the splitting of longitudinal from transverse optical modes is missing at Γ and rough near it.

## Optical properties of NaTi3Al3Br4Cl18 in polymorph F3

Values are weighted means over 3 orderings of this polymorph, ordering F3-315 (P1) (44%), ordering F3-168 (P1) (21%) and ordering F3-652 (P1) (14%), which together stand for 78% of its weight at 300 K. Each one's share includes the orderings that it stands for, which have no DFT of their own.

### Ordering F3-315 (P1)

#### Set-up

The cell has 58 atoms, and these vectors in Å, which fix the axes x, y and z and all fractional coordinates: a₁ = (9.3142, 0.0214, 0.1055); a₂ = (1.5843, 13.2838, 0.0775); a₃ = (4.0217, 5.0131, 14.2357). The ground state is that of r²SCAN+rVV10 in VASP, at 600 eV on a 2×2×2 mesh, with 412 valence electrons.

```
       N       E                     dE             d eps       ncg     rms          rms(c)
DAV:   1    -0.549777461083E+03   -0.54978E+03   -0.10412E+01  7050   0.164E+01    0.764E+00
DAV:   2    -0.549505372972E+03    0.27209E+00   -0.19290E+00  7710   0.141E+01    0.568E+00
DAV:   3    -0.549164193019E+03    0.34118E+00   -0.42619E-01  7860   0.859E+00    0.342E+00
DAV:   4    -0.549161100346E+03    0.30927E-02   -0.14904E-01  7815   0.223E+00    0.688E-01
DAV:   5    -0.549160567964E+03    0.53238E-03   -0.43213E-02  7980   0.155E+00    0.560E-01
DAV:   6    -0.549156110652E+03    0.44573E-02   -0.56766E-03  7770   0.727E-01    0.315E-01
DAV:   7    -0.549155951489E+03    0.15916E-03   -0.33970E-03  7920   0.169E-01    0.935E-02
DAV:   8    -0.549155936537E+03    0.14952E-04   -0.22916E-04  6570   0.635E-02    0.607E-02
DAV:   9    -0.549155915622E+03    0.20914E-04   -0.16420E-05  3600   0.353E-02    0.182E-02
DAV:  10    -0.549155908483E+03    0.71393E-05   -0.12605E-05  3105   0.412E-02
   1 F= -.54915591E+03 E0= -.54915591E+03  d E =-.427775E-31
```

Its density was then held while many empty bands were found on other meshes. ε₂ is the sum of the squared dipoles of all the vertical transitions at each energy, integrated by tetrahedra, and ε₁ follows from it by the Kramers–Kronig relation. This treats electrons and holes as independent, so it has no excitons, no local fields and no transitions that need a phonon. These are the optical run's main settings.

```
ENCUT = 600
NBANDS = 682
ISMEAR = -5
SIGMA = 0.03
METAGGA = R2SCAN
LUSE_VDW = True
BPARAM = 11.95
CPARAM = 0.0093
ICHARG = 11
LOPTICS = True
OMEGAMAX = 120
NEDOS = 12001
CSHIFT = 1e-06
```

#### Convergence

On the 2×2×2 mesh VASP's real part begins with the static tensor:

```
  frequency dependent      REAL DIELECTRIC FUNCTION (independent particle, no local field effects) density-density
     E(ev)        X           Y           Z          XY          YZ          ZX
    0.000000    3.265304    3.382875    3.291977   -0.041199   -0.008745    0.007328
```

On the 3×2×2 mesh VASP's real part begins with the static tensor:

```
  frequency dependent      REAL DIELECTRIC FUNCTION (independent particle, no local field effects) density-density
     E(ev)        X           Y           Z          XY          YZ          ZX
    0.000000    3.315146    3.432232    3.340147   -0.043325   -0.004295    0.004769
```

| Mesh | Distinct points | Bands | Complete to (eV) | Least direct gap (eV) | ε₁(0) along x | Along y | Along z | Mean |
| --- | --- | --- | --- | --- | --- | --- | --- | --- |
| 2×2×2 | 8 | 720 | 25.45 | 3.044 | 3.265 | 3.383 | 3.292 | 3.313 |
| 3×2×2 | 8 | 720 | 25.42 | 3.044 | 3.315 | 3.432 | 3.340 | 3.363 |

A run is complete up to its top band's lowest level, measured from the valence top. VASP rounds the number of bands up to suit its processors, so two meshes can have unlike numbers. The finer mesh is the one used from here on. As a check, the static limit was also summed directly from the dipoles at the mesh's points, as ε = 1 + (8π e²/V) Σ w r²/ΔE, where r² is the squared dipole as a mean over x, y and z, with e² = 14.400 eV Å, V = 1752.47 Å³ and w each point's weight with its spins. That gives 3.294, against 3.363 from VASP. Up to 23 eV, where both runs are complete, this sum is 3.264 on the coarser mesh and 3.264 on the finer. The table shows how this sum and the oscillator strengths build up with the transitions' energy.

| Up to (eV) | ε₁(0) so far | Electrons' worth of strength |
| --- | --- | --- |
| 4 | 1.237 | 3.95 |
| 5 | 1.539 | 11.61 |
| 6 | 1.737 | 19.30 |
| 7 | 1.910 | 28.69 |
| 8 | 1.990 | 34.43 |
| 9 | 2.125 | 46.91 |
| 10 | 2.301 | 67.26 |
| 11 | 2.499 | 94.93 |
| 12 | 2.672 | 124.03 |
| 14 | 2.951 | 183.15 |
| 16 | 3.094 | 223.58 |
| 18 | 3.179 | 254.68 |
| 20 | 3.229 | 277.44 |
| 22 | 3.256 | 292.01 |
| 24 | 3.271 | 301.92 |
| 26 | 3.279 | 308.35 |
| 28 | 3.281 | 310.63 |
| 30 | 3.282 | 310.95 |
| all | 3.294 | 334.23 |

A complete set of bands would give about the cell's 412 electrons, so 78 are missing, all in transitions above 25.42 eV. One electron's strength at the energy ΔE adds (4π e² ħ²/mV)/ΔE² = 0.79 eV²/ΔE² to the static permittivity. So the permittivity here is too low, by at most 78 × 0.79/25.42² = 0.09, and by less as far as those transitions lie higher.

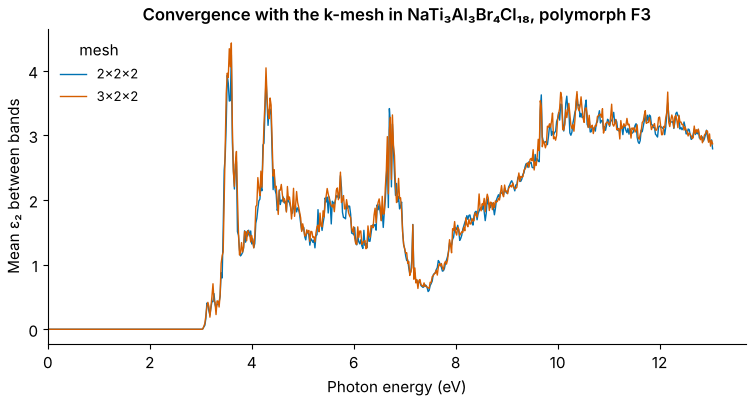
Ordering F3-315 (P1). The mean ε₂ of transitions between bands on each k-mesh, as calculated, with no shift and no further smoothing.

#### The gap

The band edges were sought on the finer mesh and in a further run at the held density, at Γ and at the band edges' own points. These are VASP's levels in eV round the gap, where the edges and the least direct gap lie.

```
 k-point     2 :       0.0000    0.5000    0.5000
  band No.  band energies     occupation
    205      -1.1244      2.00000
    206      -1.0531      2.00000
    207       1.9929      0.00000
    208       2.0113      0.00000
 k-point     3 :       0.3333    0.0000    0.0000
  band No.  band energies     occupation
    205      -1.1149      2.00000
    206      -1.0847      2.00000
    207       1.9833      0.00000
    208       2.0034      0.00000
 k-point     1 :       0.0000    0.0000    0.5000
  band No.  band energies     occupation
    205      -1.1355      2.00000
    206      -1.0572      2.00000
    207       1.9866      0.00000
    208       2.0087      0.00000
```

So r²SCAN+rVV10 has the valence top at (0, 0.5, 0.5) and the conduction bottom at (0.333, 0, 0), and its gap is 1.9833 − (-1.0531) = 3.036 eV. The least direct gap is 3.044 eV, at (0, 0, 0.5).

A semilocal functional tends to make gaps too narrow, so the levels were calculated again in the hybrid HSE06. A gap needs fewer k-points than a spectrum does. It was run at 500 eV on a 2×1×1 mesh, with the band edges' own points added at no weight where the mesh lacks them. r²SCAN was run first with the same settings and no rVV10, to give the starting orbitals and a gap to compare with.

```
 k-point     3 :       0.0000    0.5000    0.5000
  band No.  band energies     occupation
    205      -1.1206      2.00000
    206      -1.0497      2.00000
    207       1.9980      0.00000
    208       2.0164      0.00000
 k-point     2 :       0.5000    0.0000    0.0000
  band No.  band energies     occupation
    205      -1.1047      2.00000
    206      -1.0918      2.00000
    207       1.9878      0.00000
    208       2.0071      0.00000
```

Its gap is 1.9878 − (-1.0497) = 3.038 eV, and its least direct gap among these few points 3.048 eV. The hybrid then took these settings and cycles.

```
ENCUT = 500
NBANDS = 240
GGA = PE
LHFCALC = True
HFSCREEN = 0.20787
PRECFOCK = Fast
```

```
       N       E                     dE             d eps       ncg     rms          rms(c)
DAV:   1    -0.304252346650E+03   -0.30425E+03   -0.64775E+00  3024   0.189E+01    0.970E+00
DAV:   2    -0.304023025315E+03    0.22932E+00   -0.82021E-01  3520   0.545E+00    0.140E+01
DAV:   3    -0.304047128645E+03   -0.24103E-01   -0.25342E-01  3600   0.312E+00    0.114E+01
DAV:   4    -0.304047562670E+03   -0.43403E-03   -0.34781E-02  2976   0.714E-01    0.871E+00
DAV:   5    -0.304038851281E+03    0.87114E-02   -0.95984E-03  2144   0.756E-01    0.653E+00
DAV:   6    -0.304040303206E+03   -0.14519E-02   -0.14520E-02  2464   0.297E-01    0.488E+00
DAV:   7    -0.304039507106E+03    0.79610E-03   -0.59231E-04  1408   0.340E-01    0.365E+00
DAV:   8    -0.304039386211E+03    0.12089E-03   -0.91237E-04  1184   0.196E-01
   1 F= -.30403939E+03 E0= -.30403939E+03  d E =-.309185E-22
```

These are its levels at every point that was run.

```
 k-point     1 :       0.0000    0.0000    0.0000
  band No.  band energies     occupation
    205      -1.6031      2.00000
    206      -1.5270      2.00000
    207       2.4580      0.00000
    208       2.4790      0.00000
 k-point     2 :       0.5000    0.0000    0.0000
  band No.  band energies     occupation
    205      -1.5705      2.00000
    206      -1.5617      2.00000
    207       2.4542      0.00000
    208       2.4725      0.00000
 k-point     3 :       0.0000    0.5000    0.5000
  band No.  band energies     occupation
    205      -1.5909      2.00000
    206      -1.5208      2.00000
    207       2.4658      0.00000
    208       2.4819      0.00000
 k-point     4 :       0.3333    0.0000    0.0000
  band No.  band energies     occupation
    205      -1.5799      2.00000
    206      -1.5504      2.00000
    207       2.4550      0.00000
    208       2.4741      0.00000
```

The valence top lies at (0, 0.5, 0.5) and the conduction bottom at (0.5, 0, 0), so the gap is 2.4542 − (-1.5208) = 3.975 eV. Among these points the least direct gap is 3.985 eV, at Γ. At the same settings the hybrid thus changes the gap by +0.938 eV. Those settings, with no rVV10, a lower cutoff and fewer points, take the gap from r²SCAN+rVV10's 3.036 to 3.038 eV, which no error bar here covers. Against the gap of the spectrum's own bands, HSE06's lies 3.9750 − 3.0364 = 0.9386 eV higher. Moving all their empty levels up by that puts their least direct gap at 3.044 + 0.939 = 3.98 eV.

For an error bar both were run again on a 1×1×1 mesh. First r²SCAN, then HSE06:

```
 k-point     2 :       0.0000    0.5000    0.5000
  band No.  band energies     occupation
    205      -1.1208      2.00000
    206      -1.0485      2.00000
    207       2.0034      0.00000
    208       2.0217      0.00000
 k-point     3 :       0.3333    0.0000    0.0000
  band No.  band energies     occupation
    205      -1.1122      2.00000
    206      -1.0799      2.00000
    207       1.9940      0.00000
    208       2.0140      0.00000
```

```
 k-point     2 :       0.0000    0.5000    0.5000
  band No.  band energies     occupation
    205      -1.5988      2.00000
    206      -1.5289      2.00000
    207       2.4724      0.00000
    208       2.4883      0.00000
 k-point     3 :       0.3333    0.0000    0.0000
  band No.  band energies     occupation
    205      -1.5768      2.00000
    206      -1.5461      2.00000
    207       2.4592      0.00000
    208       2.4788      0.00000
```

Here the gaps are 1.9940 − (-1.0485) = 3.042 eV and 2.4592 − (-1.5289) = 3.988 eV, so the hybrid's change is +0.946 eV. HSE06's gaps on the two meshes differ by |3.9750 − 3.9881| = 0.0131 eV.

Heavy atoms' orbitals make up part of the band edges, so r²SCAN was also run with spinors and spin–orbit coupling, self-consistently on a 2×1×1 mesh with the band edges' own points added. Without the coupling it gave edges that are already printed above. These are the edges with it, where each level holds one electron.

```
 k-point     3 :       0.0000    0.5000    0.5000
  band No.  band energies     occupation
    409      -1.0694      1.00000
    410      -1.0694      1.00000
    411      -0.9937      1.00000
    412      -0.9937      1.00000
    413       2.0030      0.00000
    414       2.0030      0.00000
    415       2.0255      0.00000
    416       2.0255      0.00000
 k-point     2 :       0.5000    0.0000    0.0000
  band No.  band energies     occupation
    409      -1.0575      1.00000
    410      -1.0575      1.00000
    411      -1.0113      1.00000
    412      -1.0113      1.00000
    413       1.9932      0.00000
    414       1.9932      0.00000
    415       2.0155      0.00000
    416       2.0155      0.00000
```

The gap goes from 1.9878 − (-1.0497) = 3.038 eV to 1.9932 − (-0.9937) = 2.987 eV, a change of -0.051 eV. Added to HSE06's gap, that gives 3.92 eV. The spectrum below leaves the coupling out.

#### Which transitions are allowed

A transition's oscillator strength along an axis is f = ΔE |r|² / (ħ²/2m), with r the dipole between its two states, read from VASP's file WAVEDER. It is added up over degenerate levels, for one spin. ħ²/2m is 3.810 eV Å². Here and below, physical constants are CODATA's. V1 is the highest filled band and C1 the lowest empty one. Here a transition counts as allowed if f reaches 0.05 along some axis, as forbidden if it stays under 0.001, and as weak in between. These are the lowest at the points of the further run, among those from at most the 11 highest filled bands to at most the 7 lowest empty ones, with r²SCAN+rVV10's own energies.

At (0, 0, 0.5):

| ΔE (eV) | From | To | r² along x, y, z (Å²) | f along x | f along y | f along z | Kind |
| --- | --- | --- | --- | --- | --- | --- | --- |
| 3.044 | V1 (Br p 72% and Cl p 25%) | C1 (Ti d 87%) | 0.0000, 0.0025, 0.0000 | 0.0000 | 0.0020 | 0.0000 | weak |
| 3.066 | V1 (Br p 72% and Cl p 25%) | C2 (Ti d 87%) | 0.0000, 0.0002, 0.0047 | 0.0000 | 0.0001 | 0.0038 | weak |
| 3.122 | V2 (Br p 70% and Cl p 27%) | C1 (Ti d 87%) | 0.0026, 0.0343, 0.0001 | 0.0022 | 0.0281 | 0.0001 | weak |
| 3.127 | V3 (Br p 69% and Cl p 28%) | C1 (Ti d 87%) | 0.0011, 0.0020, 0.0002 | 0.0009 | 0.0016 | 0.0001 | weak |
| 3.132 | V1 (Br p 72% and Cl p 25%) | C3 (Ti d 86%) | 0.0001, 0.0035, 0.0000 | 0.0001 | 0.0029 | 0.0000 | weak |
| 3.138 | V4 (Br p 70% and Cl p 27%) | C1 (Ti d 87%) | 0.0000, 0.0048, 0.0026 | 0.0000 | 0.0040 | 0.0021 | weak |
| 3.144 | V2 (Br p 70% and Cl p 27%) | C2 (Ti d 87%) | 0.0109, 0.0026, 0.0003 | 0.0090 | 0.0022 | 0.0003 | weak |
| 3.149 | V3 (Br p 69% and Cl p 28%) | C2 (Ti d 87%) | 0.0000, 0.0065, 0.0007 | 0.0000 | 0.0054 | 0.0006 | weak |
| 3.151 | V1 (Br p 72% and Cl p 25%) | C4 (Ti d 86%) | 0.0003, 0.0016, 0.0000 | 0.0003 | 0.0013 | 0.0000 | weak |
| 3.160 | V4 (Br p 70% and Cl p 27%) | C2 (Ti d 87%) | 0.0092, 0.0085, 0.0034 | 0.0076 | 0.0071 | 0.0028 | weak |
| 3.184 | V5 (Br p 62% and Cl p 36%) | C1 (Ti d 87%) | 0.0003, 0.0106, 0.0001 | 0.0002 | 0.0089 | 0.0001 | weak |
| 3.206 | V5 (Br p 62% and Cl p 36%) | C2 (Ti d 87%) | 0.0015, 0.0020, 0.0001 | 0.0012 | 0.0017 | 0.0001 | weak |

At (0, 0.5, 0.5):

| ΔE (eV) | From | To | r² along x, y, z (Å²) | f along x | f along y | f along z | Kind |
| --- | --- | --- | --- | --- | --- | --- | --- |
| 3.046 | V1 (Br p 70% and Cl p 27%) | C1 (Ti d 87%) | 0.0006, 0.0017, 0.0008 | 0.0004 | 0.0014 | 0.0006 | weak |
| 3.064 | V1 (Br p 70% and Cl p 27%) | C2 (Ti d 87%) | 0.0043, 0.0026, 0.0002 | 0.0035 | 0.0021 | 0.0002 | weak |
| 3.117 | V2 (Br p 71% and Cl p 26%) | C1 (Ti d 87%) | 0.0012, 0.0033, 0.0015 | 0.0010 | 0.0027 | 0.0012 | weak |
| 3.123 | V1 (Br p 70% and Cl p 27%) | C3 (Ti d 86%) | 0.0001, 0.0049, 0.0001 | 0.0001 | 0.0040 | 0.0001 | weak |
| 3.134 | V3 (Br p 69% and Cl p 28%) | C1 (Ti d 87%) | 0.0008, 0.0067, 0.0001 | 0.0006 | 0.0055 | 0.0001 | weak |
| 3.136 | V2 (Br p 71% and Cl p 26%) | C2 (Ti d 87%) | 0.0072, 0.0041, 0.0012 | 0.0059 | 0.0034 | 0.0010 | weak |
| 3.145 | V1 (Br p 70% and Cl p 27%) | C4 (Ti d 87%) | 0.0000, 0.0040, 0.0008 | 0.0000 | 0.0033 | 0.0006 | weak |
| 3.152 | V3 (Br p 69% and Cl p 28%) | C2 (Ti d 87%) | 0.0014, 0.0056, 0.0009 | 0.0012 | 0.0046 | 0.0007 | weak |
| 3.157 | V4 (Br p 68% and Cl p 29%) | C1 (Ti d 87%) | 0.0001, 0.0135, 0.0002 | 0.0001 | 0.0112 | 0.0002 | weak |
| 3.175 | V4 (Br p 68% and Cl p 29%) | C2 (Ti d 87%) | 0.0019, 0.0001, 0.0012 | 0.0016 | 0.0001 | 0.0010 | weak |
| 3.188 | V5 (Br p 69% and Cl p 29%) | C1 (Ti d 87%) | 0.0010, 0.0029, 0.0021 | 0.0008 | 0.0024 | 0.0017 | weak |
| 3.195 | V2 (Br p 71% and Cl p 26%) | C3 (Ti d 86%) | 0.0000, 0.0027, 0.0004 | 0.0000 | 0.0022 | 0.0003 | weak |

At (0.333, 0, 0):

| ΔE (eV) | From | To | r² along x, y, z (Å²) | f along x | f along y | f along z | Kind |
| --- | --- | --- | --- | --- | --- | --- | --- |
| 3.068 | V1 (Br p 72% and Cl p 24%) | C1 (Ti d 87%) | 0.0012, 0.0079, 0.0001 | 0.0009 | 0.0064 | 0.0001 | weak |
| 3.088 | V1 (Br p 72% and Cl p 24%) | C2 (Ti d 87%) | 0.0007, 0.0017, 0.0027 | 0.0006 | 0.0014 | 0.0022 | weak |
| 3.098 | V2 (Br p 71% and Cl p 27%) | C1 (Ti d 87%) | 0.0069, 0.0381, 0.0003 | 0.0056 | 0.0310 | 0.0002 | weak |
| 3.118 | V2 (Br p 71% and Cl p 27%) | C2 (Ti d 87%) | 0.0045, 0.0012, 0.0004 | 0.0037 | 0.0010 | 0.0003 | weak |
| 3.126 | V3 (Br p 68% and Cl p 28%) | C1 (Ti d 87%) | 0.0090, 0.0232, 0.0009 | 0.0074 | 0.0190 | 0.0007 | weak |
| 3.146 | V3 (Br p 68% and Cl p 28%) | C2 (Ti d 87%) | 0.0057, 0.0096, 0.0009 | 0.0047 | 0.0079 | 0.0008 | weak |
| 3.151 | V4 (Br p 67% and Cl p 31%) | C1 (Ti d 87%) | 0.0026, 0.0034, 0.0016 | 0.0022 | 0.0028 | 0.0014 | weak |
| 3.156 | V1 (Br p 72% and Cl p 24%) | C3 (Ti d 86%) | 0.0021, 0.0015, 0.0013 | 0.0017 | 0.0013 | 0.0010 | weak |
| 3.171 | V4 (Br p 67% and Cl p 31%) | C2 (Ti d 87%) | 0.0002, 0.0012, 0.0007 | 0.0001 | 0.0010 | 0.0006 | forbidden |
| 3.173 | V1 (Br p 72% and Cl p 24%) | C4 (Ti d 86%) | 0.0079, 0.0024, 0.0001 | 0.0066 | 0.0020 | 0.0001 | weak |
| 3.174 | V5 (Br p 65% and Cl p 32%) | C1 (Ti d 87%) | 0.0016, 0.0090, 0.0001 | 0.0014 | 0.0075 | 0.0001 | weak |
| 3.186 | V2 (Br p 71% and Cl p 27%) | C3 (Ti d 86%) | 0.0015, 0.0162, 0.0014 | 0.0013 | 0.0135 | 0.0012 | weak |

At Γ:

| ΔE (eV) | From | To | r² along x, y, z (Å²) | f along x | f along y | f along z | Kind |
| --- | --- | --- | --- | --- | --- | --- | --- |
| 3.047 | V1 (Br p 72% and Cl p 25%) | C1 (Ti d 87%) | 0.0000, 0.0006, 0.0000 | 0.0000 | 0.0004 | 0.0000 | forbidden |
| 3.069 | V1 (Br p 72% and Cl p 25%) | C2 (Ti d 87%) | 0.0000, 0.0000, 0.0022 | 0.0000 | 0.0000 | 0.0018 | weak |
| 3.123 | V2 (Br p 70% and Cl p 27%) | C1 (Ti d 87%) | 0.0040, 0.0186, 0.0003 | 0.0033 | 0.0152 | 0.0003 | weak |
| 3.130 | V3 (Br p 71% and Cl p 26%) | C1 (Ti d 87%) | 0.0001, 0.0276, 0.0001 | 0.0001 | 0.0227 | 0.0001 | weak |
| 3.135 | V1 (Br p 72% and Cl p 25%) | C3 (Ti d 86%) | 0.0001, 0.0013, 0.0000 | 0.0001 | 0.0011 | 0.0000 | weak |
| 3.135 | V4 (Br p 68% and Cl p 30%) | C1 (Ti d 87%) | 0.0001, 0.0014, 0.0030 | 0.0001 | 0.0012 | 0.0025 | weak |
| 3.145 | V2 (Br p 70% and Cl p 27%) | C2 (Ti d 87%) | 0.0102, 0.0076, 0.0027 | 0.0084 | 0.0063 | 0.0022 | weak |
| 3.151 | V3 (Br p 71% and Cl p 26%) | C2 (Ti d 87%) | 0.0082, 0.0001, 0.0001 | 0.0067 | 0.0001 | 0.0001 | weak |
| 3.154 | V1 (Br p 72% and Cl p 25%) | C4 (Ti d 86%) | 0.0005, 0.0009, 0.0003 | 0.0004 | 0.0008 | 0.0002 | forbidden |
| 3.157 | V4 (Br p 68% and Cl p 30%) | C2 (Ti d 87%) | 0.0013, 0.0034, 0.0002 | 0.0011 | 0.0028 | 0.0002 | weak |
| 3.168 | V5 (Br p 65% and Cl p 32%) | C1 (Ti d 87%) | 0.0008, 0.0106, 0.0001 | 0.0006 | 0.0088 | 0.0001 | weak |
| 3.189 | V5 (Br p 65% and Cl p 32%) | C2 (Ti d 87%) | 0.0006, 0.0028, 0.0015 | 0.0005 | 0.0023 | 0.0012 | weak |

The lowest transition, at (0, 0, 0.5), goes from Br p 72% and Cl p 25% to Ti d 87%. It is weak, with f = 0.002 along y. The lowest allowed one at the points listed lies 0.172 eV higher, at (0, 0, 0.5).

#### The spectrum

These are rows of VASP's imaginary part, every 0.1 eV and then every 0.5, on the 3×2×2 mesh, from just under the gap, before any shift.

```
  frequency dependent IMAGINARY DIELECTRIC FUNCTION (independent particle, no local field effects) density-density
     E(ev)      X         Y         Z        XY        YZ        ZX
    2.800000    0.000000    0.000000    0.000000    0.000000    0.000000    0.000000
    2.900000    0.000000    0.000000    0.000000    0.000000    0.000000    0.000000
    3.000000    0.000000    0.000000    0.000000    0.000000    0.000000    0.000000
    3.100000    0.101470    0.494663    0.007686   -0.193095    0.046470   -0.014141
    3.200000    0.150857    0.654407    0.321459   -0.219247   -0.341067    0.137252
    3.300000    0.077813    0.495404    0.231720   -0.058018   -0.126270    0.031418
    3.400000    0.339671    1.922604    0.711930   -0.482403   -0.491282    0.083642
    3.500000    1.991083    5.931500    3.065977   -1.702814   -0.428534   -0.006364
    3.600000    4.389975    4.614686    2.959032   -0.968761    1.210055   -0.372431
    3.700000    1.708409    3.479265    3.665649    0.501200    1.521187   -0.766117
    3.800000    0.988182    1.666452    1.481028    0.040636   -0.048073    0.083132
    3.900000    1.282897    1.306925    1.290928   -0.124774    0.043661    0.076001
    4.000000    1.845974    1.228616    1.308455    0.267818   -0.071315    0.133491
    4.100000    1.969509    1.333844    1.492019    0.170771    0.152946   -0.146028
    4.200000    1.822844    1.673556    1.612683    0.223601    0.003280    0.062148
    4.300000    2.462742    4.388347    3.704762   -0.655889   -0.758677    0.133225
    4.400000    2.175019    2.086991    3.133502   -0.019391   -0.159894    0.432821
    4.500000    1.629319    1.773262    2.388848   -0.099774    0.109487   -0.204324
    4.600000    2.185357    2.255076    2.062787   -0.129888    0.289525    0.028371
    4.700000    2.788437    1.846354    2.832558    0.188378    0.106102    0.378664
    4.800000    2.156786    1.738880    1.951126    0.308691    0.122156   -0.138766
    4.900000    2.583900    1.811947    1.967166    0.498842    0.215067    0.222102
    5.000000    1.622386    1.364654    1.830930    0.163183    0.049642   -0.133190
    5.100000    1.510612    1.429095    1.323868    0.214298   -0.260312   -0.176973
    5.200000    1.484834    1.361403    1.144290    0.246055    0.009737   -0.003370
    5.300000    2.032004    1.889304    1.823494   -0.154337   -0.211112    0.298468
    5.400000    2.022327    2.342924    1.604060   -0.528052    0.111529    0.277109
    5.500000    1.819093    2.844612    2.141374   -0.242912   -0.081946   -0.092504
    5.600000    1.556388    2.270917    1.801930   -0.569457   -0.199203   -0.045537
    5.700000    1.328967    2.784011    1.684643    0.032685   -0.156702   -0.035008
    5.800000    1.790588    2.419812    2.243696   -0.261484    0.219451    0.005128
    5.900000    1.257652    1.746712    1.859633   -0.341535   -0.651278    0.147162
    6.000000    1.542726    2.096965    1.742525    0.166256   -0.803587   -0.007607
    6.100000    1.330411    1.320676    1.261809    0.136700   -0.128419   -0.026042
    6.200000    1.779113    1.282930    1.411416    0.455046    0.050778   -0.086377
    6.300000    2.016233    1.268390    1.712720    0.328346   -0.208916   -0.056938
    6.400000    1.665061    0.976501    1.337995    0.360065    0.032592    0.089348
    6.500000    2.185262    1.496123    3.344127   -0.007292    0.318577   -0.098181
    6.600000    1.427386    1.526393    2.220950    0.069189   -0.151228   -0.272630
    6.700000    5.156393    2.273307    4.411294    0.340573    1.139361    1.518559
    6.800000    3.453768    1.718795    2.639270    0.454186    0.188900    0.772724
    6.900000    2.253905    1.617103    2.281198   -0.019750   -0.306392    0.179285
    7.000000    1.089427    1.055792    1.207399    0.006121    0.025131    0.182989
    7.100000    0.773804    0.809678    1.006681    0.056580    0.195221    0.143911
    7.200000    1.047741    1.025900    0.923653    0.338664   -0.016720    0.003837
    7.300000    0.750793    0.798275    0.750254    0.221624   -0.083869   -0.044190
    7.400000    0.749019    0.532024    0.691403   -0.001575   -0.104214   -0.041897
    7.500000    0.913344    0.618599    0.846887   -0.013285   -0.148891    0.015575
    7.600000    1.085349    0.586056    0.867433    0.028910   -0.022298    0.118211
    7.700000    0.983785    0.734515    0.910061    0.092850    0.013557    0.150717
    7.800000    1.014297    0.936233    1.167093    0.006204   -0.012595    0.256322
    7.900000    1.496560    1.382181    1.438341    0.265971    0.131073    0.207781
    8.000000    1.341854    1.418434    1.610152    0.209617    0.130249    0.018758
    8.100000    1.550636    1.466345    1.615828    0.263507    0.082226   -0.003369
    8.200000    1.828057    1.497198    1.851640    0.295599    0.043480   -0.148234
    8.300000    1.769916    1.647874    1.443501    0.488766    0.038154   -0.005223
    8.400000    2.034649    1.590355    1.719046    0.126131    0.064089   -0.161023
    8.500000    1.683289    1.694729    1.681955    0.153722    0.096484    0.078262
    8.600000    2.057515    1.925154    2.083799    0.240215   -0.092070   -0.251700
    8.700000    1.659544    1.895714    1.892166    0.158397    0.082884    0.079037
    8.800000    2.019428    2.075705    1.632898   -0.052476   -0.010536   -0.170165
    8.900000    2.343360    2.323743    2.192775   -0.282791    0.147317   -0.282777
    9.000000    2.475378    2.134309    2.070262   -0.019796    0.167092   -0.269221
    9.100000    2.256824    2.148994    2.031864    0.050514    0.117436    0.042510
    9.200000    2.347245    2.120831    2.078896    0.089980   -0.118723   -0.098701
    9.300000    2.521827    2.310557    2.233918    0.115583    0.137516   -0.133566
    9.400000    2.615956    2.639428    2.491626    0.100187    0.149975   -0.068149
    9.500000    2.767367    2.627051    2.437046   -0.096981    0.062307   -0.183130
    9.600000    2.561293    2.983145    2.789318    0.082348   -0.070381    0.061657
    9.700000    2.485412    2.775653    3.066692   -0.085009    0.196591    0.001834
    9.800000    2.781167    3.222314    3.823617    0.052780   -0.576475   -0.065264
    9.900000    3.395421    3.644128    3.487295   -0.225500   -0.346877    0.326959
   10.000000    3.556010    3.357893    3.493308    0.423697   -0.044662    0.172961
   10.100000    3.075812    3.079159    3.207151   -0.163492    0.141978   -0.222753
   10.200000    3.361311    3.594512    3.366274   -0.259526    0.068892    0.001413
   10.300000    3.249057    3.097135    3.090587   -0.045590    0.003406   -0.062757
   10.400000    3.279643    3.639405    3.458193    0.027070   -0.137773   -0.048315
   10.500000    3.587592    3.352765    3.265705    0.096796   -0.184953   -0.043399
   10.600000    3.198569    2.966682    3.065887    0.018942   -0.031280    0.001607
   10.700000    3.097751    2.879658    2.937449    0.212141    0.165693    0.018006
   10.800000    3.342347    3.307782    2.866482    0.006953    0.164594   -0.037358
   10.900000    2.958803    3.052638    3.063257    0.026708   -0.084405    0.063636
   11.000000    3.016373    3.030783    3.239486    0.130968    0.019746    0.096919
   11.100000    2.997258    3.225278    3.111507    0.091993    0.085789   -0.060813
   11.200000    3.072008    3.111099    3.330618   -0.071668   -0.006395   -0.022249
   11.300000    3.272761    3.087820    3.194132   -0.084739   -0.025939    0.227373
   11.400000    3.163289    3.042046    3.027422   -0.066798    0.007209   -0.024188
   11.500000    3.177202    3.027557    3.226924   -0.016803    0.065827    0.003715
   11.600000    3.175784    2.705452    2.819711   -0.033891    0.052664    0.022244
   11.700000    3.448745    3.380873    3.155023    0.129187   -0.003740   -0.104695
   11.800000    3.644405    3.229960    3.057048    0.208726    0.145424   -0.012531
   11.900000    3.150434    3.389613    3.101819   -0.032562    0.005483   -0.067264
   12.000000    3.458259    3.450642    3.174176    0.323879    0.062531    0.131665
   12.100000    3.030596    3.150298    2.997002    0.021734    0.033386    0.091070
   12.200000    3.217240    3.143601    2.996132   -0.000394   -0.100311    0.090465
   12.300000    3.331100    3.428644    3.222711    0.087412    0.102208    0.009273
   12.400000    2.958449    3.310925    3.186682   -0.039669    0.069584    0.021025
   12.500000    3.003530    3.301775    3.085134   -0.001081   -0.104735   -0.061087
   12.600000    3.131055    2.808938    2.918002    0.181584   -0.108341    0.117375
   12.700000    2.866901    2.979216    2.930276   -0.045643   -0.114290    0.031233
   12.800000    2.940516    3.058168    2.705837   -0.008615    0.020218    0.096574
   12.900000    2.976947    2.911550    2.888566   -0.037787   -0.095650    0.062671
   13.000000    2.600433    2.665916    2.872104   -0.025755    0.121151    0.055460
   13.500000    2.619139    2.681698    2.601487   -0.019457   -0.010697   -0.062796
   14.000000    2.209074    2.485308    2.391653   -0.070275    0.005638   -0.002140
   14.500000    2.075770    2.190481    1.902231   -0.167064   -0.065945    0.058107
   15.000000    1.782540    1.692737    1.649305   -0.073260    0.056718   -0.041860
   15.500000    1.626424    1.483055    1.563676    0.062151   -0.015529   -0.005010
   16.000000    1.363217    1.319434    1.360679    0.075386   -0.031665   -0.013236
   16.500000    1.249340    1.271521    1.214074    0.055720    0.015451   -0.014797
   17.000000    1.121518    1.111995    1.124304    0.013878    0.040211    0.026044
   17.500000    0.972450    1.062521    1.058341   -0.022350   -0.033675    0.006960
   18.000000    0.988059    0.979451    1.044718    0.006595    0.019988   -0.034732
   18.500000    0.813143    0.856576    0.838062   -0.001624   -0.007998    0.020294
   19.000000    0.755451    0.714852    0.760945    0.012189    0.003166    0.024946
   19.500000    0.639997    0.604571    0.697978   -0.002102    0.007491    0.006913
   20.000000    0.618159    0.569801    0.593609   -0.003192   -0.000389    0.009538
   20.500000    0.486144    0.488600    0.464829   -0.000998    0.008841    0.007482
   21.000000    0.443627    0.453111    0.435347   -0.000426   -0.010762   -0.006289
   21.500000    0.381484    0.402263    0.355299   -0.005546   -0.013744   -0.009356
   22.000000    0.305520    0.318251    0.303615   -0.002108   -0.009614    0.004365
   22.500000    0.287821    0.309476    0.287581   -0.013114   -0.004649    0.004921
   23.000000    0.272320    0.258024    0.277808   -0.000596    0.000273   -0.009928
   23.500000    0.242254    0.232062    0.231640   -0.006164   -0.000138    0.017862
   24.000000    0.203490    0.207441    0.212484   -0.010011   -0.014738   -0.000769
```

Every transition under 30 eV was moved up by the 0.939 eV that brings the gap to HSE06's, with its dipole kept, and ε₁ was found again. That takes the mean static permittivity from 3.36 to 3.10, with principal values from 3.05 to 3.16.

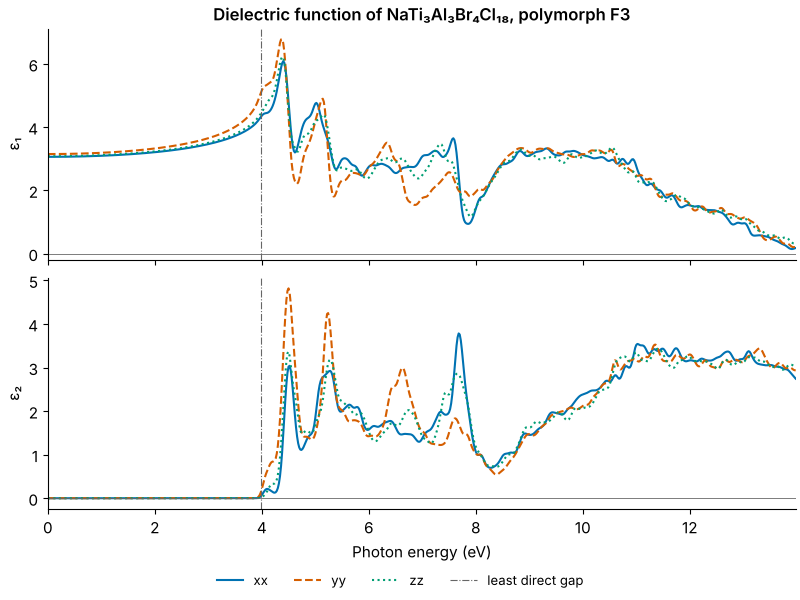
Ordering F3-315 (P1). The real (top) and imaginary (bottom) diagonal parts of the dielectric tensor from independent transitions in r²SCAN+rVV10, moved up by 0.94 eV to HSE06's gap, smoothed by 0.05 eV.

The table gives the tensor that results, in the axes above, each value as a mean over 0.02 eV. The complex index is n + ik = √ε, the absorption coefficient is α = 4πk/λ, and the reflectance face on is |(√ε − 1)/(√ε + 1)|². In the table n, k and α are those of the mean of the tensor's diagonal, and R is the mean over its three principal polarisations.

| Energy (eV) | ε₁ xx | ε₁ yy | ε₁ zz | ε₁ xy | ε₁ xz | ε₁ yz | ε₂ xx | ε₂ yy | ε₂ zz | ε₂ xy | ε₂ xz | ε₂ yz | n | k | α (1/µm) | R (%) |
| --- | --- | --- | --- | --- | --- | --- | --- | --- | --- | --- | --- | --- | --- | --- | --- | --- |
| 0.0 | 3.06 | 3.15 | 3.08 | -0.03 | 0.00 | 0.00 | 0.00 | 0.00 | 0.00 | 0.00 | 0.00 | 0.00 | 1.760 | 0.000 | 0.00 | 7.6 |
| 0.5 | 3.07 | 3.16 | 3.09 | -0.03 | 0.00 | 0.00 | 0.00 | 0.00 | 0.00 | 0.00 | 0.00 | 0.00 | 1.762 | 0.000 | 0.00 | 7.6 |
| 1.0 | 3.09 | 3.19 | 3.11 | -0.03 | 0.00 | 0.00 | 0.00 | 0.00 | 0.00 | 0.00 | 0.00 | 0.00 | 1.770 | 0.000 | 0.00 | 7.7 |
| 1.5 | 3.14 | 3.24 | 3.16 | -0.04 | 0.00 | 0.00 | 0.00 | 0.00 | 0.00 | 0.00 | 0.00 | 0.00 | 1.783 | 0.000 | 0.00 | 7.9 |
| 2.0 | 3.21 | 3.32 | 3.23 | -0.04 | 0.00 | 0.00 | 0.00 | 0.00 | 0.00 | 0.00 | 0.00 | 0.00 | 1.804 | 0.000 | 0.00 | 8.2 |
| 2.5 | 3.31 | 3.45 | 3.34 | -0.05 | 0.01 | -0.01 | 0.00 | 0.00 | 0.00 | 0.00 | 0.00 | 0.00 | 1.835 | 0.000 | 0.00 | 8.7 |
| 3.0 | 3.46 | 3.65 | 3.50 | -0.07 | 0.01 | -0.01 | 0.00 | 0.00 | 0.00 | 0.00 | 0.00 | 0.00 | 1.881 | 0.000 | 0.00 | 9.4 |
| 3.1 | 3.50 | 3.70 | 3.55 | -0.08 | 0.01 | -0.01 | 0.00 | 0.00 | 0.00 | 0.00 | 0.00 | 0.00 | 1.893 | 0.000 | 0.00 | 9.5 |
| 3.2 | 3.55 | 3.76 | 3.60 | -0.09 | 0.01 | -0.01 | 0.00 | 0.00 | 0.00 | 0.00 | 0.00 | 0.00 | 1.907 | 0.000 | 0.00 | 9.7 |
| 3.3 | 3.60 | 3.83 | 3.65 | -0.09 | 0.01 | -0.01 | 0.00 | 0.00 | 0.00 | 0.00 | 0.00 | 0.00 | 1.922 | 0.000 | 0.00 | 10.0 |
| 3.4 | 3.65 | 3.91 | 3.71 | -0.10 | 0.01 | -0.01 | 0.00 | 0.00 | 0.00 | 0.00 | 0.00 | 0.00 | 1.939 | 0.000 | 0.00 | 10.2 |
| 3.5 | 3.72 | 4.01 | 3.78 | -0.12 | 0.01 | -0.02 | 0.00 | 0.00 | 0.00 | 0.00 | 0.00 | 0.00 | 1.959 | 0.000 | 0.00 | 10.5 |
| 3.6 | 3.79 | 4.12 | 3.86 | -0.13 | 0.01 | -0.02 | 0.00 | 0.00 | 0.00 | 0.00 | 0.00 | 0.00 | 1.981 | 0.000 | 0.00 | 10.8 |
| 3.7 | 3.88 | 4.26 | 3.96 | -0.15 | 0.02 | -0.02 | 0.00 | 0.00 | 0.00 | 0.00 | 0.00 | 0.00 | 2.008 | 0.000 | 0.00 | 11.2 |
| 3.8 | 3.99 | 4.43 | 4.08 | -0.18 | 0.02 | -0.03 | 0.00 | 0.00 | 0.00 | 0.00 | 0.00 | 0.00 | 2.042 | 0.000 | 0.00 | 11.7 |
| 3.9 | 4.13 | 4.69 | 4.24 | -0.23 | 0.02 | -0.05 | 0.00 | 0.00 | 0.00 | 0.00 | 0.00 | 0.00 | 2.086 | 0.000 | 0.00 | 12.4 |
| 4.0 | 4.38 | 5.21 | 4.48 | -0.38 | 0.03 | -0.08 | 0.03 | 0.10 | 0.02 | -0.04 | 0.00 | 0.00 | 2.166 | 0.011 | 0.45 | 13.5 |
| 4.1 | 4.34 | 5.11 | 4.74 | -0.15 | 0.03 | -0.10 | 0.28 | 0.57 | 0.17 | -0.19 | -0.01 | -0.15 | 2.176 | 0.078 | 3.24 | 13.8 |
| 4.2 | 4.55 | 5.32 | 4.69 | -0.32 | 0.06 | -0.01 | 0.10 | 0.97 | 0.24 | -0.14 | 0.04 | -0.25 | 2.205 | 0.099 | 4.20 | 14.3 |
| 4.3 | 5.24 | 6.27 | 5.58 | -0.56 | 0.03 | -0.09 | 0.05 | 0.64 | 0.38 | -0.12 | 0.02 | -0.04 | 2.388 | 0.075 | 3.26 | 16.8 |
| 4.4 | 6.55 | 7.68 | 6.62 | -1.25 | -0.10 | -0.28 | 1.04 | 3.20 | 1.91 | -0.69 | 0.27 | -0.10 | 2.664 | 0.385 | 17.18 | 21.3 |
| 4.5 | 4.53 | 5.01 | 4.24 | 0.35 | 0.00 | 1.63 | 2.78 | 5.74 | 4.45 | -1.61 | 0.23 | 0.11 | 2.334 | 0.926 | 42.23 | 22.4 |
| 4.6 | 3.07 | 2.78 | 3.70 | 1.30 | -0.56 | 0.26 | 2.06 | 2.63 | 2.02 | -0.59 | 0.20 | 0.07 | 1.881 | 0.594 | 27.71 | 14.8 |
| 4.7 | 3.75 | 2.03 | 3.21 | 0.69 | 0.14 | -0.14 | 1.11 | 1.21 | 1.14 | 0.09 | 0.08 | 0.25 | 1.762 | 0.327 | 15.58 | 9.1 |
| 4.8 | 4.27 | 3.27 | 3.88 | 0.30 | -0.14 | -0.12 | 1.32 | 1.52 | 1.70 | 0.28 | 0.06 | 0.13 | 1.988 | 0.381 | 18.53 | 12.4 |
| 4.9 | 4.34 | 3.41 | 3.76 | 0.31 | -0.11 | -0.27 | 1.51 | 1.27 | 1.61 | 0.17 | 0.07 | 0.04 | 1.993 | 0.368 | 18.26 | 12.3 |
| 5.0 | 5.21 | 4.29 | 4.32 | 0.29 | -0.23 | 0.05 | 1.53 | 1.33 | 1.57 | 0.30 | -0.08 | -0.07 | 2.173 | 0.340 | 17.21 | 14.6 |
| 5.1 | 4.27 | 4.78 | 4.25 | -0.20 | -0.03 | -0.28 | 3.01 | 1.76 | 1.51 | 0.31 | -0.13 | -0.03 | 2.160 | 0.485 | 25.05 | 15.7 |
| 5.2 | 3.82 | 4.78 | 4.59 | -0.16 | 0.20 | -0.14 | 2.88 | 5.16 | 2.59 | -0.37 | -0.06 | -0.39 | 2.241 | 0.791 | 41.70 | 19.4 |
| 5.3 | 3.20 | 2.05 | 3.35 | 0.65 | 0.16 | 0.04 | 3.27 | 4.04 | 3.41 | -0.35 | 0.39 | 0.10 | 1.930 | 0.925 | 49.71 | 18.8 |
| 5.4 | 2.46 | 2.17 | 2.49 | 0.31 | -0.37 | 0.11 | 2.08 | 2.12 | 2.37 | -0.01 | 0.21 | -0.15 | 1.674 | 0.654 | 35.81 | 11.9 |
| 5.5 | 3.01 | 2.41 | 2.89 | 0.32 | 0.11 | 0.01 | 2.05 | 2.04 | 2.38 | -0.15 | -0.19 | 0.17 | 1.772 | 0.609 | 33.95 | 12.1 |
| 5.6 | 2.96 | 2.26 | 2.73 | 0.60 | 0.10 | 0.00 | 2.10 | 1.69 | 2.07 | 0.00 | -0.13 | 0.03 | 1.724 | 0.567 | 32.17 | 11.1 |
| 5.7 | 2.64 | 2.38 | 2.58 | 0.24 | -0.04 | -0.04 | 1.88 | 1.85 | 1.99 | 0.24 | -0.14 | -0.11 | 1.689 | 0.565 | 32.63 | 10.5 |
| 5.8 | 2.80 | 2.59 | 2.87 | 0.21 | -0.01 | 0.04 | 2.21 | 1.69 | 1.88 | 0.37 | -0.01 | 0.09 | 1.749 | 0.550 | 32.36 | 11.0 |
| 5.9 | 2.38 | 2.35 | 2.36 | -0.15 | -0.16 | -0.21 | 1.63 | 1.60 | 1.90 | -0.01 | -0.09 | -0.07 | 1.625 | 0.526 | 31.45 | 9.3 |
| 6.0 | 2.79 | 2.81 | 2.42 | -0.02 | 0.01 | -0.10 | 1.56 | 1.39 | 1.41 | 0.04 | 0.03 | -0.04 | 1.691 | 0.430 | 26.16 | 8.9 |
| 6.1 | 2.78 | 2.95 | 2.73 | -0.16 | -0.05 | -0.11 | 1.85 | 1.37 | 1.32 | 0.12 | 0.00 | -0.09 | 1.736 | 0.436 | 26.97 | 9.6 |
| 6.2 | 2.89 | 3.25 | 3.04 | -0.34 | 0.01 | 0.00 | 1.62 | 1.58 | 1.31 | -0.07 | 0.00 | 0.01 | 1.798 | 0.417 | 26.21 | 10.1 |
| 6.3 | 2.76 | 3.35 | 2.87 | -0.26 | 0.03 | 0.09 | 1.65 | 1.65 | 1.49 | -0.22 | 0.02 | 0.16 | 1.787 | 0.446 | 28.49 | 10.2 |
| 6.4 | 2.82 | 3.45 | 3.02 | 0.20 | -0.05 | -0.02 | 1.77 | 2.61 | 1.83 | -0.39 | 0.11 | -0.02 | 1.846 | 0.560 | 36.36 | 12.2 |
| 6.5 | 2.48 | 2.85 | 2.91 | 0.09 | -0.15 | 0.00 | 1.69 | 2.27 | 1.78 | -0.34 | -0.16 | 0.02 | 1.746 | 0.547 | 36.05 | 10.9 |
| 6.6 | 2.77 | 2.68 | 3.06 | 0.27 | -0.10 | 0.00 | 1.45 | 3.21 | 1.81 | -0.30 | -0.07 | -0.01 | 1.789 | 0.603 | 40.35 | 12.4 |
| 6.7 | 2.64 | 1.42 | 2.90 | 0.43 | -0.10 | -0.27 | 1.45 | 2.66 | 1.78 | -0.34 | -0.15 | 0.32 | 1.637 | 0.600 | 40.74 | 11.8 |
| 6.8 | 2.75 | 1.69 | 2.60 | 0.34 | 0.03 | -0.37 | 1.58 | 2.42 | 1.99 | -0.28 | 0.03 | -0.10 | 1.647 | 0.607 | 41.82 | 11.4 |
| 6.9 | 2.72 | 1.45 | 2.40 | 0.64 | 0.01 | -0.20 | 1.28 | 1.75 | 1.62 | 0.08 | -0.11 | -0.35 | 1.561 | 0.497 | 34.77 | 8.9 |
| 7.0 | 3.28 | 1.90 | 2.49 | 0.53 | -0.02 | 0.34 | 1.32 | 1.42 | 1.26 | 0.32 | -0.06 | -0.34 | 1.649 | 0.404 | 28.66 | 8.5 |
| 7.1 | 3.10 | 1.69 | 2.65 | 0.25 | -0.07 | 0.22 | 1.59 | 1.09 | 1.27 | 0.39 | -0.16 | -0.09 | 1.625 | 0.405 | 29.13 | 7.9 |
| 7.2 | 3.43 | 2.13 | 3.19 | 0.26 | 0.08 | 0.17 | 1.48 | 1.22 | 1.16 | 0.31 | -0.10 | -0.06 | 1.746 | 0.368 | 26.83 | 9.0 |
| 7.3 | 3.30 | 2.17 | 3.31 | -0.05 | -0.12 | 0.23 | 1.97 | 1.19 | 1.62 | 0.54 | 0.14 | -0.01 | 1.769 | 0.450 | 33.32 | 10.1 |
| 7.4 | 3.01 | 2.45 | 3.59 | -0.17 | -0.01 | 0.07 | 1.82 | 1.28 | 2.58 | -0.12 | -0.15 | -0.13 | 1.813 | 0.523 | 39.19 | 11.3 |
| 7.5 | 3.12 | 2.72 | 2.87 | -0.12 | 0.10 | 0.00 | 2.14 | 1.70 | 2.27 | -0.09 | -0.34 | -0.21 | 1.796 | 0.568 | 43.14 | 11.8 |
| 7.6 | 3.76 | 2.29 | 2.26 | -0.04 | 0.83 | 0.42 | 3.40 | 2.15 | 3.20 | -0.55 | -0.83 | 0.26 | 1.843 | 0.792 | 61.00 | 15.8 |
| 7.7 | 2.17 | 2.03 | 2.26 | -0.07 | -0.23 | 0.06 | 4.79 | 1.79 | 3.27 | 0.25 | 0.85 | 0.24 | 1.744 | 0.942 | 73.51 | 16.6 |
| 7.8 | 1.08 | 2.34 | 1.70 | 0.04 | 0.25 | -0.15 | 2.41 | 1.28 | 2.47 | 0.09 | -0.21 | 0.00 | 1.479 | 0.694 | 54.88 | 11.7 |
| 7.9 | 0.85 | 1.67 | 0.91 | 0.28 | -0.03 | 0.10 | 1.69 | 1.05 | 1.73 | 0.19 | 0.27 | 0.12 | 1.229 | 0.607 | 48.59 | 8.4 |
| 8.0 | 1.39 | 1.83 | 1.52 | 0.29 | -0.16 | 0.10 | 1.04 | 0.95 | 1.07 | -0.11 | 0.17 | 0.17 | 1.315 | 0.389 | 31.50 | 4.9 |
| 8.1 | 1.77 | 1.96 | 1.69 | 0.04 | -0.11 | -0.15 | 1.91 | 1.71 | 1.06 | 1.13 | -0.15 | -0.19 | 1.448 | 0.539 | 44.22 | 8.0 |
| 8.2 | 2.06 | 2.20 | 1.98 | 0.01 | -0.08 | -0.01 | 0.63 | 0.63 | 0.66 | 0.14 | 0.02 | 0.01 | 1.458 | 0.220 | 18.25 | 4.3 |
| 8.3 | 2.40 | 2.31 | 2.34 | -0.01 | 0.01 | -0.06 | 0.64 | 0.63 | 0.72 | 0.04 | -0.11 | -0.05 | 1.547 | 0.215 | 18.08 | 5.3 |
| 8.4 | 2.64 | 2.63 | 2.51 | -0.02 | 0.08 | 0.03 | 0.74 | 0.51 | 0.67 | -0.02 | -0.01 | -0.09 | 1.624 | 0.198 | 16.83 | 6.2 |
| 8.5 | 2.89 | 2.83 | 2.82 | 0.11 | 0.09 | 0.15 | 1.01 | 0.67 | 0.80 | 0.07 | 0.10 | -0.01 | 1.704 | 0.243 | 20.94 | 7.5 |
| 8.6 | 2.90 | 3.17 | 2.96 | 0.14 | 0.07 | 0.15 | 0.95 | 0.83 | 1.11 | 0.10 | 0.12 | 0.10 | 1.757 | 0.274 | 23.92 | 8.4 |
| 8.7 | 2.91 | 3.27 | 3.07 | 0.06 | -0.09 | 0.09 | 0.98 | 0.88 | 0.91 | 0.19 | 0.12 | -0.06 | 1.776 | 0.261 | 22.98 | 8.6 |
| 8.8 | 3.41 | 3.41 | 3.29 | 0.16 | -0.07 | 0.18 | 1.22 | 1.16 | 1.25 | 0.16 | 0.02 | 0.09 | 1.864 | 0.325 | 28.95 | 10.2 |
| 8.9 | 3.14 | 3.35 | 3.32 | 0.20 | -0.16 | 0.11 | 1.56 | 1.33 | 1.72 | 0.16 | 0.09 | 0.18 | 1.856 | 0.414 | 37.34 | 10.9 |
| 9.0 | 3.09 | 3.13 | 3.00 | 0.14 | -0.17 | -0.09 | 1.46 | 1.56 | 1.61 | 0.17 | 0.03 | 0.33 | 1.804 | 0.427 | 38.99 | 10.4 |
| 9.1 | 3.24 | 3.25 | 3.10 | 0.07 | -0.22 | -0.13 | 1.44 | 1.43 | 1.86 | 0.26 | 0.00 | 0.09 | 1.838 | 0.429 | 39.55 | 10.8 |
| 9.2 | 3.30 | 3.36 | 2.86 | 0.08 | 0.01 | 0.03 | 1.66 | 1.62 | 1.81 | 0.20 | -0.11 | 0.06 | 1.840 | 0.461 | 42.99 | 11.1 |
| 9.3 | 3.45 | 3.27 | 3.02 | -0.14 | -0.12 | 0.04 | 1.62 | 1.67 | 1.78 | 0.34 | 0.02 | 0.12 | 1.858 | 0.454 | 42.83 | 11.4 |
| 9.4 | 3.25 | 3.26 | 3.03 | -0.20 | -0.06 | 0.04 | 2.15 | 2.16 | 1.92 | 0.31 | -0.09 | -0.04 | 1.867 | 0.557 | 53.03 | 12.5 |
| 9.5 | 3.06 | 3.15 | 3.03 | -0.23 | -0.22 | -0.08 | 1.98 | 2.02 | 2.03 | 0.09 | -0.08 | 0.16 | 1.838 | 0.547 | 52.67 | 12.0 |
| 9.6 | 3.06 | 3.18 | 2.81 | -0.36 | 0.01 | 0.07 | 1.84 | 1.82 | 1.88 | 0.12 | -0.11 | 0.12 | 1.810 | 0.510 | 49.64 | 11.3 |
| 9.7 | 3.28 | 3.16 | 2.90 | -0.29 | -0.17 | -0.06 | 2.05 | 1.98 | 1.64 | -0.03 | -0.13 | 0.02 | 1.838 | 0.514 | 50.55 | 11.6 |
| 9.8 | 3.30 | 3.03 | 3.23 | -0.16 | -0.08 | 0.03 | 2.01 | 2.03 | 1.98 | -0.17 | -0.13 | 0.02 | 1.865 | 0.538 | 53.46 | 12.2 |
| 9.9 | 3.25 | 3.14 | 2.98 | 0.00 | 0.01 | 0.07 | 2.35 | 2.12 | 2.21 | 0.08 | -0.22 | 0.16 | 1.865 | 0.596 | 59.84 | 12.9 |
| 10.0 | 3.05 | 3.16 | 3.15 | -0.02 | 0.11 | -0.11 | 2.43 | 2.10 | 2.09 | -0.02 | -0.08 | 0.09 | 1.864 | 0.592 | 60.00 | 12.9 |
| 10.1 | 3.08 | 3.17 | 3.04 | -0.03 | -0.01 | -0.18 | 2.41 | 2.06 | 2.06 | 0.15 | -0.22 | 0.09 | 1.855 | 0.586 | 60.03 | 12.7 |
| 10.2 | 2.90 | 3.29 | 3.20 | -0.17 | 0.03 | 0.01 | 2.36 | 2.37 | 2.16 | 0.22 | -0.12 | -0.01 | 1.873 | 0.614 | 63.45 | 13.3 |
| 10.3 | 3.03 | 3.35 | 3.18 | -0.18 | 0.16 | -0.05 | 2.51 | 2.45 | 2.48 | 0.04 | -0.16 | 0.21 | 1.901 | 0.652 | 68.11 | 14.1 |
| 10.4 | 3.05 | 3.26 | 3.16 | -0.25 | 0.12 | -0.22 | 2.77 | 2.68 | 2.44 | -0.21 | -0.15 | 0.08 | 1.906 | 0.690 | 72.74 | 14.5 |
| 10.5 | 2.79 | 3.32 | 3.33 | -0.17 | 0.20 | -0.32 | 2.77 | 2.59 | 2.40 | -0.24 | -0.02 | 0.19 | 1.899 | 0.681 | 72.44 | 14.5 |
| 10.6 | 3.11 | 3.26 | 3.41 | -0.19 | 0.19 | -0.11 | 3.37 | 4.14 | 3.08 | -1.20 | 0.57 | -0.63 | 2.008 | 0.879 | 94.44 | 17.9 |
| 10.7 | 2.92 | 2.89 | 2.87 | 0.18 | 0.01 | -0.23 | 2.62 | 2.80 | 3.02 | -0.03 | 0.03 | -0.05 | 1.862 | 0.755 | 81.88 | 15.0 |
| 10.8 | 2.82 | 2.84 | 2.70 | 0.12 | 0.08 | 0.02 | 3.13 | 3.12 | 3.15 | -0.01 | 0.04 | -0.15 | 1.869 | 0.838 | 91.73 | 16.3 |
| 10.9 | 3.00 | 2.64 | 2.58 | 0.10 | 0.16 | 0.11 | 2.74 | 3.02 | 3.04 | 0.14 | 0.05 | -0.09 | 1.838 | 0.797 | 88.08 | 15.4 |
| 11.0 | 3.00 | 2.26 | 2.38 | -0.01 | -0.09 | 0.29 | 4.06 | 3.22 | 3.70 | -0.07 | 0.59 | -0.27 | 1.871 | 0.978 | 109.05 | 18.6 |
| 11.1 | 2.36 | 2.64 | 2.36 | -0.03 | -0.17 | -0.08 | 3.89 | 3.21 | 3.06 | 0.10 | 0.19 | 0.08 | 1.822 | 0.930 | 104.60 | 17.5 |
| 11.2 | 1.89 | 2.23 | 2.24 | 0.05 | -0.14 | -0.01 | 3.24 | 3.21 | 3.02 | -0.11 | -0.19 | 0.07 | 1.721 | 0.917 | 104.12 | 16.5 |
| 11.3 | 2.49 | 2.42 | 2.39 | 0.11 | -0.02 | -0.19 | 3.76 | 3.55 | 3.30 | -0.34 | 0.08 | 0.18 | 1.834 | 0.964 | 110.38 | 18.1 |
| 11.4 | 2.02 | 1.75 | 2.03 | 0.15 | -0.09 | -0.14 | 3.26 | 3.70 | 3.79 | 0.37 | -0.29 | -0.68 | 1.733 | 1.034 | 119.45 | 18.6 |
| 11.5 | 1.89 | 1.83 | 1.64 | 0.08 | 0.18 | 0.26 | 3.64 | 3.13 | 3.49 | -0.05 | -0.45 | -0.15 | 1.680 | 1.018 | 118.65 | 18.3 |
| 11.6 | 1.77 | 1.84 | 1.71 | -0.03 | 0.12 | 0.24 | 3.21 | 3.20 | 2.98 | 0.26 | -0.07 | 0.08 | 1.639 | 0.955 | 112.26 | 16.8 |
| 11.7 | 1.87 | 2.08 | 1.76 | -0.13 | 0.09 | 0.10 | 3.42 | 3.20 | 2.85 | 0.15 | -0.14 | -0.04 | 1.672 | 0.944 | 111.96 | 16.7 |
| 11.8 | 1.47 | 1.73 | 1.81 | 0.11 | 0.02 | -0.02 | 3.26 | 3.29 | 3.32 | -0.08 | 0.07 | -0.03 | 1.637 | 1.005 | 120.14 | 17.8 |
| 11.9 | 1.51 | 1.67 | 1.80 | -0.10 | 0.04 | 0.13 | 3.13 | 3.23 | 3.23 | 0.21 | -0.02 | -0.16 | 1.622 | 0.986 | 118.95 | 17.3 |
| 12.0 | 1.48 | 1.56 | 1.44 | -0.14 | 0.01 | 0.12 | 3.39 | 3.58 | 3.42 | -0.08 | -0.01 | 0.44 | 1.622 | 1.067 | 129.74 | 19.0 |
| 12.1 | 1.40 | 1.30 | 1.48 | -0.15 | -0.01 | -0.04 | 3.17 | 3.07 | 3.02 | 0.06 | -0.07 | 0.11 | 1.546 | 0.999 | 122.48 | 17.3 |
| 12.2 | 1.48 | 1.46 | 1.41 | -0.13 | 0.12 | -0.01 | 3.27 | 2.94 | 3.11 | -0.04 | -0.04 | -0.06 | 1.562 | 0.995 | 123.02 | 17.3 |
| 12.3 | 1.43 | 1.34 | 1.38 | -0.03 | -0.07 | 0.02 | 3.20 | 3.45 | 3.12 | -0.02 | -0.13 | 0.04 | 1.568 | 1.038 | 129.44 | 18.2 |
| 12.4 | 1.41 | 1.38 | 1.37 | 0.06 | 0.07 | 0.02 | 3.20 | 3.11 | 3.03 | 0.02 | 0.09 | 0.19 | 1.548 | 1.006 | 126.43 | 17.5 |
| 12.5 | 1.38 | 1.21 | 1.18 | -0.05 | -0.11 | 0.04 | 3.40 | 3.03 | 3.02 | -0.09 | 0.04 | 0.02 | 1.524 | 1.033 | 130.89 | 18.0 |
| 12.6 | 1.34 | 1.50 | 1.51 | 0.08 | -0.04 | 0.02 | 3.24 | 3.14 | 3.23 | 0.04 | -0.15 | 0.09 | 1.575 | 1.016 | 129.76 | 17.8 |
| 12.7 | 1.18 | 1.15 | 1.22 | 0.04 | 0.09 | -0.06 | 3.20 | 3.05 | 3.34 | -0.02 | 0.00 | 0.16 | 1.516 | 1.055 | 135.81 | 18.5 |
| 12.8 | 0.87 | 1.32 | 1.18 | -0.04 | -0.05 | -0.13 | 3.17 | 3.24 | 2.99 | 0.03 | -0.10 | -0.03 | 1.493 | 1.050 | 136.16 | 18.4 |
| 12.9 | 1.12 | 1.17 | 1.23 | 0.04 | 0.12 | -0.02 | 3.07 | 3.11 | 3.21 | 0.10 | -0.04 | -0.03 | 1.504 | 1.042 | 136.25 | 18.2 |
| 13.0 | 0.97 | 1.20 | 1.13 | -0.14 | 0.02 | -0.04 | 3.10 | 3.01 | 2.96 | -0.09 | -0.04 | 0.11 | 1.469 | 1.029 | 135.52 | 17.9 |
| 13.1 | 0.71 | 0.99 | 0.89 | -0.09 | 0.04 | -0.05 | 4.06 | 3.41 | 3.44 | -0.13 | 0.08 | -0.13 | 1.517 | 1.199 | 159.19 | 21.9 |
| 13.2 | 0.49 | 0.88 | 0.85 | 0.03 | -0.01 | 0.01 | 3.12 | 3.37 | 3.27 | 0.01 | 0.02 | 0.18 | 1.428 | 1.139 | 152.35 | 20.6 |
| 13.3 | 0.65 | 0.86 | 0.62 | -0.13 | 0.01 | -0.09 | 2.98 | 3.31 | 3.11 | 0.04 | -0.09 | 0.00 | 1.401 | 1.118 | 150.78 | 20.1 |
| 13.4 | 0.55 | 0.40 | 0.62 | 0.02 | 0.02 | -0.08 | 3.00 | 3.18 | 3.31 | -0.04 | -0.02 | -0.15 | 1.367 | 1.158 | 157.27 | 21.3 |
| 13.5 | 0.55 | 0.45 | 0.50 | -0.01 | 0.13 | -0.03 | 3.01 | 3.01 | 2.96 | 0.11 | 0.03 | -0.02 | 1.330 | 1.126 | 154.07 | 20.6 |
| 13.6 | 0.46 | 0.67 | 0.64 | -0.10 | 0.04 | 0.03 | 2.98 | 3.02 | 2.93 | -0.16 | 0.06 | -0.03 | 1.346 | 1.106 | 152.51 | 20.0 |
| 13.7 | 0.28 | 0.45 | 0.38 | 0.02 | 0.15 | 0.04 | 3.03 | 3.21 | 3.03 | -0.09 | 0.00 | 0.02 | 1.320 | 1.171 | 162.60 | 21.9 |
| 13.8 | 0.31 | 0.38 | 0.56 | -0.03 | 0.07 | 0.02 | 2.97 | 2.90 | 2.96 | 0.00 | 0.20 | -0.21 | 1.302 | 1.130 | 158.05 | 20.8 |
| 13.9 | 0.16 | 0.07 | 0.39 | 0.04 | -0.03 | 0.11 | 2.74 | 2.98 | 2.99 | 0.00 | 0.08 | -0.01 | 1.249 | 1.163 | 163.80 | 22.1 |
| 14.0 | 0.23 | 0.14 | 0.27 | -0.01 | 0.09 | 0.08 | 2.93 | 3.04 | 3.16 | 0.02 | 0.03 | 0.10 | 1.277 | 1.191 | 169.04 | 22.7 |
| 14.5 | -0.07 | -0.14 | -0.18 | -0.01 | -0.02 | -0.08 | 2.50 | 2.52 | 2.70 | 0.05 | 0.06 | 0.03 | 1.106 | 1.164 | 171.00 | 23.6 |
| 15.0 | -0.33 | -0.31 | -0.31 | -0.06 | -0.04 | 0.02 | 2.10 | 2.14 | 2.12 | -0.04 | 0.01 | -0.13 | 0.956 | 1.110 | 168.77 | 24.4 |
| 15.5 | -0.31 | -0.39 | -0.38 | -0.03 | 0.01 | 0.04 | 1.94 | 1.84 | 1.90 | -0.01 | 0.00 | 0.00 | 0.887 | 1.069 | 167.95 | 24.6 |
| 16.0 | -0.25 | -0.26 | -0.14 | 0.07 | 0.01 | -0.02 | 1.50 | 1.61 | 1.69 | -0.12 | -0.04 | 0.00 | 0.835 | 0.956 | 154.98 | 22.0 |
| 16.5 | -0.27 | -0.24 | -0.21 | 0.07 | 0.00 | -0.01 | 1.49 | 1.35 | 1.46 | 0.02 | -0.04 | -0.01 | 0.779 | 0.921 | 153.94 | 22.4 |
| 17.0 | -0.11 | -0.09 | -0.16 | 0.00 | 0.03 | 0.01 | 1.32 | 1.28 | 1.23 | 0.02 | -0.02 | 0.02 | 0.761 | 0.839 | 144.48 | 20.0 |
| 17.5 | 0.00 | -0.10 | -0.11 | 0.03 | -0.17 | 0.05 | 1.37 | 1.41 | 1.44 | 0.16 | 0.10 | 0.14 | 0.817 | 0.860 | 152.59 | 19.3 |
| 18.0 | 0.18 | 0.30 | 0.15 | -0.06 | 0.06 | -0.07 | 1.28 | 1.27 | 1.26 | 0.00 | 0.02 | 0.06 | 0.865 | 0.735 | 134.08 | 14.0 |
| 18.5 | -0.21 | -0.18 | -0.18 | 0.00 | 0.01 | 0.00 | 1.05 | 1.05 | 0.99 | -0.06 | -0.04 | 0.01 | 0.656 | 0.787 | 147.59 | 22.0 |
| 19.0 | -0.10 | -0.11 | -0.12 | -0.05 | 0.02 | 0.02 | 0.97 | 1.06 | 1.03 | -0.04 | -0.02 | 0.03 | 0.676 | 0.754 | 145.15 | 20.0 |
| 19.5 | -0.11 | -0.15 | -0.17 | -0.01 | -0.01 | -0.02 | 0.77 | 0.81 | 0.87 | -0.01 | 0.02 | 0.00 | 0.584 | 0.696 | 137.65 | 22.0 |
| 20.0 | -0.12 | -0.08 | -0.13 | 0.00 | -0.01 | 0.00 | 0.69 | 0.71 | 0.71 | 0.01 | 0.01 | 0.00 | 0.549 | 0.641 | 129.97 | 21.9 |
| 20.5 | -0.06 | -0.04 | -0.09 | -0.01 | 0.01 | 0.00 | 0.64 | 0.66 | 0.65 | 0.01 | -0.01 | 0.01 | 0.543 | 0.598 | 124.35 | 20.7 |
| 21.0 | -0.04 | 0.00 | -0.05 | -0.02 | -0.01 | 0.00 | 0.60 | 0.56 | 0.59 | 0.00 | -0.01 | 0.00 | 0.525 | 0.554 | 117.85 | 20.2 |
| 21.5 | 0.03 | -0.02 | 0.00 | -0.02 | 0.00 | 0.00 | 0.51 | 0.50 | 0.47 | 0.00 | 0.03 | -0.01 | 0.498 | 0.495 | 107.95 | 20.0 |
| 22.0 | 0.04 | 0.06 | 0.06 | 0.00 | 0.01 | -0.02 | 0.41 | 0.44 | 0.40 | -0.01 | 0.01 | 0.00 | 0.488 | 0.426 | 94.98 | 18.6 |
| 22.5 | 0.11 | 0.11 | 0.13 | -0.01 | 0.00 | -0.01 | 0.36 | 0.38 | 0.36 | 0.02 | 0.00 | 0.00 | 0.500 | 0.366 | 83.45 | 16.1 |
| 23.0 | 0.17 | 0.15 | 0.18 | 0.00 | -0.01 | 0.00 | 0.31 | 0.32 | 0.33 | 0.01 | 0.01 | -0.01 | 0.515 | 0.314 | 73.15 | 13.9 |
| 23.5 | 0.20 | 0.18 | 0.19 | 0.00 | 0.00 | 0.00 | 0.32 | 0.31 | 0.32 | 0.00 | 0.00 | -0.01 | 0.528 | 0.298 | 70.87 | 12.9 |
| 24.0 | 0.24 | 0.24 | 0.22 | 0.00 | 0.01 | -0.01 | 0.28 | 0.27 | 0.26 | -0.01 | 0.00 | -0.01 | 0.544 | 0.250 | 60.70 | 11.1 |
| 24.5 | 0.27 | 0.26 | 0.26 | 0.01 | 0.00 | -0.01 | 0.23 | 0.23 | 0.24 | 0.00 | 0.00 | 0.00 | 0.552 | 0.210 | 52.21 | 10.0 |
| 25.0 | 0.29 | 0.28 | 0.27 | 0.00 | 0.00 | 0.00 | 0.21 | 0.20 | 0.23 | 0.00 | 0.00 | 0.00 | 0.565 | 0.191 | 48.29 | 9.1 |

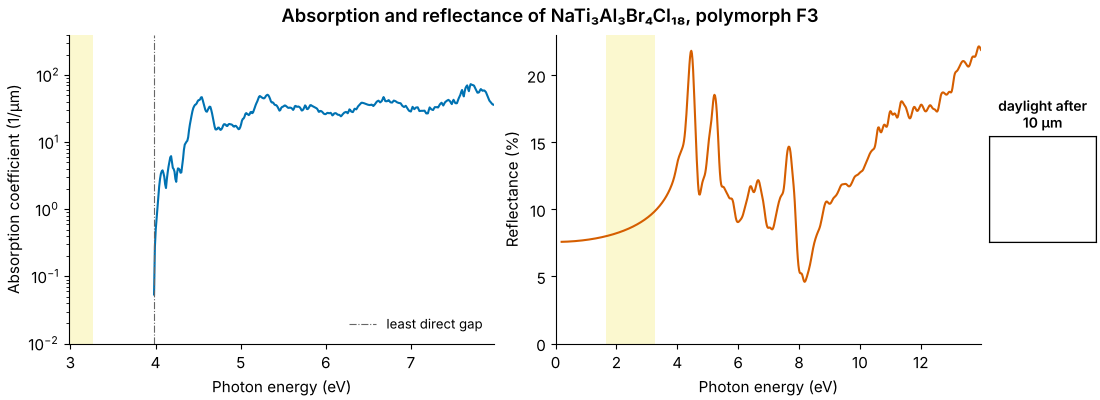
Ordering F3-315 (P1). The absorption coefficient of the mean permittivity (left), and the reflectance face on as a mean over polarisations, smoothed by 0.05 eV (middle), moved up by 0.94 eV to HSE06's gap. Yellow marks the visible range. The square is the colour of daylight after 10 µm of the crystal, with no loss to reflection.

Daylight that has passed 10 µm of the crystal has the CIELAB coordinates L* 100, a* 0, b* 0, which is colourless. With no shift it has L* 100, a* 0, b* 1, which is colourless. Daylight and the eye are the CIE's standards, D65 and the observer of 1931. Excitons, which are left out, absorb below the gap, and so could colour it.

These are the most prominent peaks of the mean ε₂ between bands below 14 eV, after smoothing by 0.1 eV. The shares are those of the transitions within 0.25 eV of each, by the shells on which they start and end.

| Energy (eV) | ε₂ | Largest shares |
| --- | --- | --- |
| 4.52 | 2.98 | Br p → Ti d 47% and Cl p → Ti d 39% |
| 5.26 | 3.02 | Cl p → Ti d 50% and Br p → Ti d 31% |
| 6.64 | 2.03 | Cl p → Ti d 49%, Br p → Ti d 19% and Ti d → Ti d 10% |
| 7.68 | 2.50 | Cl p → Ti d 51% |
| 11.38 | 3.37 | Cl p → Cl p 20%, Cl p → Al p 10% and Cl p → Cl s 8% |

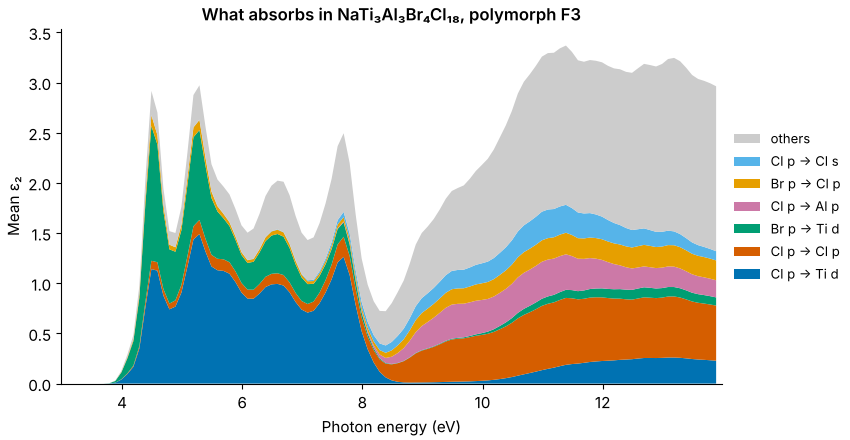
Ordering F3-315 (P1). The mean ε₂, moved up by 0.94 eV to HSE06's gap, smoothed by 0.1 eV and split by the shells on which its transitions start and end. The shares are those at the coarser mesh's points, by the states' weights in the atoms' spheres.

#### Energy loss and films

A fast electron loses energy in proportion to −Im(1/ε), which peaks at a plasmon, where ε₁ passes through zero. A peak at which ε₁ stays far from zero comes from transitions between bands, and the main plasmon can lie above the range shown. Local fields, which are left out, move such peaks, and transitions above 30 eV count here only by their static part.

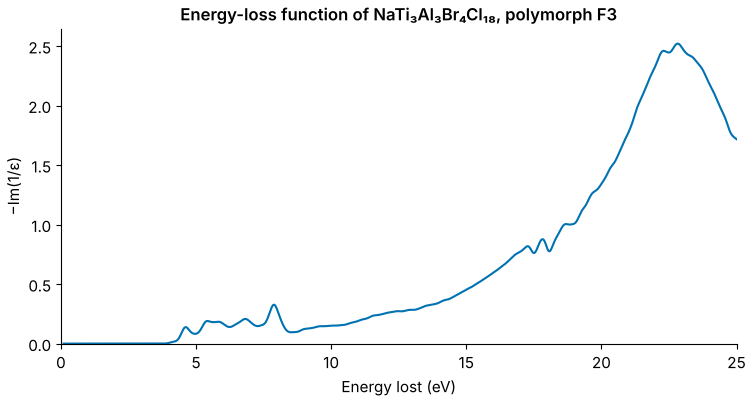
Ordering F3-315 (P1). The loss function of the mean permittivity, as fast electrons would see it at small angles, moved up by 0.94 eV to HSE06's gap, smoothed by 0.1 eV.

| Peak (eV) | −Im(1/ε) | ε₁ there | ε₂ there |
| --- | --- | --- | --- |
| 22.82 | 2.52 | 0.13 | 0.34 |

A free-standing film of thickness d passes the share |(1 − r²) e^(iδ) / (1 − r² e^(2iδ))|² of the light, with r = (√ε − 1)/(√ε + 1) and δ = 2π √ε d/λ. The table gives it in %, for the mean permittivity.

| Wavelength (nm) | 50 nm | 200 nm | 1000 nm |
| --- | --- | --- | --- |
| 193 | 12.7 | 0.0 | 0.0 |
| 248 | 35.6 | 2.4 | 0.0 |
| 355 | 66.3 | 84.1 | 99.7 |
| 405 | 68.7 | 92.8 | 74.8 |
| 486 | 73.5 | 70.5 | 71.4 |
| 589 | 78.9 | 85.4 | 92.9 |
| 656 | 81.8 | 96.7 | 72.2 |
| 1064 | 91.6 | 78.5 | 78.4 |
| 1550 | 95.8 | 73.9 | 82.5 |
| 2500 | 98.3 | 82.4 | 75.3 |

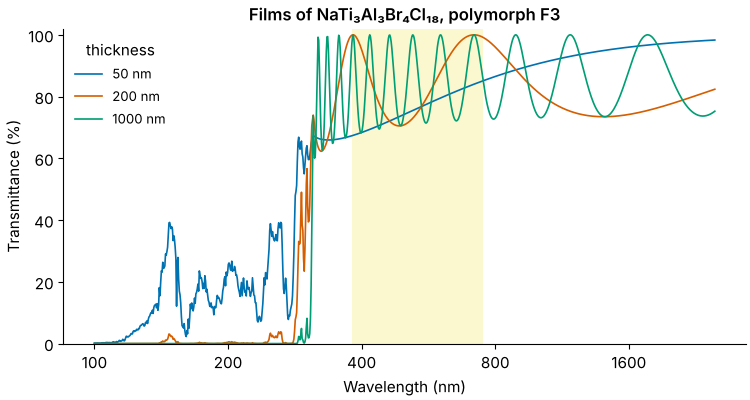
Ordering F3-315 (P1). The transmittance of free-standing films of fine grains, with their interference fringes, moved up by 0.94 eV to HSE06's gap. Yellow marks the visible range.

#### Refractive index

Under the gap the principal indices are the roots of the tensor's eigenvalues, and the birefringence is the greatest less the least. The lattice's part, which lowers the index in the infrared, is left out.

| Wavelength (nm) | Least | Middle | Greatest | Mean | Birefringence |
| --- | --- | --- | --- | --- | --- |
| 355 | 1.916 | 1.943 | 2.010 | 1.957 | 0.094 |
| 405 | 1.860 | 1.879 | 1.926 | 1.888 | 0.066 |
| 486 | 1.817 | 1.831 | 1.867 | 1.839 | 0.050 |
| 589 | 1.792 | 1.803 | 1.834 | 1.810 | 0.042 |
| 656 | 1.782 | 1.793 | 1.821 | 1.799 | 0.040 |
| 1064 | 1.759 | 1.768 | 1.793 | 1.774 | 0.034 |
| 1550 | 1.752 | 1.761 | 1.785 | 1.766 | 0.032 |
| 2500 | 1.749 | 1.757 | 1.780 | 1.762 | 0.032 |
| 5000 | 1.747 | 1.755 | 1.778 | 1.760 | 0.031 |

The Abbe number is (n₅₈₉ − 1)/(n₄₈₆ − n₆₅₆) = 0.8095/0.03988 = 20. Infrared phonons and excitons, which are missing, would both lower it.

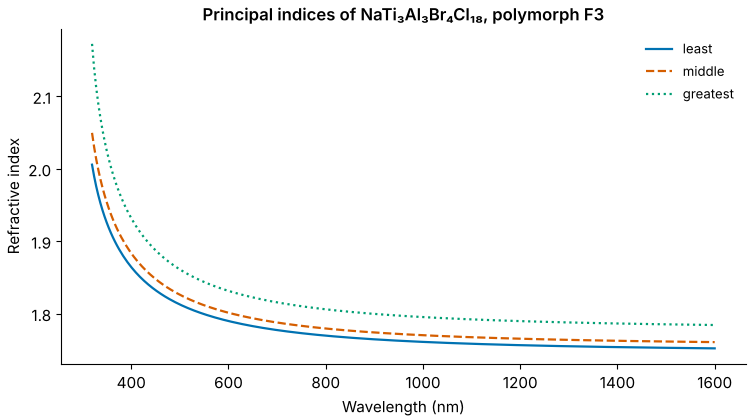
Ordering F3-315 (P1). The three principal refractive indices where the crystal doesn't absorb by direct transitions, moved up by 0.94 eV to HSE06's gap. The lattice's part is left out.

Up to 2.99 eV the mean permittivity fits Sellmeier's form n² = 2.0840 + 1.0127 λ²/(λ² − 0.05183), with λ in µm, and misses by 3.3e-04 as a root mean square. From it come the group index, n − λ dn/dλ, and the dispersion of the group velocity, λ³/(2πc²) d²n/dλ². The lattice's part, which turns the dispersion negative in the infrared, is left out.

| Wavelength (nm) | Index | Group index | Dispersion (fs²/mm) |
| --- | --- | --- | --- |
| 486 | 1.839 | 2.037 | 686 |
| 589 | 1.810 | 1.925 | 439 |
| 656 | 1.799 | 1.886 | 356 |
| 1064 | 1.773 | 1.802 | 172 |
| 1550 | 1.766 | 1.779 | 109 |
| 2500 | 1.762 | 1.767 | 65 |

#### Excitons

The gap is indirect, so this is the exciton between the two band edges, and not the one that light makes directly. The band structure's run gave the edges' curvatures along x, y and z, as inverse masses in units of the free electron's: 0.231, 0.063, 0.063 for holes and 0.016, 0.063, 0.005 for electrons. Their means are 0.119 and 0.028, so the reduced mass is μ = 1/(0.119 + 0.028) = 6.803. With the electronic permittivity ε = 3.10, the hydrogen model binds an exciton by 13.606 eV × μ/ε² = 9654 meV, at a radius of 0.529 Å × ε/μ = 0.2 Å. That radius is under 8 Å, the least at which the model is trusted here, so the number only says that the exciton is tightly bound.

#### As a solar absorber

A film of thickness d with a mirror behind it absorbs the share 1 − exp(−2αd) of each energy in the standard spectrum AM1.5G (ASTM G173, 1000 W/m²), which gives its short-circuit current J. Its dark current is taken as the emission of a perfect absorber with its gap of 3.9750 eV, without spin–orbit coupling, at 300 K: J₀ = 2πq (kT)³ (x² + 2x + 2) exp(−x)/(h³c²) = 1.09e-60 mA/cm², with q the electron's charge and x the gap over kT. So a weak edge lowers the current, and isn't allowed to raise the open-circuit voltage, V = kT ln(J/J₀ + 1)/q. The efficiency is the greatest power on the diode's curve, J × V × the fill factor, over the sunlight's. All the sunlight above the gap would give 0.0 mA/cm² and 0.0%, which is Shockley and Queisser's limit. Defects, reflection and transport are left out.

| Thickness (nm) | J (mA/cm²) | Share of the light above the gap (%) | V (V) | Fill factor | Efficiency (%) |
| --- | --- | --- | --- | --- | --- |
| 50 | 0.00 | 9 | 3.385 | 0.955 | 0.0 |
| 100 | 0.00 | 17 | 3.400 | 0.956 | 0.0 |
| 200 | 0.00 | 28 | 3.413 | 0.956 | 0.0 |
| 500 | 0.00 | 47 | 3.426 | 0.956 | 0.0 |
| 1000 | 0.01 | 60 | 3.433 | 0.956 | 0.0 |
| 2000 | 0.01 | 71 | 3.437 | 0.956 | 0.0 |
| 5000 | 0.01 | 81 | 3.440 | 0.956 | 0.0 |

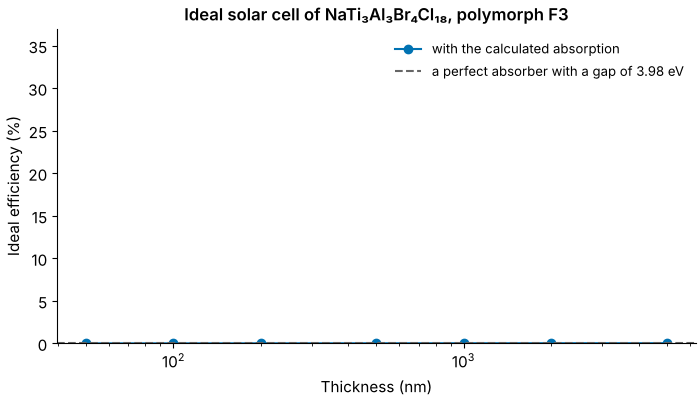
Ordering F3-315 (P1). An ideal solar cell's efficiency against the film's thickness, with two passes of the light and a perfect absorber's dark current.

#### Error bars

Each value was found again from the coarser mesh's spectrum, and with the gap raised by its own error bar. Its error bar is the root of the sum of the two changes' squares. That covers the sampling of the Brillouin zone alone, and not along a₂ and a₃, where both meshes have the same count. The last column has each value with r²SCAN+rVV10's own gap, and so shows how much it hangs on the functional. Neither covers excitons, local fields or the lattice's motion.

|  | Finer mesh | Coarser mesh | Gap raised by its error bar | ± | With no shift |
| --- | --- | --- | --- | --- | --- |
| Mean electronic permittivity after the shift | 3.096 | 3.056 | 3.093 | 0.040 | 3.363 |
| Least principal permittivity | 3.050 | 3.009 | 3.047 | 0.041 | 3.301 |
| Greatest principal permittivity | 3.160 | 3.119 | 3.156 | 0.040 | 3.447 |
| Mean index at 589 nm | 1.8095 | 1.7966 | 1.8083 | 0.0129 | 1.9232 |
| Birefringence at 589 nm without local fields | 0.0422 | 0.0423 | 0.0419 | 0.0003 | 0.0670 |
| Abbe number | 20.3 | 20.6 | 20.4 | 0.3 | 10.6 |
| Energy at which absorption first reaches 1 per µm (eV) | 4.022 | 4.027 | 4.032 | 0.011 | 3.089 |
| Absorption 0.5 eV above the least direct gap (1/µm) | 37.60 | 37.14 | 38.37 | 0.90 | 29.52 |
| Absorption 1 eV above the least direct gap (1/µm) | 15.54 | 15.73 | 15.97 | 0.47 | 12.45 |
| Ideal solar efficiency of a 500 nm film (%) | 0.01 | 0.01 | 0.01 | 0.00 | 3.53 |
| Ideal solar efficiency of a 2 µm film (%) | 0.02 | 0.02 | 0.01 | 0.00 | 3.94 |
| Solar limit of a perfect absorber with the same gap (%) | 0.03 | 0.03 | 0.02 | 0.01 | 4.19 |
| Reflectance at 589 nm (%) | 8.30 | 8.11 | 8.28 | 0.19 | 9.97 |

The error bar of HSE06's gaps is the 0.0131 eV between its two meshes, and covers the mesh alone.

### Ordering F3-168 (P1)

#### Set-up

The cell has 58 atoms, and these vectors in Å, which fix the axes x, y and z and all fractional coordinates: a₁ = (9.3175, 0.0501, 0.0804); a₂ = (1.6254, 13.3106, -0.0085); a₃ = (3.9998, 4.9451, 14.1347). The ground state is that of r²SCAN+rVV10 in VASP, at 600 eV on a 2×2×2 mesh, with 412 valence electrons.

```
       N       E                     dE             d eps       ncg     rms          rms(c)
DAV:   1    -0.549803016854E+03   -0.54980E+03   -0.10129E+01  6705   0.165E+01    0.745E+00
DAV:   2    -0.549526355158E+03    0.27666E+00   -0.19617E+00  7920   0.146E+01    0.576E+00
DAV:   3    -0.549179301112E+03    0.34705E+00   -0.39038E-01  7830   0.878E+00    0.348E+00
DAV:   4    -0.549180143337E+03   -0.84222E-03   -0.14009E-01  8115   0.228E+00    0.670E-01
DAV:   5    -0.549178766907E+03    0.13764E-02   -0.44987E-02  7815   0.151E+00    0.545E-01
DAV:   6    -0.549174471562E+03    0.42953E-02   -0.58892E-03  7785   0.731E-01    0.309E-01
DAV:   7    -0.549174255989E+03    0.21557E-03   -0.28572E-03  7860   0.147E-01    0.108E-01
DAV:   8    -0.549174238965E+03    0.17023E-04   -0.19779E-04  6780   0.639E-02    0.593E-02
DAV:   9    -0.549174214607E+03    0.24359E-04   -0.20134E-05  3900   0.512E-02    0.224E-02
DAV:  10    -0.549174202953E+03    0.11654E-04   -0.13945E-05  3015   0.470E-02
   1 F= -.54917420E+03 E0= -.54917420E+03  d E =-.486409E-54
```

Its density was then held while many empty bands were found on other meshes. ε₂ is the sum of the squared dipoles of all the vertical transitions at each energy, integrated by tetrahedra, and ε₁ follows from it by the Kramers–Kronig relation. This treats electrons and holes as independent, so it has no excitons, no local fields and no transitions that need a phonon. These are the optical run's main settings.

```
ENCUT = 600
NBANDS = 681
ISMEAR = -5
SIGMA = 0.03
METAGGA = R2SCAN
LUSE_VDW = True
BPARAM = 11.95
CPARAM = 0.0093
ICHARG = 11
LOPTICS = True
OMEGAMAX = 120
NEDOS = 12001
CSHIFT = 1e-06
```

#### Convergence

On the 2×2×2 mesh VASP's real part begins with the static tensor:

```
  frequency dependent      REAL DIELECTRIC FUNCTION (independent particle, no local field effects) density-density
     E(ev)        X           Y           Z          XY          YZ          ZX
    0.000000    3.319640    3.374416    3.253719   -0.021019   -0.008049    0.035543
```

On the 3×2×2 mesh VASP's real part begins with the static tensor:

```
  frequency dependent      REAL DIELECTRIC FUNCTION (independent particle, no local field effects) density-density
     E(ev)        X           Y           Z          XY          YZ          ZX
    0.000000    3.375968    3.419771    3.293997   -0.024623   -0.007634    0.038993
```

| Mesh | Distinct points | Bands | Complete to (eV) | Least direct gap (eV) | ε₁(0) along x | Along y | Along z | Mean |
| --- | --- | --- | --- | --- | --- | --- | --- | --- |
| 2×2×2 | 8 | 720 | 25.32 | 2.855 | 3.320 | 3.374 | 3.254 | 3.316 |
| 3×2×2 | 8 | 720 | 25.32 | 2.855 | 3.376 | 3.420 | 3.294 | 3.363 |

A run is complete up to its top band's lowest level, measured from the valence top. VASP rounds the number of bands up to suit its processors, so two meshes can have unlike numbers. The finer mesh is the one used from here on. As a check, the static limit was also summed directly from the dipoles at the mesh's points, as ε = 1 + (8π e²/V) Σ w r²/ΔE, where r² is the squared dipole as a mean over x, y and z, with e² = 14.400 eV Å, V = 1748.62 Å³ and w each point's weight with its spins. That gives 3.304, against 3.363 from VASP. Up to 23 eV, where both runs are complete, this sum is 3.274 on the coarser mesh and 3.274 on the finer. The table shows how this sum and the oscillator strengths build up with the transitions' energy.

| Up to (eV) | ε₁(0) so far | Electrons' worth of strength |
| --- | --- | --- |
| 3 | 1.002 | 0.02 |
| 4 | 1.246 | 4.07 |
| 5 | 1.546 | 11.66 |
| 6 | 1.744 | 19.25 |
| 7 | 1.919 | 28.78 |
| 8 | 1.998 | 34.42 |
| 9 | 2.131 | 46.70 |
| 10 | 2.308 | 67.12 |
| 12 | 2.681 | 124.03 |
| 14 | 2.960 | 183.19 |
| 16 | 3.104 | 223.69 |
| 18 | 3.189 | 254.76 |
| 20 | 3.239 | 277.44 |
| 22 | 3.266 | 291.99 |
| 24 | 3.281 | 301.87 |
| 26 | 3.289 | 308.32 |
| 28 | 3.291 | 310.63 |
| 30 | 3.292 | 310.96 |
| all | 3.304 | 334.25 |

A complete set of bands would give about the cell's 412 electrons, so 78 are missing, all in transitions above 25.32 eV. One electron's strength at the energy ΔE adds (4π e² ħ²/mV)/ΔE² = 0.79 eV²/ΔE² to the static permittivity. So the permittivity here is too low, by at most 78 × 0.79/25.32² = 0.10, and by less as far as those transitions lie higher.

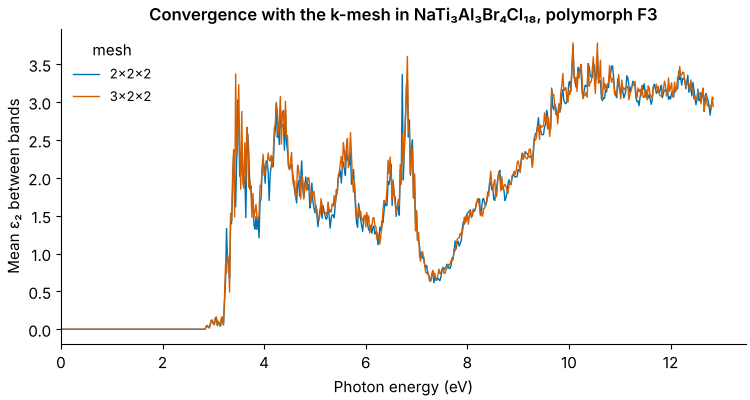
Ordering F3-168 (P1). The mean ε₂ of transitions between bands on each k-mesh, as calculated, with no shift and no further smoothing.

#### The gap

The band edges were sought on the finer mesh and in a further run at the held density, at Γ and at the band edges' own points. These are VASP's levels in eV round the gap, where the edges and the least direct gap lie.

```
 k-point     1 :       0.0000    0.5000    0.5000
  band No.  band energies     occupation
    205      -1.0071      2.00000
    206      -0.8754      2.00000
    207       1.9793      0.00000
    208       2.0059      0.00000
 k-point     2 :       0.3333    0.0000    0.0000
  band No.  band energies     occupation
    205      -0.9817      2.00000
    206      -0.9053      2.00000
    207       1.9724      0.00000
    208       1.9935      0.00000
```

So r²SCAN+rVV10 has the valence top at (0, 0.5, 0.5) and the conduction bottom at (0.333, 0, 0), and its gap is 1.9724 − (-0.8754) = 2.848 eV. The least direct gap is 2.855 eV, at (0, 0.5, 0.5).

A semilocal functional tends to make gaps too narrow, so the levels were calculated again in the hybrid HSE06. A gap needs fewer k-points than a spectrum does. It was run at 500 eV on a 2×2×1 mesh, with the band edges' own points added at no weight where the mesh lacks them. r²SCAN was run first with the same settings and no rVV10, to give the starting orbitals and a gap to compare with.

```
 k-point     5 :       0.0000    0.5000    0.5000
  band No.  band energies     occupation
    205      -1.0025      2.00000
    206      -0.8726      2.00000
    207       1.9841      0.00000
    208       2.0105      0.00000
 k-point     2 :       0.5000    0.0000    0.0000
  band No.  band energies     occupation
    205      -0.9718      2.00000
    206      -0.9041      2.00000
    207       1.9766      0.00000
    208       1.9968      0.00000
```

Its gap is 1.9766 − (-0.8726) = 2.849 eV, and its least direct gap among these few points 2.857 eV. The hybrid then took these settings and cycles.

```
ENCUT = 500
NBANDS = 240
GGA = PE
LHFCALC = True
HFSCREEN = 0.20787
PRECFOCK = Fast
```

```
       N       E                     dE             d eps       ncg     rms          rms(c)
DAV:   1    -0.304237340239E+03   -0.30424E+03   -0.64709E+00  4496   0.192E+01    0.953E+00
DAV:   2    -0.304009259648E+03    0.22808E+00   -0.84114E-01  5360   0.559E+00    0.141E+01
DAV:   3    -0.304034333350E+03   -0.25074E-01   -0.25689E-01  5296   0.318E+00    0.114E+01
DAV:   4    -0.304034346604E+03   -0.13254E-04   -0.34553E-02  4544   0.701E-01    0.873E+00
DAV:   5    -0.304025332713E+03    0.90139E-02   -0.70083E-03  2976   0.767E-01    0.655E+00
DAV:   6    -0.304026955303E+03   -0.16226E-02   -0.19568E-02  3952   0.345E-01    0.492E+00
DAV:   7    -0.304026215427E+03    0.73988E-03   -0.64539E-04  2112   0.343E-01    0.368E+00
DAV:   8    -0.304026096010E+03    0.11942E-03   -0.84998E-04  1728   0.208E-01
   1 F= -.30402610E+03 E0= -.30402610E+03  d E =-.287472E-38
```

These are its levels at every point that was run.

```
 k-point     1 :       0.0000    0.0000    0.0000
  band No.  band energies     occupation
    205      -1.4436      2.00000
    206      -1.3460      2.00000
    207       2.4532      0.00000
    208       2.4754      0.00000
 k-point     2 :       0.5000    0.0000    0.0000
  band No.  band energies     occupation
    205      -1.4221      2.00000
    206      -1.3534      2.00000
    207       2.4496      0.00000
    208       2.4694      0.00000
 k-point     3 :       0.0000    0.5000    0.0000
  band No.  band energies     occupation
    205      -1.4623      2.00000
    206      -1.3208      2.00000
    207       2.4595      0.00000
    208       2.4834      0.00000
 k-point     4 :       0.5000    0.5000    0.0000
  band No.  band energies     occupation
    205      -1.4442      2.00000
    206      -1.3327      2.00000
    207       2.4550      0.00000
    208       2.4725      0.00000
 k-point     5 :       0.0000    0.5000    0.5000
  band No.  band energies     occupation
    205      -1.4587      2.00000
    206      -1.3191      2.00000
    207       2.4591      0.00000
    208       2.4837      0.00000
 k-point     6 :       0.3333    0.0000    0.0000
  band No.  band energies     occupation
    205      -1.4277      2.00000
    206      -1.3517      2.00000
    207       2.4503      0.00000
    208       2.4711      0.00000
```

The valence top lies at (0, 0.5, 0.5) and the conduction bottom at (0.5, 0, 0), so the gap is 2.4496 − (-1.3191) = 3.769 eV. Among these points the least direct gap is 3.778 eV, at (0, 0.5, 0.5). At the same settings the hybrid thus changes the gap by +0.919 eV. Those settings, with no rVV10, a lower cutoff and fewer points, take the gap from r²SCAN+rVV10's 2.848 to 2.849 eV, which no error bar here covers. Against the gap of the spectrum's own bands, HSE06's lies 3.7687 − 2.8478 = 0.9209 eV higher. Moving all their empty levels up by that puts their least direct gap at 2.855 + 0.921 = 3.78 eV.

For an error bar both were run again on a 2×1×1 mesh. First r²SCAN, then HSE06:

```
 k-point     3 :       0.0000    0.5000    0.5000
  band No.  band energies     occupation
    205      -1.0024      2.00000
    206      -0.8724      2.00000
    207       1.9842      0.00000
    208       2.0106      0.00000
 k-point     2 :       0.5000    0.0000    0.0000
  band No.  band energies     occupation
    205      -0.9715      2.00000
    206      -0.9039      2.00000
    207       1.9767      0.00000
    208       1.9969      0.00000
```

```
 k-point     3 :       0.0000    0.5000    0.5000
  band No.  band energies     occupation
    205      -1.4585      2.00000
    206      -1.3185      2.00000
    207       2.4593      0.00000
    208       2.4837      0.00000
 k-point     2 :       0.5000    0.0000    0.0000
  band No.  band energies     occupation
    205      -1.4222      2.00000
    206      -1.3534      2.00000
    207       2.4500      0.00000
    208       2.4697      0.00000
```

Here the gaps are 1.9767 − (-0.8724) = 2.849 eV and 2.4500 − (-1.3185) = 3.769 eV, so the hybrid's change is +0.919 eV. HSE06's gaps on the two meshes differ by |3.7687 − 3.7685| = 0.0002 eV.

Heavy atoms' orbitals make up part of the band edges, so r²SCAN was also run with spinors and spin–orbit coupling, self-consistently on a 2×1×1 mesh with the band edges' own points added. Without the coupling it gave edges that are already printed above. These are the edges with it, where each level holds one electron.

```
 k-point     3 :       0.0000    0.5000    0.5000
  band No.  band energies     occupation
    409      -0.9322      1.00000
    410      -0.9322      1.00000
    411      -0.8225      1.00000
    412      -0.8225      1.00000
    413       1.9845      0.00000
    414       1.9845      0.00000
    415       2.0137      0.00000
    416       2.0137      0.00000
 k-point     2 :       0.5000    0.0000    0.0000
  band No.  band energies     occupation
    409      -0.9126      1.00000
    410      -0.9126      1.00000
    411      -0.8418      1.00000
    412      -0.8417      1.00000
    413       1.9771      0.00000
    414       1.9771      0.00000
    415       1.9996      0.00000
    416       1.9997      0.00000
```

The gap goes from 1.9767 − (-0.8724) = 2.849 eV to 1.9771 − (-0.8225) = 2.800 eV, a change of -0.050 eV. Added to HSE06's gap, that gives 3.72 eV. The spectrum below leaves the coupling out.

#### Which transitions are allowed

A transition's oscillator strength along an axis is f = ΔE |r|² / (ħ²/2m), with r the dipole between its two states, read from VASP's file WAVEDER. It is added up over degenerate levels, for one spin. ħ²/2m is 3.810 eV Å². Here and below, physical constants are CODATA's. V1 is the highest filled band and C1 the lowest empty one. Here a transition counts as allowed if f reaches 0.05 along some axis, as forbidden if it stays under 0.001, and as weak in between. These are the lowest at the points of the further run, among those from at most the 11 highest filled bands to at most the 7 lowest empty ones, with r²SCAN+rVV10's own energies.

At (0, 0.5, 0.5):

| ΔE (eV) | From | To | r² along x, y, z (Å²) | f along x | f along y | f along z | Kind |
| --- | --- | --- | --- | --- | --- | --- | --- |
| 2.855 | V1 (Br p 82% and Cl p 16%) | C1 (Ti d 88%) | 0.0000, 0.0071, 0.0003 | 0.0000 | 0.0053 | 0.0002 | weak |
| 2.881 | V1 (Br p 82% and Cl p 16%) | C2 (Ti d 88%) | 0.0040, 0.0036, 0.0000 | 0.0030 | 0.0027 | 0.0000 | weak |
| 2.917 | V1 (Br p 82% and Cl p 16%) | C3 (Ti d 88%) | 0.0005, 0.0022, 0.0028 | 0.0004 | 0.0017 | 0.0022 | weak |
| 2.934 | V1 (Br p 82% and Cl p 16%) | C4 (Ti d 88%) | 0.0001, 0.0032, 0.0002 | 0.0001 | 0.0025 | 0.0001 | weak |
| 2.986 | V2 (Br p 83% and Cl p 16%) | C1 (Ti d 88%) | 0.0009, 0.0040, 0.0005 | 0.0007 | 0.0032 | 0.0004 | weak |
| 3.006 | V3 (Br p 77% and Cl p 20%) | C1 (Ti d 88%) | 0.0027, 0.0000, 0.0001 | 0.0021 | 0.0000 | 0.0001 | weak |
| 3.013 | V2 (Br p 83% and Cl p 16%) | C2 (Ti d 88%) | 0.0002, 0.0028, 0.0001 | 0.0001 | 0.0022 | 0.0001 | weak |
| 3.033 | V3 (Br p 77% and Cl p 20%) | C2 (Ti d 88%) | 0.0007, 0.0005, 0.0011 | 0.0005 | 0.0004 | 0.0009 | forbidden |
| 3.049 | V2 (Br p 83% and Cl p 16%) | C3 (Ti d 88%) | 0.0010, 0.0024, 0.0005 | 0.0008 | 0.0019 | 0.0004 | weak |
| 3.056 | V4 (Br p 75% and Cl p 23%) | C1 (Ti d 88%) | 0.0019, 0.0102, 0.0004 | 0.0016 | 0.0082 | 0.0003 | weak |
| 3.066 | V2 (Br p 83% and Cl p 16%) | C4 (Ti d 88%) | 0.0001, 0.0043, 0.0023 | 0.0001 | 0.0034 | 0.0019 | weak |
| 3.068 | V3 (Br p 77% and Cl p 20%) | C3 (Ti d 88%) | 0.0000, 0.0004, 0.0001 | 0.0000 | 0.0003 | 0.0001 | forbidden |

At (0.333, 0, 0):

| ΔE (eV) | From | To | r² along x, y, z (Å²) | f along x | f along y | f along z | Kind |
| --- | --- | --- | --- | --- | --- | --- | --- |
| 2.878 | V1 (Br p 82% and Cl p 15%) | C1 (Ti d 88%) | 0.0031, 0.0015, 0.0001 | 0.0024 | 0.0011 | 0.0001 | weak |
| 2.899 | V1 (Br p 82% and Cl p 15%) | C2 (Ti d 88%) | 0.0007, 0.0032, 0.0001 | 0.0005 | 0.0025 | 0.0001 | weak |
| 2.947 | V1 (Br p 82% and Cl p 15%) | C3 (Ti d 88%) | 0.0000, 0.0067, 0.0004 | 0.0000 | 0.0052 | 0.0003 | weak |
| 2.954 | V2 (Br p 82% and Cl p 16%) | C1 (Ti d 88%) | 0.0111, 0.0115, 0.0003 | 0.0086 | 0.0089 | 0.0002 | weak |
| 2.967 | V1 (Br p 82% and Cl p 15%) | C4 (Ti d 88%) | 0.0022, 0.0005, 0.0010 | 0.0017 | 0.0004 | 0.0008 | weak |
| 2.975 | V2 (Br p 82% and Cl p 16%) | C2 (Ti d 88%) | 0.0035, 0.0050, 0.0001 | 0.0028 | 0.0039 | 0.0000 | weak |
| 2.986 | V3 (Br p 76% and Cl p 22%) | C1 (Ti d 88%) | 0.0008, 0.0006, 0.0005 | 0.0006 | 0.0004 | 0.0004 | forbidden |
| 3.007 | V3 (Br p 76% and Cl p 22%) | C2 (Ti d 88%) | 0.0013, 0.0006, 0.0008 | 0.0010 | 0.0005 | 0.0006 | weak |
| 3.018 | V4 (Br p 77% and Cl p 21%) | C1 (Ti d 88%) | 0.0005, 0.0010, 0.0035 | 0.0004 | 0.0008 | 0.0028 | weak |
| 3.024 | V2 (Br p 82% and Cl p 16%) | C3 (Ti d 88%) | 0.0006, 0.0012, 0.0011 | 0.0005 | 0.0009 | 0.0009 | forbidden |
| 3.039 | V4 (Br p 77% and Cl p 21%) | C2 (Ti d 88%) | 0.0034, 0.0012, 0.0049 | 0.0027 | 0.0010 | 0.0039 | weak |
| 3.043 | V2 (Br p 82% and Cl p 16%) | C4 (Ti d 88%) | 0.0014, 0.0060, 0.0015 | 0.0011 | 0.0048 | 0.0012 | weak |

At Γ:

| ΔE (eV) | From | To | r² along x, y, z (Å²) | f along x | f along y | f along z | Kind |
| --- | --- | --- | --- | --- | --- | --- | --- |
| 2.872 | V1 (Br p 80% and Cl p 17%) | C1 (Ti d 88%) | 0.0010, 0.0008, 0.0007 | 0.0008 | 0.0006 | 0.0005 | forbidden |
| 2.894 | V1 (Br p 80% and Cl p 17%) | C2 (Ti d 88%) | 0.0001, 0.0000, 0.0000 | 0.0001 | 0.0000 | 0.0000 | forbidden |
| 2.942 | V1 (Br p 80% and Cl p 17%) | C3 (Ti d 88%) | 0.0005, 0.0030, 0.0015 | 0.0004 | 0.0024 | 0.0012 | weak |
| 2.961 | V1 (Br p 80% and Cl p 17%) | C4 (Ti d 88%) | 0.0002, 0.0004, 0.0001 | 0.0001 | 0.0003 | 0.0001 | forbidden |
| 2.975 | V2 (Br p 85% and Cl p 13%) | C1 (Ti d 88%) | 0.0001, 0.0201, 0.0000 | 0.0001 | 0.0157 | 0.0000 | weak |
| 2.992 | V3 (Br p 79% and Cl p 19%) | C1 (Ti d 88%) | 0.0001, 0.0009, 0.0005 | 0.0001 | 0.0007 | 0.0004 | forbidden |
| 2.998 | V2 (Br p 85% and Cl p 13%) | C2 (Ti d 88%) | 0.0071, 0.0015, 0.0001 | 0.0056 | 0.0012 | 0.0001 | weak |
| 3.015 | V3 (Br p 79% and Cl p 19%) | C2 (Ti d 88%) | 0.0020, 0.0017, 0.0001 | 0.0016 | 0.0014 | 0.0001 | weak |
| 3.044 | V4 (Br p 78% and Cl p 19%) | C1 (Ti d 88%) | 0.0004, 0.0003, 0.0006 | 0.0003 | 0.0002 | 0.0005 | forbidden |
| 3.045 | V2 (Br p 85% and Cl p 13%) | C3 (Ti d 88%) | 0.0009, 0.0023, 0.0017 | 0.0007 | 0.0019 | 0.0014 | weak |
| 3.062 | V3 (Br p 79% and Cl p 19%) | C3 (Ti d 88%) | 0.0000, 0.0045, 0.0000 | 0.0000 | 0.0036 | 0.0000 | weak |
| 3.065 | V2 (Br p 85% and Cl p 13%) | C4 (Ti d 88%) | 0.0001, 0.0189, 0.0001 | 0.0000 | 0.0152 | 0.0001 | weak |

The lowest transition, at (0, 0.5, 0.5), goes from Br p 82% and Cl p 16% to Ti d 88%. It is weak, with f = 0.005 along y. None of the transitions listed is allowed.

#### The spectrum

These are rows of VASP's imaginary part, every 0.1 eV and then every 0.5, on the 3×2×2 mesh, from just under the gap, before any shift.

```
  frequency dependent IMAGINARY DIELECTRIC FUNCTION (independent particle, no local field effects) density-density
     E(ev)      X         Y         Z        XY        YZ        ZX
    2.600000    0.000000    0.000000    0.000000    0.000000    0.000000    0.000000
    2.700000    0.000000    0.000000    0.000000    0.000000    0.000000    0.000000
    2.800000    0.000000    0.000000    0.000000    0.000000    0.000000    0.000000
    2.900000    0.013706    0.032754    0.001666   -0.019679   -0.002219    0.001714
    3.000000    0.080196    0.051707    0.015227   -0.045723   -0.008632    0.021103
    3.100000    0.049019    0.114956    0.089850    0.015546    0.045306    0.041165
    3.200000    0.017447    0.050341    0.056859   -0.017620    0.004955    0.002934
    3.300000    2.316242    0.520448    0.369579   -0.426425    0.005155    0.569395
    3.400000    2.172480    3.495405    2.506669   -0.803024   -0.294867    0.880318
    3.500000    3.008435    2.747400    2.677754   -1.383720   -0.163871    1.065327
    3.600000    1.929591    2.924547    0.772080   -0.787241   -0.323646   -0.305793
    3.700000    1.877206    2.177324    1.461010   -0.555413    0.220336    0.448561
    3.800000    1.260845    1.727080    1.587110    0.515844   -0.049904   -0.199183
    3.900000    1.288947    1.242266    2.216411   -0.033688    0.530844    0.034058
    4.000000    2.343736    1.789007    2.243062    0.345185    0.131620   -0.230067
    4.100000    2.447429    2.702675    1.618359   -0.687330    0.137932    0.024271
    4.200000    2.502842    2.459021    3.136363    0.219553    0.036741    0.620208
    4.300000    3.237991    3.524561    2.147940   -0.417934    0.258753   -0.183674
    4.400000    2.596883    2.658461    2.131767    0.259401   -0.098319   -0.214081
    4.500000    2.091462    2.357738    2.395421   -0.046546   -0.361882    0.147502
    4.600000    2.631963    1.587604    2.192501    0.217099   -0.108794   -0.106248
    4.700000    1.862935    2.065771    2.388754    0.307405    0.217460   -0.110867
    4.800000    1.682761    2.172191    2.274131   -0.024164    0.299224   -0.098989
    4.900000    1.628670    1.701788    1.877145   -0.048707   -0.020254   -0.101938
    5.000000    1.655773    1.530403    2.034884    0.044969   -0.295798   -0.134922
    5.100000    1.458190    1.552808    1.466871    0.131755   -0.207138   -0.000753
    5.200000    1.678276    1.410075    1.205227   -0.094194   -0.178801   -0.125717
    5.300000    1.664782    1.803316    1.431293   -0.125785   -0.107169   -0.263507
    5.400000    1.378779    1.722107    1.090424   -0.277903   -0.106065    0.009878
    5.500000    2.061148    2.845528    1.524060   -0.123190   -0.338137   -0.141664
    5.600000    2.081903    3.295066    1.776061   -0.619795    0.002303    0.145963
    5.700000    2.508242    4.313510    3.011058    0.219407    0.461027    0.794291
    5.800000    1.669839    1.848786    2.105186    0.050693   -0.008098    0.424921
    5.900000    1.392442    1.732088    1.528585    0.162212   -0.025465   -0.043755
    6.000000    0.878708    1.055209    1.619233   -0.061671    0.312549   -0.061563
    6.100000    1.472756    1.303145    1.534597   -0.112011    0.229674   -0.063033
    6.200000    1.113562    1.387048    1.621315    0.074765    0.324980    0.052590
    6.300000    0.978725    1.026125    1.055122    0.055996    0.052941   -0.094764
    6.400000    2.061951    1.564769    1.730878    0.074285   -0.049714   -0.027329
    6.500000    3.118118    1.327308    2.135624    0.320793    0.041828   -0.099305
    6.600000    1.566239    1.118585    1.913538   -0.103124   -0.051692   -0.631670
    6.700000    1.682903    1.976158    2.041262    0.094525   -0.595452   -0.330151
    6.800000    2.064684    2.087252    3.059433    0.055492   -0.753497    0.051517
    6.900000    1.885777    1.464980    2.092857   -0.318840    0.459010   -0.688870
    7.000000    1.705099    1.955479    1.619312    0.596862   -0.631883   -0.399388
    7.100000    0.856818    1.153822    1.092594    0.136970    0.149151    0.119564
    7.200000    0.562487    0.683868    0.723294    0.057536   -0.065545    0.027654
    7.300000    0.634081    0.708637    0.764325    0.013213   -0.035089   -0.024323
    7.400000    0.636598    0.506948    0.677619    0.006522   -0.052496   -0.011332
    7.500000    0.891557    0.653751    0.705152    0.095976    0.018714   -0.044384
    7.600000    0.748779    0.630547    0.886994    0.116353    0.024161    0.124090
    7.700000    0.889277    0.826941    0.909083    0.015572    0.014716    0.092266
    7.800000    1.181755    1.030269    1.368065    0.196515   -0.036535    0.076995
    7.900000    1.292584    1.180526    1.397822    0.177410    0.076890    0.011970
    8.000000    1.514078    1.398004    1.593735    0.219708    0.254955    0.225040
    8.100000    1.435087    1.390609    1.867768    0.227683    0.287463    0.224232
    8.200000    1.650279    1.645510    2.167241    0.333402    0.265856    0.023760
    8.300000    1.414430    1.542228    1.619619    0.293595   -0.001548   -0.075648
    8.400000    1.758369    1.795206    1.747778    0.138824    0.144409   -0.134825
    8.500000    1.652928    1.894898    1.846231    0.257526    0.145123   -0.020363
    8.600000    2.074818    2.130834    2.064084    0.221472    0.035400   -0.196710
    8.700000    1.929948    1.708884    1.858159    0.131625   -0.025487   -0.083883
    8.800000    1.898745    1.932050    1.695965    0.042409    0.063689   -0.067960
    8.900000    2.078800    2.138762    1.812813   -0.080193    0.018961   -0.060415
    9.000000    2.382615    2.029027    2.150963    0.072033    0.049088   -0.033120
    9.100000    2.375455    2.035196    2.274028   -0.043488    0.061178   -0.010133
    9.200000    2.497174    2.391379    2.227479    0.174352    0.038982   -0.022575
    9.300000    2.428820    2.317168    2.435186    0.183301    0.041705   -0.175539
    9.400000    2.567607    2.648924    2.754252    0.045276    0.426377   -0.150473
    9.500000    2.886531    2.642872    2.774656   -0.120702    0.124072   -0.210581
    9.600000    2.672170    3.117946    2.699565   -0.413507   -0.344996    0.284703
    9.700000    2.914979    2.973398    2.776979   -0.215845   -0.005187   -0.015575
    9.800000    2.741035    2.997509    3.268467   -0.212597   -0.089917   -0.131515
    9.900000    3.314576    2.913843    3.078176    0.049939   -0.034474   -0.025498
   10.000000    3.018852    3.250024    3.443258    0.020204    0.145575   -0.072600
   10.100000    3.266903    3.263636    3.398579   -0.004030   -0.053282    0.110709
   10.200000    3.556296    3.231933    3.213272   -0.118120   -0.062792   -0.027003
   10.300000    3.164643    3.340611    2.882604   -0.106501    0.127909   -0.084834
   10.400000    2.889247    3.137151    3.086373   -0.036535   -0.186354    0.069638
   10.500000    3.227285    3.433805    3.440392    0.232817   -0.140989   -0.206519
   10.600000    3.401476    3.219840    3.440321    0.092026   -0.201381    0.014206
   10.700000    2.977626    3.291590    3.038639    0.163632    0.015768   -0.071764
   10.800000    3.450896    3.557865    3.240790    0.099463    0.114499    0.167900
   10.900000    3.042142    2.907979    2.942512    0.110984   -0.152185    0.146565
   11.000000    3.320926    3.280130    3.243661    0.059360    0.119840   -0.009272
   11.100000    3.066289    3.303332    3.226789   -0.000825   -0.108843    0.006597
   11.200000    3.156601    3.140282    3.209496   -0.022659   -0.026768    0.053188
   11.300000    3.556667    3.307866    3.277242   -0.129088   -0.068694    0.120670
   11.400000    3.213740    3.092528    3.115855   -0.014106   -0.115279   -0.042922
   11.500000    3.270686    2.982933    3.255600    0.032147    0.122864   -0.149514
   11.600000    3.427466    2.835987    3.098563   -0.053012    0.099508   -0.062212
   11.700000    3.265371    3.209670    3.033759    0.107237    0.025308   -0.008664
   11.800000    3.209940    3.067415    3.097295    0.036581   -0.024427   -0.021893
   11.900000    3.171503    3.480254    3.104655   -0.204171    0.131182   -0.178290
   12.000000    3.223277    3.221489    3.088646   -0.047466   -0.009766    0.106307
   12.100000    3.161453    3.133314    3.123708   -0.092982   -0.031001   -0.140820
   12.200000    3.439243    3.295641    3.259788   -0.037719   -0.020530    0.121604
   12.300000    3.041579    3.284536    3.181558    0.151738   -0.015300   -0.039539
   12.400000    3.181376    3.999369    3.152651   -0.085892    0.051591   -0.024603
   12.500000    2.919205    3.031019    3.158488   -0.085782   -0.085587    0.089279
   12.600000    2.976938    2.847211    2.894770    0.045615    0.061813   -0.009128
   12.700000    3.156499    3.286249    2.970515   -0.060985   -0.042866    0.033821
   12.800000    2.943146    2.917016    2.787775   -0.132856   -0.058084    0.043231
   13.000000    3.042108    3.180307    3.317054   -0.133665   -0.019314    0.146098
   13.500000    2.477052    2.644395    2.530984   -0.030073    0.087052    0.080483
   14.000000    2.027303    2.173045    2.174283   -0.046341   -0.098246    0.001861
   14.500000    1.946630    1.893673    1.840629   -0.051433   -0.108976   -0.033978
   15.000000    1.827365    1.719973    1.626530    0.007667   -0.010967    0.037488
   15.500000    1.474278    1.319149    1.263644    0.008163    0.013450   -0.000493
   16.000000    1.237330    1.200938    1.236893    0.004739   -0.015354   -0.038774
   16.500000    1.165259    1.243511    1.206737   -0.042219    0.106008   -0.061946
   17.000000    1.193274    1.007584    1.167090    0.024501    0.036405    0.014359
   17.500000    1.056377    1.045694    1.036912   -0.083026   -0.027736   -0.031688
   18.000000    0.981974    0.971350    0.972018    0.007158    0.006332   -0.038441
   18.500000    0.796656    0.822974    0.800033   -0.056746   -0.032318    0.013838
   19.000000    0.728897    0.724674    0.708518    0.006042    0.001693    0.006164
   19.500000    0.660503    0.642089    0.643007   -0.011487   -0.030008    0.000746
   20.000000    0.560286    0.542667    0.526355   -0.002788    0.019515    0.024699
   20.500000    0.500999    0.519871    0.499432    0.008331    0.019526   -0.010839
   21.000000    0.409285    0.455248    0.410764   -0.015731    0.020914   -0.017848
   21.500000    0.354925    0.364233    0.371357    0.003736    0.011935    0.015466
   22.000000    0.312437    0.346957    0.315625    0.003358    0.019408    0.005780
   22.500000    0.283991    0.319835    0.299299    0.008249   -0.003413   -0.007216
   23.000000    0.261456    0.264229    0.278944   -0.006963   -0.013774    0.006116
   23.500000    0.229926    0.232544    0.267625   -0.009928    0.002778   -0.014314
   24.000000    0.234377    0.231813    0.218957    0.000288   -0.007262   -0.003943
```

Every transition under 30 eV was moved up by the 0.921 eV that brings the gap to HSE06's, with its dipole kept, and ε₁ was found again. That takes the mean static permittivity from 3.36 to 3.10, with principal values from 3.04 to 3.16.

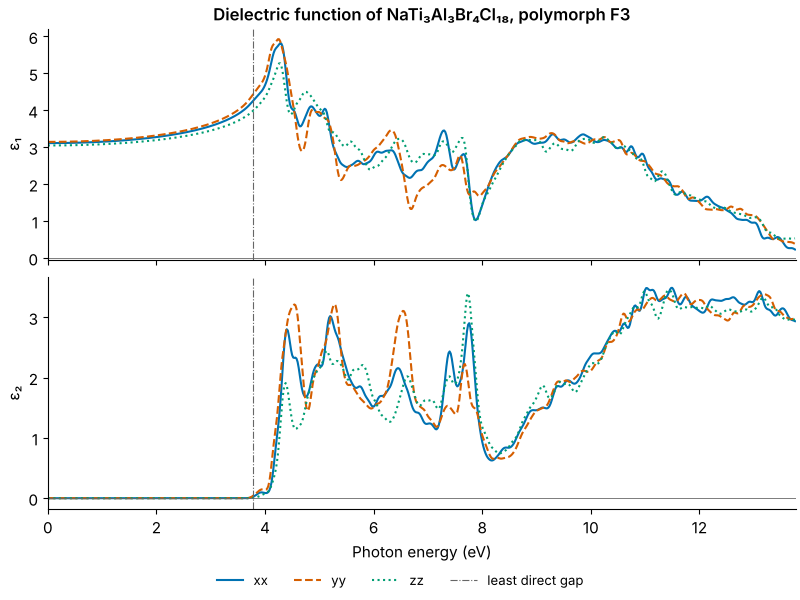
Ordering F3-168 (P1). The real (top) and imaginary (bottom) diagonal parts of the dielectric tensor from independent transitions in r²SCAN+rVV10, moved up by 0.92 eV to HSE06's gap, smoothed by 0.05 eV.

The table gives the tensor that results, in the axes above, each value as a mean over 0.02 eV. The complex index is n + ik = √ε, the absorption coefficient is α = 4πk/λ, and the reflectance face on is |(√ε − 1)/(√ε + 1)|². In the table n, k and α are those of the mean of the tensor's diagonal, and R is the mean over its three principal polarisations.

| Energy (eV) | ε₁ xx | ε₁ yy | ε₁ zz | ε₁ xy | ε₁ xz | ε₁ yz | ε₂ xx | ε₂ yy | ε₂ zz | ε₂ xy | ε₂ xz | ε₂ yz | n | k | α (1/µm) | R (%) |
| --- | --- | --- | --- | --- | --- | --- | --- | --- | --- | --- | --- | --- | --- | --- | --- | --- |
| 0.0 | 3.11 | 3.14 | 3.05 | -0.02 | 0.03 | -0.01 | 0.00 | 0.00 | 0.00 | 0.00 | 0.00 | 0.00 | 1.761 | 0.000 | 0.00 | 7.6 |
| 0.5 | 3.12 | 3.15 | 3.05 | -0.02 | 0.03 | -0.01 | 0.00 | 0.00 | 0.00 | 0.00 | 0.00 | 0.00 | 1.763 | 0.000 | 0.00 | 7.6 |
| 1.0 | 3.15 | 3.18 | 3.08 | -0.02 | 0.03 | -0.01 | 0.00 | 0.00 | 0.00 | 0.00 | 0.00 | 0.00 | 1.771 | 0.000 | 0.00 | 7.7 |
| 1.5 | 3.20 | 3.24 | 3.12 | -0.02 | 0.03 | -0.01 | 0.00 | 0.00 | 0.00 | 0.00 | 0.00 | 0.00 | 1.785 | 0.000 | 0.00 | 7.9 |
| 2.0 | 3.27 | 3.32 | 3.19 | -0.03 | 0.04 | -0.01 | 0.00 | 0.00 | 0.00 | 0.00 | 0.00 | 0.00 | 1.806 | 0.000 | 0.00 | 8.3 |
| 2.5 | 3.39 | 3.44 | 3.29 | -0.03 | 0.05 | -0.01 | 0.00 | 0.00 | 0.00 | 0.00 | 0.00 | 0.00 | 1.838 | 0.000 | 0.00 | 8.7 |
| 2.8 | 3.49 | 3.55 | 3.38 | -0.04 | 0.06 | -0.01 | 0.00 | 0.00 | 0.00 | 0.00 | 0.00 | 0.00 | 1.864 | 0.000 | 0.00 | 9.1 |
| 2.9 | 3.53 | 3.59 | 3.41 | -0.04 | 0.06 | -0.01 | 0.00 | 0.00 | 0.00 | 0.00 | 0.00 | 0.00 | 1.874 | 0.000 | 0.00 | 9.2 |
| 3.0 | 3.57 | 3.64 | 3.45 | -0.04 | 0.06 | -0.01 | 0.00 | 0.00 | 0.00 | 0.00 | 0.00 | 0.00 | 1.885 | 0.000 | 0.00 | 9.4 |
| 3.1 | 3.62 | 3.70 | 3.49 | -0.05 | 0.07 | -0.02 | 0.00 | 0.00 | 0.00 | 0.00 | 0.00 | 0.00 | 1.898 | 0.000 | 0.00 | 9.6 |
| 3.2 | 3.68 | 3.76 | 3.54 | -0.05 | 0.07 | -0.02 | 0.00 | 0.00 | 0.00 | 0.00 | 0.00 | 0.00 | 1.912 | 0.000 | 0.00 | 9.8 |
| 3.3 | 3.74 | 3.83 | 3.59 | -0.06 | 0.08 | -0.02 | 0.00 | 0.00 | 0.00 | 0.00 | 0.00 | 0.00 | 1.928 | 0.000 | 0.00 | 10.0 |
| 3.4 | 3.81 | 3.91 | 3.65 | -0.07 | 0.09 | -0.02 | 0.00 | 0.00 | 0.00 | 0.00 | 0.00 | 0.00 | 1.946 | 0.000 | 0.00 | 10.3 |
| 3.5 | 3.89 | 4.00 | 3.71 | -0.07 | 0.10 | -0.02 | 0.00 | 0.00 | 0.00 | 0.00 | 0.00 | 0.00 | 1.967 | 0.000 | 0.00 | 10.6 |
| 3.6 | 3.99 | 4.12 | 3.79 | -0.09 | 0.11 | -0.03 | 0.00 | 0.00 | 0.00 | 0.00 | 0.00 | 0.00 | 1.992 | 0.000 | 0.00 | 11.0 |
| 3.7 | 4.12 | 4.27 | 3.89 | -0.11 | 0.13 | -0.03 | 0.00 | 0.00 | 0.00 | 0.00 | 0.00 | 0.00 | 2.022 | 0.000 | 0.00 | 11.4 |
| 3.8 | 4.28 | 4.45 | 4.01 | -0.13 | 0.15 | -0.04 | 0.05 | 0.07 | 0.01 | -0.05 | 0.01 | -0.01 | 2.061 | 0.010 | 0.40 | 12.0 |
| 3.9 | 4.42 | 4.61 | 4.16 | -0.13 | 0.19 | -0.06 | 0.14 | 0.20 | 0.03 | -0.11 | 0.03 | -0.02 | 2.097 | 0.029 | 1.15 | 12.6 |
| 4.0 | 4.63 | 4.82 | 4.33 | -0.11 | 0.20 | -0.06 | 0.06 | 0.08 | 0.06 | -0.02 | 0.04 | 0.00 | 2.143 | 0.015 | 0.59 | 13.2 |
| 4.1 | 5.09 | 5.51 | 4.59 | -0.20 | 0.28 | -0.21 | 0.19 | 0.20 | 0.10 | -0.17 | 0.03 | -0.01 | 2.250 | 0.036 | 1.51 | 14.8 |
| 4.2 | 6.10 | 5.28 | 4.88 | -0.20 | 0.47 | 0.37 | 1.35 | 1.06 | 0.51 | -0.32 | 0.35 | -0.25 | 2.338 | 0.208 | 8.86 | 16.3 |
| 4.3 | 5.94 | 5.96 | 5.67 | -0.57 | 0.66 | -0.16 | 2.03 | 2.48 | 1.56 | 0.28 | 0.13 | 0.30 | 2.455 | 0.412 | 17.97 | 18.9 |
| 4.4 | 5.02 | 5.30 | 4.52 | -0.83 | -0.13 | -0.01 | 2.61 | 3.13 | 1.92 | 0.32 | 0.90 | -0.18 | 2.292 | 0.557 | 24.85 | 18.0 |
| 4.5 | 3.83 | 3.83 | 3.65 | 0.23 | -0.41 | 0.00 | 2.00 | 2.45 | 1.50 | -0.28 | 0.24 | -0.54 | 2.004 | 0.494 | 22.54 | 13.7 |
| 4.6 | 3.35 | 2.68 | 4.41 | 0.59 | -0.17 | 0.63 | 2.77 | 3.54 | 1.30 | -1.07 | 0.50 | -0.37 | 1.973 | 0.642 | 29.95 | 16.5 |
| 4.7 | 3.69 | 2.72 | 4.66 | 0.70 | -0.40 | 0.32 | 1.82 | 2.37 | 1.15 | 0.00 | -0.18 | 0.10 | 1.973 | 0.451 | 21.50 | 13.3 |
| 4.8 | 3.98 | 3.67 | 4.47 | 0.46 | -0.12 | 0.11 | 1.73 | 1.13 | 1.48 | 0.13 | 0.04 | 0.08 | 2.041 | 0.354 | 17.22 | 12.8 |
| 4.9 | 3.90 | 4.00 | 4.24 | 0.18 | -0.02 | -0.01 | 2.52 | 2.41 | 1.98 | -0.02 | 0.12 | 0.13 | 2.086 | 0.551 | 27.38 | 15.2 |
| 5.0 | 3.72 | 4.19 | 3.96 | -0.34 | -0.16 | 0.06 | 2.42 | 2.34 | 2.20 | 0.33 | 0.25 | 0.22 | 2.067 | 0.561 | 28.45 | 15.1 |
| 5.1 | 4.44 | 3.67 | 4.17 | -0.16 | 0.11 | -0.17 | 2.18 | 2.35 | 2.37 | 0.34 | 0.22 | 0.44 | 2.097 | 0.549 | 28.38 | 15.3 |
| 5.2 | 3.35 | 3.64 | 3.18 | -0.03 | -0.43 | -0.09 | 2.94 | 2.80 | 2.00 | -0.36 | -0.04 | 0.24 | 1.955 | 0.660 | 34.78 | 14.7 |
| 5.3 | 2.88 | 2.66 | 3.33 | 0.10 | -0.42 | -0.39 | 2.53 | 3.57 | 2.56 | 0.11 | 0.05 | -0.21 | 1.882 | 0.767 | 41.21 | 15.5 |
| 5.4 | 2.22 | 1.96 | 3.14 | 0.29 | -0.12 | 0.11 | 2.09 | 2.17 | 2.26 | -0.29 | 0.03 | -0.16 | 1.690 | 0.643 | 35.20 | 12.0 |
| 5.5 | 2.49 | 2.25 | 3.01 | 0.20 | -0.12 | 0.02 | 2.04 | 1.74 | 1.93 | -0.10 | -0.05 | 0.09 | 1.702 | 0.559 | 31.18 | 10.6 |
| 5.6 | 2.44 | 2.33 | 3.20 | 0.33 | -0.11 | -0.09 | 1.99 | 1.90 | 2.42 | 0.01 | -0.05 | -0.03 | 1.739 | 0.606 | 34.38 | 11.6 |
| 5.7 | 2.65 | 2.53 | 2.90 | 0.20 | -0.18 | -0.07 | 1.67 | 1.54 | 1.99 | 0.24 | -0.02 | -0.12 | 1.717 | 0.505 | 29.15 | 10.0 |
| 5.8 | 2.46 | 2.68 | 2.64 | -0.04 | -0.07 | -0.20 | 1.81 | 1.71 | 2.47 | 0.29 | -0.16 | -0.04 | 1.713 | 0.583 | 34.26 | 11.1 |
| 5.9 | 2.60 | 2.69 | 2.39 | 0.00 | -0.13 | -0.19 | 1.79 | 1.59 | 2.09 | 0.16 | -0.16 | -0.09 | 1.688 | 0.539 | 32.23 | 10.2 |
| 6.0 | 2.78 | 2.97 | 2.55 | -0.10 | 0.06 | -0.07 | 1.45 | 1.41 | 1.47 | 0.05 | 0.09 | -0.14 | 1.716 | 0.420 | 25.57 | 9.1 |
| 6.1 | 2.94 | 3.01 | 2.43 | -0.03 | -0.11 | 0.06 | 1.79 | 1.52 | 1.36 | -0.13 | -0.01 | -0.18 | 1.731 | 0.450 | 27.81 | 9.6 |
| 6.2 | 2.90 | 3.14 | 2.63 | 0.00 | -0.03 | 0.06 | 1.66 | 1.76 | 1.27 | 0.05 | -0.21 | -0.12 | 1.757 | 0.445 | 27.95 | 9.9 |
| 6.3 | 2.79 | 3.50 | 2.92 | -0.08 | 0.12 | 0.10 | 1.88 | 2.13 | 1.27 | 0.07 | -0.03 | -0.25 | 1.817 | 0.484 | 30.90 | 11.1 |
| 6.4 | 2.75 | 3.51 | 3.19 | 0.07 | -0.05 | 0.03 | 2.30 | 2.61 | 1.32 | 0.03 | -0.10 | -0.20 | 1.860 | 0.558 | 36.19 | 12.5 |
| 6.5 | 2.28 | 2.57 | 3.14 | -0.18 | 0.18 | 0.31 | 2.46 | 2.94 | 1.65 | -0.13 | 0.26 | -0.12 | 1.763 | 0.667 | 43.93 | 13.0 |
| 6.6 | 2.40 | 2.01 | 3.15 | 0.34 | 0.15 | 0.36 | 1.79 | 3.19 | 1.76 | -0.02 | 0.28 | -0.06 | 1.717 | 0.655 | 43.79 | 12.6 |
| 6.7 | 2.23 | 1.15 | 2.66 | 0.05 | -0.08 | 0.21 | 1.47 | 2.44 | 1.89 | 0.15 | 0.40 | 0.04 | 1.549 | 0.623 | 42.32 | 11.0 |
| 6.8 | 2.41 | 1.82 | 2.53 | 0.17 | -0.41 | 0.21 | 1.42 | 1.67 | 1.40 | -0.09 | 0.13 | -0.06 | 1.575 | 0.475 | 32.71 | 8.6 |
| 6.9 | 2.24 | 1.90 | 2.91 | 0.05 | -0.35 | 0.27 | 1.38 | 1.54 | 1.60 | -0.01 | 0.12 | 0.25 | 1.603 | 0.469 | 32.82 | 8.5 |
| 7.0 | 2.58 | 1.98 | 2.70 | -0.02 | -0.32 | -0.12 | 1.10 | 1.17 | 1.57 | 0.04 | 0.06 | 0.17 | 1.606 | 0.399 | 28.31 | 7.6 |
| 7.1 | 2.64 | 2.11 | 2.69 | 0.09 | -0.29 | 0.08 | 1.23 | 1.26 | 1.65 | -0.03 | 0.05 | -0.03 | 1.631 | 0.423 | 30.44 | 8.2 |
| 7.2 | 3.12 | 2.49 | 2.89 | 0.10 | -0.18 | -0.01 | 0.98 | 1.14 | 1.26 | -0.03 | -0.11 | 0.12 | 1.715 | 0.329 | 24.04 | 8.3 |
| 7.3 | 3.49 | 2.52 | 3.03 | 0.08 | -0.08 | -0.07 | 1.57 | 1.55 | 1.91 | -0.01 | -0.28 | 0.19 | 1.798 | 0.467 | 34.55 | 10.7 |
| 7.4 | 2.93 | 2.21 | 2.83 | 0.31 | -0.19 | -0.32 | 2.77 | 1.46 | 2.56 | 0.09 | -0.44 | 0.41 | 1.754 | 0.646 | 48.43 | 12.2 |
| 7.5 | 2.18 | 2.26 | 3.02 | 0.12 | -0.18 | -0.41 | 1.59 | 1.43 | 1.97 | 0.10 | -0.28 | -0.13 | 1.655 | 0.502 | 38.17 | 9.3 |
| 7.6 | 2.63 | 3.23 | 3.23 | 0.14 | 0.10 | -0.65 | 2.11 | 1.96 | 2.38 | 0.15 | -0.14 | -0.58 | 1.836 | 0.586 | 45.12 | 12.3 |
| 7.7 | 3.05 | 2.05 | 3.54 | 0.03 | -0.18 | 0.21 | 2.82 | 2.36 | 3.10 | -0.24 | -0.05 | -0.27 | 1.853 | 0.745 | 58.15 | 14.8 |
| 7.8 | 1.18 | 1.94 | 1.10 | -0.05 | -0.29 | 0.56 | 2.46 | 1.51 | 2.27 | -0.21 | -0.16 | 0.16 | 1.399 | 0.743 | 58.73 | 11.9 |
| 7.9 | 0.97 | 1.79 | 0.62 | 0.30 | 0.32 | -0.16 | 1.16 | 1.55 | 1.29 | 0.17 | -0.15 | -0.03 | 1.198 | 0.556 | 44.54 | 8.3 |
| 8.0 | 1.49 | 1.87 | 1.48 | -0.01 | 0.20 | 0.08 | 0.78 | 0.82 | 1.10 | 0.15 | 0.01 | 0.02 | 1.316 | 0.342 | 27.76 | 4.1 |
| 8.1 | 1.92 | 1.97 | 1.60 | 0.10 | 0.10 | -0.06 | 0.62 | 0.70 | 0.94 | 0.00 | 0.01 | -0.03 | 1.380 | 0.274 | 22.49 | 3.9 |
| 8.2 | 2.32 | 2.30 | 2.07 | 0.01 | 0.04 | 0.09 | 0.54 | 0.54 | 0.83 | 0.01 | 0.04 | 0.01 | 1.508 | 0.211 | 17.51 | 4.8 |
| 8.3 | 2.57 | 2.31 | 2.33 | 0.11 | 0.02 | -0.01 | 0.71 | 0.60 | 0.68 | -0.01 | 0.03 | 0.01 | 1.566 | 0.212 | 17.85 | 5.5 |
| 8.4 | 2.72 | 2.63 | 2.62 | 0.04 | 0.04 | 0.07 | 0.82 | 0.66 | 0.75 | 0.04 | -0.06 | 0.01 | 1.645 | 0.226 | 19.28 | 6.6 |
| 8.5 | 2.81 | 2.82 | 2.92 | 0.11 | 0.10 | 0.14 | 0.85 | 0.66 | 0.83 | 0.08 | 0.09 | -0.03 | 1.704 | 0.229 | 19.75 | 7.4 |
| 8.6 | 3.04 | 3.07 | 2.97 | 0.09 | -0.03 | 0.07 | 0.94 | 0.78 | 0.99 | 0.05 | 0.16 | -0.01 | 1.759 | 0.257 | 22.37 | 8.4 |
| 8.7 | 3.12 | 3.26 | 3.26 | 0.18 | -0.10 | 0.10 | 1.14 | 1.03 | 1.13 | 0.16 | 0.12 | 0.01 | 1.818 | 0.303 | 26.69 | 9.5 |
| 8.8 | 3.20 | 3.23 | 3.15 | 0.13 | -0.12 | 0.19 | 1.29 | 1.18 | 1.26 | 0.02 | -0.01 | 0.02 | 1.820 | 0.341 | 30.41 | 9.8 |
| 8.9 | 3.14 | 3.31 | 3.18 | 0.10 | 0.01 | 0.16 | 1.40 | 1.37 | 1.54 | 0.20 | 0.21 | 0.22 | 1.833 | 0.392 | 35.32 | 10.4 |
| 9.0 | 3.05 | 3.19 | 3.21 | 0.07 | -0.08 | 0.02 | 1.35 | 1.44 | 1.64 | 0.26 | 0.03 | 0.22 | 1.821 | 0.406 | 36.99 | 10.4 |
| 9.1 | 3.15 | 3.24 | 3.17 | 0.08 | -0.15 | -0.07 | 1.50 | 1.45 | 1.98 | 0.24 | -0.01 | 0.26 | 1.841 | 0.447 | 41.27 | 11.1 |
| 9.2 | 3.15 | 3.35 | 2.84 | 0.01 | -0.12 | -0.08 | 1.49 | 1.51 | 1.65 | 0.22 | -0.15 | 0.08 | 1.815 | 0.427 | 39.79 | 10.5 |
| 9.3 | 3.44 | 3.40 | 3.12 | -0.18 | -0.11 | 0.01 | 1.60 | 1.76 | 1.72 | 0.23 | -0.06 | 0.09 | 1.877 | 0.451 | 42.55 | 11.5 |
| 9.4 | 3.02 | 3.10 | 3.04 | -0.10 | -0.02 | -0.04 | 1.91 | 1.93 | 1.94 | 0.22 | -0.17 | 0.00 | 1.826 | 0.527 | 50.24 | 11.7 |
| 9.5 | 3.29 | 3.28 | 3.02 | -0.17 | -0.05 | -0.05 | 1.77 | 1.81 | 1.72 | 0.08 | -0.08 | 0.12 | 1.851 | 0.477 | 45.96 | 11.4 |
| 9.6 | 3.14 | 3.06 | 2.93 | -0.16 | 0.01 | -0.07 | 2.06 | 1.96 | 2.00 | 0.03 | -0.14 | -0.03 | 1.828 | 0.549 | 53.38 | 11.9 |
| 9.7 | 3.15 | 3.10 | 2.93 | -0.22 | 0.01 | 0.02 | 1.83 | 2.06 | 1.64 | 0.00 | -0.05 | 0.00 | 1.821 | 0.506 | 49.79 | 11.3 |
| 9.8 | 3.34 | 3.22 | 3.22 | -0.09 | -0.06 | 0.04 | 1.99 | 2.14 | 1.94 | -0.13 | -0.02 | -0.01 | 1.883 | 0.537 | 53.33 | 12.4 |
| 9.9 | 3.39 | 3.10 | 3.27 | -0.02 | 0.06 | -0.01 | 2.37 | 2.19 | 2.01 | 0.03 | -0.02 | 0.04 | 1.895 | 0.578 | 57.97 | 13.0 |
| 10.0 | 3.32 | 3.14 | 3.21 | -0.03 | -0.04 | -0.02 | 2.48 | 2.15 | 2.34 | -0.07 | -0.02 | 0.18 | 1.897 | 0.612 | 62.08 | 13.5 |
| 10.1 | 3.15 | 3.25 | 3.09 | -0.02 | 0.01 | -0.13 | 2.32 | 2.22 | 2.20 | 0.05 | -0.10 | 0.14 | 1.877 | 0.599 | 61.32 | 13.1 |
| 10.2 | 3.18 | 3.26 | 3.31 | -0.08 | -0.02 | -0.10 | 2.17 | 2.11 | 2.14 | 0.06 | -0.16 | 0.13 | 1.890 | 0.567 | 58.57 | 12.9 |
| 10.3 | 3.16 | 3.29 | 3.27 | -0.22 | 0.15 | 0.01 | 2.57 | 2.76 | 2.67 | 0.10 | -0.28 | 0.25 | 1.928 | 0.692 | 72.20 | 14.9 |
| 10.4 | 3.11 | 3.14 | 3.09 | -0.32 | 0.11 | -0.15 | 2.72 | 2.55 | 2.77 | -0.02 | -0.17 | -0.04 | 1.900 | 0.706 | 74.37 | 14.7 |
| 10.5 | 2.87 | 3.28 | 2.79 | -0.29 | 0.22 | -0.20 | 2.74 | 2.64 | 2.57 | 0.04 | 0.11 | -0.02 | 1.867 | 0.710 | 75.61 | 14.5 |
| 10.6 | 3.02 | 2.85 | 3.07 | 0.16 | -0.08 | -0.12 | 3.18 | 3.28 | 2.83 | -0.68 | 0.08 | -0.05 | 1.908 | 0.811 | 87.15 | 16.3 |
| 10.7 | 2.92 | 2.87 | 2.97 | 0.07 | 0.05 | -0.21 | 2.48 | 2.76 | 2.92 | -0.05 | -0.16 | -0.01 | 1.859 | 0.732 | 79.35 | 14.6 |
| 10.8 | 2.89 | 2.77 | 2.69 | 0.19 | -0.07 | -0.10 | 3.51 | 3.27 | 3.33 | -0.02 | 0.02 | -0.14 | 1.891 | 0.891 | 97.56 | 17.4 |
| 10.9 | 2.67 | 2.58 | 2.88 | 0.06 | 0.16 | 0.01 | 2.92 | 3.07 | 3.01 | 0.16 | 0.02 | 0.01 | 1.838 | 0.817 | 90.25 | 15.7 |
| 11.0 | 2.74 | 2.65 | 2.17 | 0.04 | -0.11 | 0.16 | 4.34 | 3.30 | 3.66 | 0.06 | 0.53 | -0.08 | 1.877 | 1.003 | 111.84 | 19.1 |
| 11.1 | 2.48 | 2.49 | 2.29 | -0.09 | -0.08 | -0.17 | 3.44 | 3.37 | 3.36 | 0.06 | 0.02 | 0.08 | 1.815 | 0.933 | 105.01 | 17.5 |
| 11.2 | 1.92 | 2.26 | 1.96 | 0.00 | -0.02 | -0.02 | 3.26 | 3.06 | 2.85 | -0.17 | -0.14 | 0.02 | 1.693 | 0.903 | 102.56 | 16.1 |
| 11.3 | 2.23 | 2.27 | 2.40 | 0.10 | -0.06 | -0.18 | 3.86 | 3.35 | 3.21 | -0.44 | 0.14 | -0.11 | 1.798 | 0.965 | 110.58 | 17.9 |
| 11.4 | 2.06 | 1.93 | 2.13 | 0.22 | -0.01 | 0.07 | 3.45 | 3.48 | 3.86 | 0.30 | -0.48 | -0.38 | 1.757 | 1.022 | 118.11 | 18.6 |
| 11.5 | 1.63 | 1.90 | 1.67 | 0.03 | 0.35 | 0.17 | 3.38 | 3.24 | 3.20 | 0.09 | -0.05 | -0.27 | 1.648 | 0.993 | 115.74 | 17.7 |
| 11.6 | 1.66 | 2.07 | 1.87 | -0.03 | 0.20 | 0.22 | 3.33 | 3.39 | 3.22 | 0.14 | -0.04 | -0.03 | 1.683 | 0.984 | 115.66 | 17.7 |
| 11.7 | 1.95 | 1.93 | 1.82 | -0.22 | 0.17 | 0.04 | 3.22 | 3.35 | 3.19 | 0.28 | 0.20 | 0.04 | 1.683 | 0.967 | 114.68 | 17.3 |
| 11.8 | 1.47 | 1.46 | 1.69 | -0.02 | 0.05 | 0.00 | 3.35 | 3.31 | 3.23 | 0.14 | 0.17 | -0.14 | 1.609 | 1.024 | 122.50 | 18.1 |
| 11.9 | 1.60 | 1.57 | 1.63 | -0.15 | 0.01 | 0.21 | 3.30 | 3.41 | 3.37 | -0.01 | -0.10 | -0.03 | 1.631 | 1.030 | 124.18 | 18.3 |
| 12.0 | 1.56 | 1.46 | 1.62 | -0.09 | 0.08 | -0.14 | 3.21 | 3.20 | 3.15 | 0.03 | 0.10 | 0.03 | 1.595 | 1.000 | 121.58 | 17.5 |
| 12.1 | 1.62 | 1.21 | 1.53 | -0.17 | 0.14 | 0.01 | 2.91 | 3.19 | 3.01 | 0.06 | 0.10 | 0.11 | 1.553 | 0.978 | 119.94 | 17.0 |
| 12.2 | 1.68 | 1.32 | 1.37 | -0.11 | 0.03 | 0.00 | 3.39 | 3.15 | 3.25 | -0.13 | 0.03 | -0.03 | 1.586 | 1.028 | 127.17 | 18.1 |
| 12.3 | 1.45 | 1.37 | 1.31 | -0.01 | 0.01 | -0.02 | 3.25 | 3.01 | 3.17 | -0.02 | -0.06 | 0.01 | 1.550 | 1.013 | 126.28 | 17.6 |
| 12.4 | 1.38 | 1.27 | 1.43 | -0.09 | 0.02 | 0.07 | 3.17 | 3.02 | 2.99 | 0.01 | -0.04 | 0.00 | 1.535 | 0.997 | 125.34 | 17.3 |
| 12.5 | 1.30 | 1.19 | 1.30 | 0.05 | -0.01 | 0.01 | 3.41 | 2.97 | 3.18 | -0.13 | -0.13 | 0.00 | 1.532 | 1.040 | 131.78 | 18.2 |
| 12.6 | 1.18 | 1.47 | 1.22 | -0.01 | -0.02 | -0.05 | 3.39 | 3.04 | 3.14 | 0.07 | -0.09 | 0.14 | 1.538 | 1.036 | 132.36 | 18.1 |
| 12.7 | 0.97 | 1.28 | 1.15 | 0.00 | 0.07 | -0.09 | 3.13 | 3.01 | 3.17 | 0.12 | -0.05 | 0.08 | 1.489 | 1.041 | 134.05 | 18.2 |
| 12.8 | 1.01 | 1.35 | 1.19 | -0.14 | -0.01 | -0.01 | 3.32 | 3.32 | 3.17 | -0.11 | -0.06 | 0.03 | 1.527 | 1.072 | 139.02 | 19.0 |
| 12.9 | 1.02 | 1.16 | 0.98 | -0.14 | 0.08 | 0.02 | 3.27 | 3.08 | 3.10 | -0.03 | 0.08 | -0.04 | 1.479 | 1.065 | 139.25 | 18.8 |
| 13.0 | 0.97 | 1.11 | 1.15 | -0.16 | 0.08 | -0.06 | 3.26 | 3.30 | 3.21 | 0.02 | -0.05 | -0.04 | 1.502 | 1.085 | 142.95 | 19.3 |
| 13.1 | 0.75 | 0.99 | 1.16 | 0.03 | 0.01 | 0.01 | 3.71 | 3.44 | 3.25 | -0.38 | 0.39 | -0.05 | 1.511 | 1.147 | 152.26 | 20.6 |
| 13.2 | 0.47 | 0.76 | 0.71 | 0.13 | 0.03 | -0.03 | 3.02 | 3.43 | 3.39 | 0.02 | 0.08 | -0.05 | 1.412 | 1.161 | 155.39 | 21.2 |
| 13.3 | 0.49 | 0.77 | 0.66 | 0.10 | -0.01 | -0.05 | 3.10 | 3.32 | 3.04 | -0.07 | 0.01 | 0.03 | 1.388 | 1.135 | 153.00 | 20.6 |
| 13.4 | 0.57 | 0.49 | 0.55 | -0.14 | 0.08 | -0.09 | 2.91 | 3.05 | 3.29 | 0.08 | 0.06 | -0.11 | 1.354 | 1.139 | 154.65 | 20.8 |
| 13.5 | 0.46 | 0.38 | 0.53 | -0.01 | 0.01 | 0.14 | 3.15 | 3.13 | 3.04 | -0.12 | -0.04 | -0.11 | 1.341 | 1.158 | 158.51 | 21.4 |
| 13.6 | 0.31 | 0.58 | 0.58 | -0.10 | 0.05 | 0.07 | 3.06 | 2.99 | 2.88 | 0.00 | 0.04 | -0.10 | 1.324 | 1.123 | 154.82 | 20.5 |
| 13.7 | 0.32 | 0.46 | 0.43 | 0.02 | 0.04 | -0.01 | 2.84 | 3.00 | 2.96 | -0.11 | 0.04 | -0.05 | 1.296 | 1.131 | 157.07 | 20.9 |
| 14.0 | 0.01 | 0.29 | 0.11 | -0.08 | -0.04 | 0.04 | 2.87 | 2.82 | 3.10 | 0.05 | 0.06 | 0.14 | 1.239 | 1.183 | 167.83 | 22.7 |
| 14.5 | -0.20 | -0.13 | -0.06 | -0.12 | 0.03 | -0.14 | 2.53 | 2.81 | 2.59 | -0.06 | 0.06 | -0.08 | 1.122 | 1.179 | 173.24 | 23.9 |
| 15.0 | -0.22 | -0.35 | -0.31 | -0.01 | -0.04 | 0.02 | 2.07 | 2.19 | 2.22 | 0.04 | -0.01 | 0.04 | 0.972 | 1.113 | 169.15 | 24.2 |
| 15.5 | -0.26 | -0.27 | -0.34 | -0.07 | -0.07 | 0.15 | 1.89 | 1.92 | 1.80 | -0.09 | 0.01 | -0.01 | 0.896 | 1.045 | 164.10 | 23.6 |
| 16.0 | -0.27 | -0.32 | -0.27 | -0.04 | -0.03 | 0.03 | 1.74 | 1.61 | 1.67 | -0.07 | -0.05 | -0.07 | 0.839 | 0.996 | 161.53 | 23.3 |
| 16.5 | -0.21 | -0.27 | -0.21 | 0.06 | -0.03 | 0.02 | 1.43 | 1.38 | 1.46 | 0.03 | -0.01 | -0.01 | 0.778 | 0.914 | 152.85 | 22.2 |
| 17.0 | -0.20 | -0.17 | -0.15 | 0.01 | 0.03 | 0.01 | 1.25 | 1.24 | 1.23 | 0.00 | -0.06 | 0.02 | 0.734 | 0.842 | 145.09 | 21.0 |
| 17.5 | -0.19 | -0.12 | -0.22 | -0.11 | 0.06 | 0.02 | 1.38 | 1.24 | 1.30 | 0.09 | -0.05 | 0.00 | 0.756 | 0.864 | 153.32 | 21.0 |
| 18.0 | 0.01 | 0.22 | -0.02 | -0.01 | -0.08 | 0.01 | 1.29 | 1.41 | 1.25 | 0.11 | 0.04 | -0.15 | 0.832 | 0.791 | 144.26 | 16.6 |
| 18.5 | -0.17 | -0.14 | -0.19 | 0.03 | 0.02 | -0.02 | 1.03 | 1.00 | 1.08 | -0.01 | -0.03 | 0.02 | 0.664 | 0.780 | 146.25 | 21.3 |
| 19.0 | -0.17 | -0.12 | -0.13 | 0.00 | 0.03 | 0.00 | 0.97 | 1.04 | 0.94 | -0.02 | -0.01 | -0.02 | 0.653 | 0.752 | 144.88 | 20.8 |
| 19.5 | -0.12 | -0.10 | -0.09 | 0.00 | 0.02 | 0.01 | 0.81 | 0.82 | 0.86 | 0.00 | 0.01 | 0.02 | 0.606 | 0.685 | 135.48 | 20.6 |
| 20.0 | -0.07 | -0.11 | -0.13 | 0.02 | 0.01 | -0.01 | 0.72 | 0.68 | 0.70 | 0.02 | 0.01 | -0.01 | 0.550 | 0.639 | 129.45 | 21.8 |
| 20.5 | -0.06 | -0.09 | -0.06 | 0.02 | -0.02 | -0.01 | 0.64 | 0.63 | 0.64 | -0.02 | -0.01 | -0.01 | 0.535 | 0.595 | 123.58 | 21.1 |
| 21.0 | -0.06 | -0.03 | -0.06 | 0.01 | -0.02 | 0.01 | 0.56 | 0.58 | 0.55 | -0.02 | -0.01 | 0.03 | 0.507 | 0.555 | 118.06 | 21.4 |
| 21.5 | 0.00 | 0.01 | 0.01 | 0.01 | 0.02 | 0.02 | 0.49 | 0.48 | 0.50 | 0.00 | 0.00 | -0.01 | 0.495 | 0.491 | 107.04 | 20.0 |
| 22.0 | 0.06 | 0.05 | 0.06 | 0.00 | 0.01 | -0.01 | 0.39 | 0.43 | 0.41 | -0.02 | 0.00 | 0.01 | 0.486 | 0.425 | 94.73 | 18.6 |
| 22.5 | 0.11 | 0.09 | 0.12 | -0.01 | -0.01 | 0.00 | 0.37 | 0.38 | 0.38 | 0.00 | 0.00 | 0.00 | 0.500 | 0.377 | 85.86 | 16.4 |
| 23.0 | 0.17 | 0.14 | 0.16 | 0.00 | 0.00 | -0.01 | 0.32 | 0.32 | 0.34 | 0.00 | 0.00 | -0.01 | 0.508 | 0.320 | 74.65 | 14.5 |
| 23.5 | 0.21 | 0.18 | 0.20 | 0.01 | 0.01 | 0.00 | 0.29 | 0.26 | 0.30 | 0.00 | 0.00 | 0.00 | 0.520 | 0.272 | 64.78 | 12.8 |
| 24.0 | 0.23 | 0.23 | 0.22 | 0.00 | 0.00 | 0.01 | 0.25 | 0.25 | 0.27 | -0.01 | 0.00 | 0.00 | 0.532 | 0.242 | 58.79 | 11.5 |
| 24.5 | 0.28 | 0.26 | 0.25 | 0.01 | 0.01 | -0.01 | 0.23 | 0.23 | 0.23 | -0.01 | 0.00 | 0.00 | 0.553 | 0.206 | 51.23 | 9.9 |
| 25.0 | 0.29 | 0.29 | 0.29 | -0.01 | 0.01 | 0.00 | 0.21 | 0.22 | 0.20 | 0.00 | 0.00 | -0.01 | 0.568 | 0.186 | 47.06 | 8.9 |

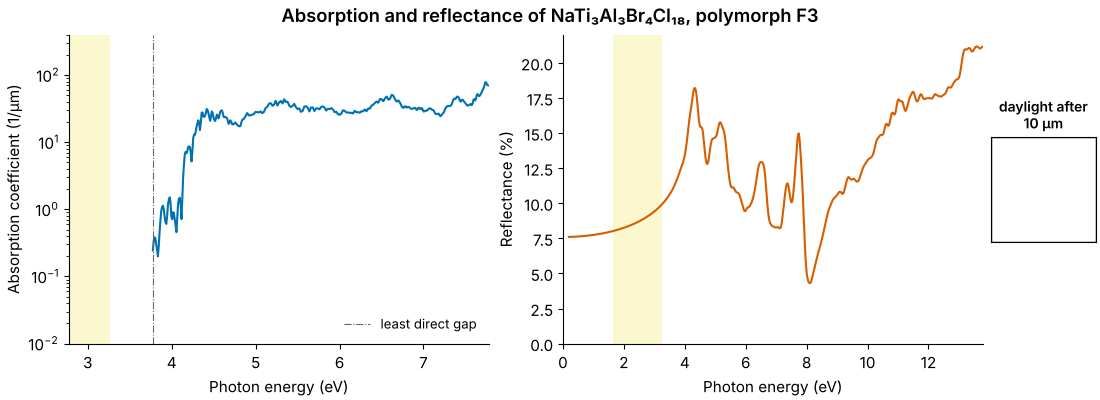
Ordering F3-168 (P1). The absorption coefficient of the mean permittivity (left), and the reflectance face on as a mean over polarisations, smoothed by 0.05 eV (middle), moved up by 0.92 eV to HSE06's gap. Yellow marks the visible range. The square is the colour of daylight after 10 µm of the crystal, with no loss to reflection.

Daylight that has passed 10 µm of the crystal has the CIELAB coordinates L* 100, a* 0, b* 0, which is colourless. With no shift it has L* 100, a* -5, b* 10, which is pale yellow-green. Daylight and the eye are the CIE's standards, D65 and the observer of 1931. Excitons, which are left out, absorb below the gap, and so could colour it.

These are the most prominent peaks of the mean ε₂ between bands below 14 eV, after smoothing by 0.1 eV. The shares are those of the transitions within 0.25 eV of each, by the shells on which they start and end.

| Energy (eV) | ε₂ | Largest shares |
| --- | --- | --- |
| 4.46 | 2.29 | Br p → Ti d 50% and Cl p → Ti d 35% |
| 5.24 | 2.67 | Cl p → Ti d 49% and Br p → Ti d 31% |
| 6.54 | 2.21 | Cl p → Ti d 49%, Br p → Ti d 19% and Ti d → Ti d 9% |
| 7.72 | 2.40 | Cl p → Ti d 52% and Cl p → Cl p 8% |
| 11.46 | 3.34 | Cl p → Cl p 20%, Cl p → Al p 10% and Cl p → Cl s 8% |

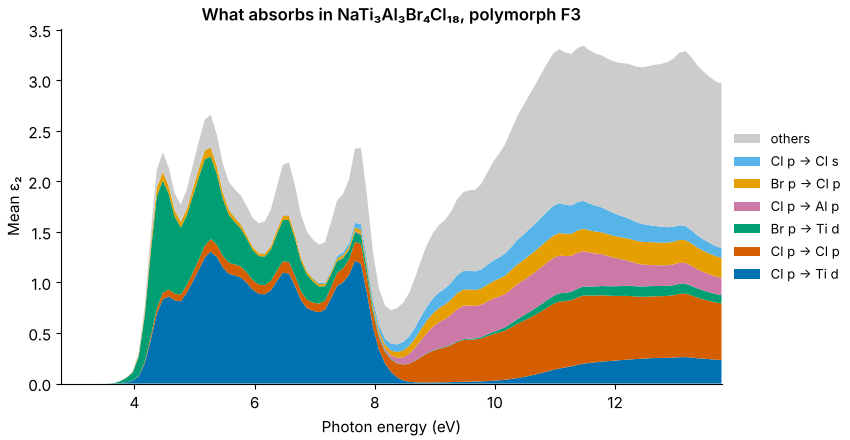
Ordering F3-168 (P1). The mean ε₂, moved up by 0.92 eV to HSE06's gap, smoothed by 0.1 eV and split by the shells on which its transitions start and end. The shares are those at the coarser mesh's points, by the states' weights in the atoms' spheres.

#### Energy loss and films

A fast electron loses energy in proportion to −Im(1/ε), which peaks at a plasmon, where ε₁ passes through zero. A peak at which ε₁ stays far from zero comes from transitions between bands, and the main plasmon can lie above the range shown. Local fields, which are left out, move such peaks, and transitions above 30 eV count here only by their static part.

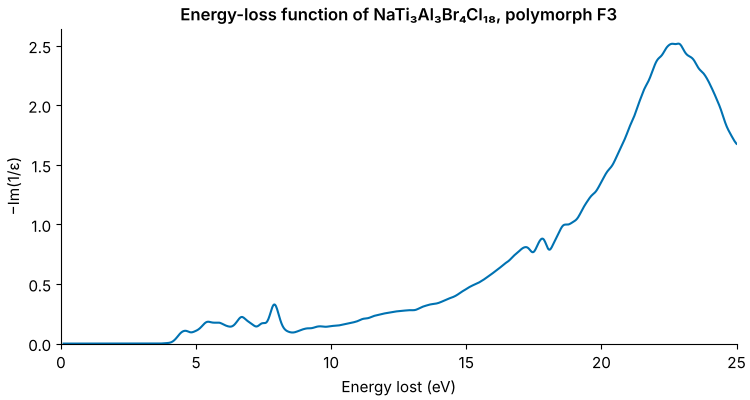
Ordering F3-168 (P1). The loss function of the mean permittivity, as fast electrons would see it at small angles, moved up by 0.92 eV to HSE06's gap, smoothed by 0.1 eV.

| Peak (eV) | −Im(1/ε) | ε₁ there | ε₂ there |
| --- | --- | --- | --- |
| 22.84 | 2.52 | 0.14 | 0.35 |

A free-standing film of thickness d passes the share |(1 − r²) e^(iδ) / (1 − r² e^(2iδ))|² of the light, with r = (√ε − 1)/(√ε + 1) and δ = 2π √ε d/λ. The table gives it in %, for the mean permittivity.

| Wavelength (nm) | 50 nm | 200 nm | 1000 nm |
| --- | --- | --- | --- |
| 193 | 12.5 | 0.0 | 0.0 |
| 248 | 20.1 | 0.3 | 0.0 |
| 355 | 66.0 | 82.9 | 97.4 |
| 405 | 68.5 | 93.1 | 73.1 |
| 486 | 73.3 | 70.4 | 71.6 |
| 589 | 78.8 | 85.2 | 92.3 |
| 656 | 81.7 | 96.6 | 72.1 |
| 1064 | 91.6 | 78.5 | 78.2 |
| 1550 | 95.8 | 73.8 | 82.3 |
| 2500 | 98.3 | 82.3 | 75.2 |

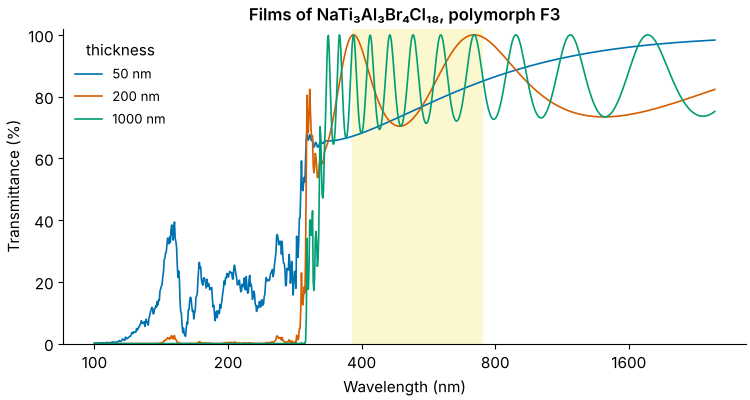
Ordering F3-168 (P1). The transmittance of free-standing films of fine grains, with their interference fringes, moved up by 0.92 eV to HSE06's gap. Yellow marks the visible range.

#### Refractive index

Under the gap the principal indices are the roots of the tensor's eigenvalues, and the birefringence is the greatest less the least. The lattice's part, which lowers the index in the infrared, is left out.

| Wavelength (nm) | Least | Middle | Greatest | Mean | Birefringence |
| --- | --- | --- | --- | --- | --- |
| 355 | 1.915 | 1.969 | 2.011 | 1.965 | 0.096 |
| 405 | 1.857 | 1.897 | 1.925 | 1.893 | 0.068 |
| 486 | 1.813 | 1.845 | 1.866 | 1.841 | 0.053 |
| 589 | 1.787 | 1.815 | 1.832 | 1.812 | 0.045 |
| 656 | 1.778 | 1.804 | 1.820 | 1.801 | 0.043 |
| 1064 | 1.755 | 1.778 | 1.792 | 1.775 | 0.037 |
| 1550 | 1.748 | 1.771 | 1.783 | 1.767 | 0.035 |
| 2500 | 1.744 | 1.767 | 1.779 | 1.763 | 0.035 |
| 5000 | 1.743 | 1.765 | 1.777 | 1.761 | 0.034 |

The Abbe number is (n₅₈₉ − 1)/(n₄₈₆ − n₆₅₆) = 0.8116/0.04080 = 20. Infrared phonons and excitons, which are missing, would both lower it.

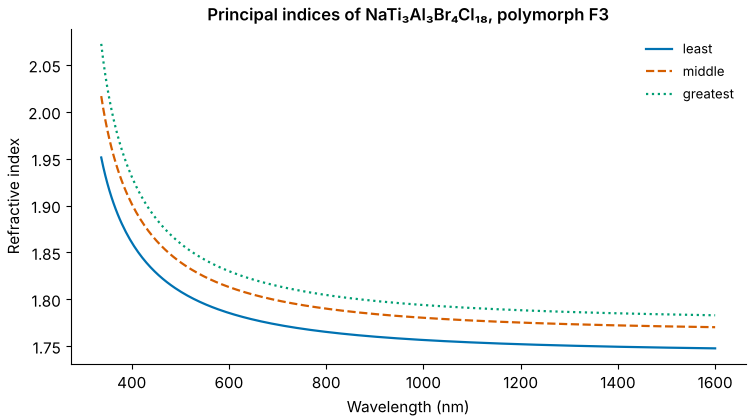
Ordering F3-168 (P1). The three principal refractive indices where the crystal doesn't absorb by direct transitions, moved up by 0.92 eV to HSE06's gap. The lattice's part is left out.

Up to 2.83 eV the mean permittivity fits Sellmeier's form n² = 2.0769 + 1.0241 λ²/(λ² − 0.05221), with λ in µm, and misses by 2.3e-04 as a root mean square. From it come the group index, n − λ dn/dλ, and the dispersion of the group velocity, λ³/(2πc²) d²n/dλ². The lattice's part, which turns the dispersion negative in the infrared, is left out.

| Wavelength (nm) | Index | Group index | Dispersion (fs²/mm) |
| --- | --- | --- | --- |
| 486 | 1.842 | 2.044 | 702 |
| 589 | 1.812 | 1.930 | 448 |
| 656 | 1.801 | 1.890 | 364 |
| 1064 | 1.775 | 1.804 | 175 |
| 1550 | 1.767 | 1.781 | 111 |
| 2500 | 1.763 | 1.768 | 66 |

#### Excitons

The gap is indirect, so this is the exciton between the two band edges, and not the one that light makes directly. The band structure's run gave the edges' curvatures along x, y and z, as inverse masses in units of the free electron's: 0.063, 0.189, 0.021 for holes and 0.016, 0.047, 0.005 for electrons. Their means are 0.091 and 0.023, so the reduced mass is μ = 1/(0.091 + 0.023) = 8.798. With the electronic permittivity ε = 3.10, the hydrogen model binds an exciton by 13.606 eV × μ/ε² = 12450 meV, at a radius of 0.529 Å × ε/μ = 0.2 Å. That radius is under 8 Å, the least at which the model is trusted here, so the number only says that the exciton is tightly bound.

#### As a solar absorber

A film of thickness d with a mirror behind it absorbs the share 1 − exp(−2αd) of each energy in the standard spectrum AM1.5G (ASTM G173, 1000 W/m²), which gives its short-circuit current J. Its dark current is taken as the emission of a perfect absorber with its gap of 3.7687 eV, without spin–orbit coupling, at 300 K: J₀ = 2πq (kT)³ (x² + 2x + 2) exp(−x)/(h³c²) = 2.88e-57 mA/cm², with q the electron's charge and x the gap over kT. So a weak edge lowers the current, and isn't allowed to raise the open-circuit voltage, V = kT ln(J/J₀ + 1)/q. The efficiency is the greatest power on the diode's curve, J × V × the fill factor, over the sunlight's. All the sunlight above the gap would give 0.1 mA/cm² and 0.3%, which is Shockley and Queisser's limit. Defects, reflection and transport are left out.

| Thickness (nm) | J (mA/cm²) | Share of the light above the gap (%) | V (V) | Fill factor | Efficiency (%) |
| --- | --- | --- | --- | --- | --- |
| 50 | 0.01 | 5 | 3.233 | 0.954 | 0.0 |
| 100 | 0.01 | 10 | 3.250 | 0.954 | 0.0 |
| 200 | 0.02 | 19 | 3.266 | 0.954 | 0.1 |
| 500 | 0.04 | 39 | 3.284 | 0.954 | 0.1 |
| 1000 | 0.06 | 59 | 3.295 | 0.954 | 0.2 |
| 2000 | 0.09 | 77 | 3.302 | 0.954 | 0.3 |
| 5000 | 0.10 | 91 | 3.306 | 0.955 | 0.3 |

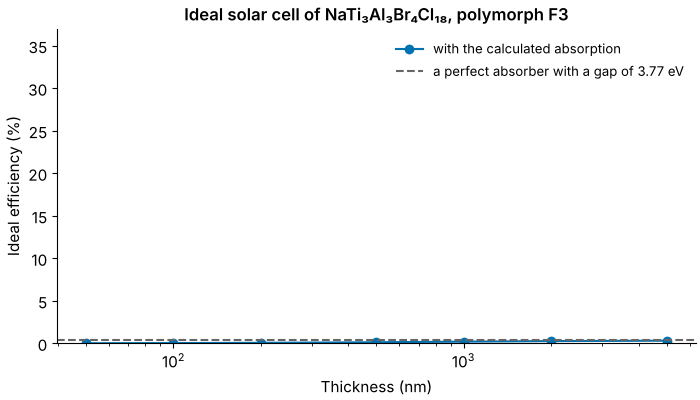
Ordering F3-168 (P1). An ideal solar cell's efficiency against the film's thickness, with two passes of the light and a perfect absorber's dark current.

#### Error bars

Each value was found again from the coarser mesh's spectrum, and with the gap raised by its own error bar. Its error bar is the root of the sum of the two changes' squares. That covers the sampling of the Brillouin zone alone, and not along a₂ and a₃, where both meshes have the same count. The last column has each value with r²SCAN+rVV10's own gap, and so shows how much it hangs on the functional. Neither covers excitons, local fields or the lattice's motion.

|  | Finer mesh | Coarser mesh | Gap raised by its error bar | ± | With no shift |
| --- | --- | --- | --- | --- | --- |
| Mean electronic permittivity after the shift | 3.101 | 3.062 | 3.101 | 0.039 | 3.363 |
| Least principal permittivity | 3.035 | 3.002 | 3.035 | 0.034 | 3.278 |
| Greatest principal permittivity | 3.155 | 3.114 | 3.155 | 0.041 | 3.435 |
| Mean index at 589 nm | 1.8116 | 1.7990 | 1.8116 | 0.0126 | 1.9248 |
| Birefringence at 589 nm without local fields | 0.0451 | 0.0426 | 0.0451 | 0.0025 | 0.0690 |
| Abbe number | 19.9 | 20.2 | 19.9 | 0.3 | 10.3 |
| Energy at which absorption first reaches 1 per µm (eV) | 3.878 | 3.876 | 3.878 | 0.002 | 3.039 |
| Absorption 0.5 eV above the least direct gap (1/µm) | 12.86 | 12.63 | 12.85 | 0.23 | 10.08 |
| Absorption 1 eV above the least direct gap (1/µm) | 18.47 | 16.54 | 18.47 | 1.93 | 14.75 |
| Ideal solar efficiency of a 500 nm film (%) | 0.14 | 0.14 | 0.13 | 0.00 | 4.03 |
| Ideal solar efficiency of a 2 µm film (%) | 0.27 | 0.27 | 0.27 | 0.01 | 5.66 |
| Solar limit of a perfect absorber with the same gap (%) | 0.35 | 0.35 | 0.35 | 0.00 | 6.45 |
| Reflectance at 589 nm (%) | 8.33 | 8.15 | 8.33 | 0.18 | 10.00 |

The error bar of HSE06's gaps is the 0.0002 eV between its two meshes, and covers the mesh alone.

### Ordering F3-652 (P1)

#### Set-up

The cell has 58 atoms, and these vectors in Å, which fix the axes x, y and z and all fractional coordinates: a₁ = (9.4013, 0.0608, 0.0683); a₂ = (1.6544, 13.1462, -0.0163); a₃ = (4.0217, 4.8815, 14.2181). The ground state is that of r²SCAN+rVV10 in VASP, at 600 eV on a 2×2×2 mesh, with 412 valence electrons.

```
       N       E                     dE             d eps       ncg     rms          rms(c)
DAV:   1    -0.549742809503E+03   -0.54974E+03   -0.10408E+01  7080   0.168E+01    0.765E+00
DAV:   2    -0.549441152837E+03    0.30166E+00   -0.19266E+00  7800   0.146E+01    0.579E+00
DAV:   3    -0.549082376062E+03    0.35878E+00   -0.42687E-01  7785   0.895E+00    0.345E+00
DAV:   4    -0.549082143100E+03    0.23296E-03   -0.14911E-01  8130   0.227E+00    0.690E-01
DAV:   5    -0.549080975277E+03    0.11678E-02   -0.42980E-02  8040   0.155E+00    0.540E-01
DAV:   6    -0.549076700147E+03    0.42751E-02   -0.54656E-03  7860   0.714E-01    0.307E-01
DAV:   7    -0.549076542535E+03    0.15761E-03   -0.28840E-03  7740   0.158E-01    0.107E-01
DAV:   8    -0.549076534347E+03    0.81883E-05   -0.23167E-04  6795   0.873E-02    0.591E-02
DAV:   9    -0.549076509407E+03    0.24940E-04   -0.20185E-05  4095   0.582E-02    0.303E-02
DAV:  10    -0.549076497508E+03    0.11899E-04   -0.18142E-05  3570   0.381E-02
   1 F= -.54907650E+03 E0= -.54907650E+03  d E =-.102291E-30
```

Its density was then held while many empty bands were found on other meshes. ε₂ is the sum of the squared dipoles of all the vertical transitions at each energy, integrated by tetrahedra, and ε₁ follows from it by the Kramers–Kronig relation. This treats electrons and holes as independent, so it has no excitons, no local fields and no transitions that need a phonon. These are the optical run's main settings.

```
ENCUT = 600
NBANDS = 682
ISMEAR = -5
SIGMA = 0.03
METAGGA = R2SCAN
LUSE_VDW = True
BPARAM = 11.95
CPARAM = 0.0093
ICHARG = 11
LOPTICS = True
OMEGAMAX = 120
NEDOS = 12001
CSHIFT = 1e-06
```

#### Convergence

On the 2×2×2 mesh VASP's real part begins with the static tensor:

```
  frequency dependent      REAL DIELECTRIC FUNCTION (independent particle, no local field effects) density-density
     E(ev)        X           Y           Z          XY          YZ          ZX
    0.000000    3.351464    3.279251    3.299893    0.026210    0.009456    0.016934
```

On the 3×2×2 mesh VASP's real part begins with the static tensor:

```
  frequency dependent      REAL DIELECTRIC FUNCTION (independent particle, no local field effects) density-density
     E(ev)        X           Y           Z          XY          YZ          ZX
    0.000000    3.435752    3.352781    3.386017    0.034091    0.015123    0.025983
```

| Mesh | Distinct points | Bands | Complete to (eV) | Least direct gap (eV) | ε₁(0) along x | Along y | Along z | Mean |
| --- | --- | --- | --- | --- | --- | --- | --- | --- |
| 2×2×2 | 8 | 720 | 25.23 | 2.805 | 3.352 | 3.279 | 3.300 | 3.310 |
| 3×2×2 | 8 | 720 | 25.2 | 2.809 | 3.436 | 3.353 | 3.386 | 3.392 |

A run is complete up to its top band's lowest level, measured from the valence top. VASP rounds the number of bands up to suit its processors, so two meshes can have unlike numbers. The finer mesh is the one used from here on. As a check, the static limit was also summed directly from the dipoles at the mesh's points, as ε = 1 + (8π e²/V) Σ w r²/ΔE, where r² is the squared dipole as a mean over x, y and z, with e² = 14.400 eV Å, V = 1753.48 Å³ and w each point's weight with its spins. That gives 3.287, against 3.392 from VASP. Up to 23 eV, where both runs are complete, this sum is 3.258 on the coarser mesh and 3.258 on the finer. The table shows how this sum and the oscillator strengths build up with the transitions' energy.

| Up to (eV) | ε₁(0) so far | Electrons' worth of strength |
| --- | --- | --- |
| 3 | 1.000 | 0.00 |
| 4 | 1.224 | 3.74 |
| 5 | 1.526 | 11.41 |
| 6 | 1.723 | 19.06 |
| 7 | 1.899 | 28.69 |
| 8 | 1.988 | 35.10 |
| 9 | 2.123 | 47.55 |
| 10 | 2.300 | 67.96 |
| 12 | 2.668 | 124.27 |
| 14 | 2.943 | 182.85 |
| 16 | 3.087 | 223.50 |
| 18 | 3.173 | 254.72 |
| 20 | 3.223 | 277.54 |
| 22 | 3.249 | 292.03 |
| 24 | 3.264 | 301.93 |
| 26 | 3.272 | 308.35 |
| 28 | 3.275 | 310.64 |
| 30 | 3.275 | 310.95 |
| all | 3.287 | 334.21 |

A complete set of bands would give about the cell's 412 electrons, so 78 are missing, all in transitions above 25.2 eV. One electron's strength at the energy ΔE adds (4π e² ħ²/mV)/ΔE² = 0.79 eV²/ΔE² to the static permittivity. So the permittivity here is too low, by at most 78 × 0.79/25.2² = 0.10, and by less as far as those transitions lie higher.

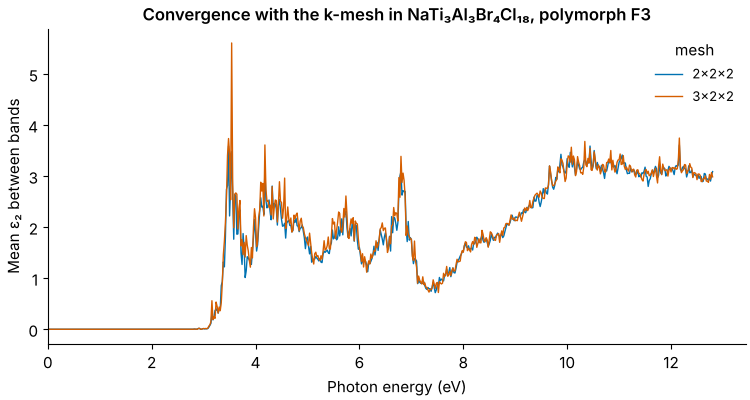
Ordering F3-652 (P1). The mean ε₂ of transitions between bands on each k-mesh, as calculated, with no shift and no further smoothing.

#### The gap

The band edges were sought on the finer mesh and in a further run at the held density, at Γ and at the band edges' own points. These are VASP's levels in eV round the gap, where the edges and the least direct gap lie.

```
 k-point     1 :       0.3333    0.0000    0.0000
  band No.  band energies     occupation
    205      -0.9197      2.00000
    206      -0.8254      2.00000
    207       1.9838      0.00000
    208       2.0065      0.00000
```

So r²SCAN+rVV10 has the valence top at (0.333, 0, 0) and the conduction bottom at (0.333, 0, 0), and its gap is 1.9838 − (-0.8254) = 2.809 eV. The least direct gap is 2.809 eV, at (0.333, 0, 0).

A semilocal functional tends to make gaps too narrow, so the levels were calculated again in the hybrid HSE06. A gap needs fewer k-points than a spectrum does. It was run at 500 eV on a 2×2×1 mesh, with the band edges' own points added at no weight where the mesh lacks them. r²SCAN was run first with the same settings and no rVV10, to give the starting orbitals and a gap to compare with.

```
 k-point     2 :       0.5000    0.0000    0.0000
  band No.  band energies     occupation
    205      -0.9097      2.00000
    206      -0.8144      2.00000
    207       1.9874      0.00000
    208       2.0096      0.00000
```

Its gap is 1.9874 − (-0.8144) = 2.802 eV, and its least direct gap among these few points 2.802 eV. The hybrid then took these settings and cycles.

```
ENCUT = 500
NBANDS = 240
GGA = PE
LHFCALC = True
HFSCREEN = 0.20787
PRECFOCK = Fast
```

```
       N       E                     dE             d eps       ncg     rms          rms(c)
DAV:   1    -0.304228941090E+03   -0.30423E+03   -0.64739E+00  3696   0.190E+01    0.967E+00
DAV:   2    -0.303998080534E+03    0.23086E+00   -0.82392E-01  4400   0.557E+00    0.141E+01
DAV:   3    -0.304021061991E+03   -0.22981E-01   -0.25486E-01  4320   0.312E+00    0.114E+01
DAV:   4    -0.304022362236E+03   -0.13002E-02   -0.35662E-02  3808   0.760E-01    0.873E+00
DAV:   5    -0.304013349220E+03    0.90130E-02   -0.76075E-03  2560   0.763E-01    0.654E+00
DAV:   6    -0.304014863193E+03   -0.15140E-02   -0.17594E-02  3264   0.333E-01    0.489E+00
DAV:   7    -0.304014178727E+03    0.68447E-03   -0.90285E-04  1792   0.358E-01    0.365E+00
DAV:   8    -0.304014074701E+03    0.10403E-03   -0.10502E-03  1520   0.203E-01
   1 F= -.30401407E+03 E0= -.30401407E+03  d E =-.208479E-28
```

These are its levels at every point that was run.

```
 k-point     1 :       0.0000    0.0000    0.0000
  band No.  band energies     occupation
    205      -1.4157      2.00000
    206      -1.3340      2.00000
    207       2.4628      0.00000
    208       2.4892      0.00000
 k-point     2 :       0.5000    0.0000    0.0000
  band No.  band energies     occupation
    205      -1.4214      2.00000
    206      -1.3199      2.00000
    207       2.4591      0.00000
    208       2.4836      0.00000
 k-point     3 :       0.0000    0.5000    0.0000
  band No.  band energies     occupation
    205      -1.4172      2.00000
    206      -1.3408      2.00000
    207       2.4659      0.00000
    208       2.4930      0.00000
 k-point     4 :       0.5000    0.5000    0.0000
  band No.  band energies     occupation
    205      -1.4204      2.00000
    206      -1.3245      2.00000
    207       2.4624      0.00000
    208       2.4839      0.00000
 k-point     5 :       0.3333    0.0000    0.0000
  band No.  band energies     occupation
    205      -1.4217      2.00000
    206      -1.3239      2.00000
    207       2.4599      0.00000
    208       2.4850      0.00000
```

The valence top lies at (0.5, 0, 0) and the conduction bottom at (0.5, 0, 0), so the gap is 2.4591 − (-1.3199) = 3.779 eV. Among these points the least direct gap is 3.779 eV, at (0.5, 0, 0). At the same settings the hybrid thus changes the gap by +0.977 eV. Those settings, with no rVV10, a lower cutoff and fewer points, take the gap from r²SCAN+rVV10's 2.809 to 2.802 eV, which no error bar here covers. Against the gap of the spectrum's own bands, HSE06's lies 3.7790 − 2.8092 = 0.9698 eV higher. Moving all their empty levels up by that puts their least direct gap at 2.809 + 0.970 = 3.78 eV.

For an error bar both were run again on a 2×1×1 mesh. First r²SCAN, then HSE06:

```
 k-point     2 :       0.5000    0.0000    0.0000
  band No.  band energies     occupation
    205      -0.9096      2.00000
    206      -0.8142      2.00000
    207       1.9876      0.00000
    208       2.0098      0.00000
```

```
 k-point     2 :       0.5000    0.0000    0.0000
  band No.  band energies     occupation
    205      -1.4213      2.00000
    206      -1.3200      2.00000
    207       2.4593      0.00000
    208       2.4839      0.00000
```

Here the gaps are 1.9876 − (-0.8142) = 2.802 eV and 2.4593 − (-1.3200) = 3.779 eV, so the hybrid's change is +0.978 eV. HSE06's gaps on the two meshes differ by |3.7790 − 3.7793| = 0.0003 eV.

Heavy atoms' orbitals make up part of the band edges, so r²SCAN was also run with spinors and spin–orbit coupling, self-consistently on a 2×1×1 mesh with the band edges' own points added. Without the coupling it gave edges that are already printed above. These are the edges with it, where each level holds one electron.

```
 k-point     2 :       0.5000    0.0000    0.0000
  band No.  band energies     occupation
    409      -0.9536      1.00000
    410      -0.9535      1.00000
    411      -0.7261      1.00000
    412      -0.7261      1.00000
    413       1.9883      0.00000
    414       1.9883      0.00000
    415       2.0146      0.00000
    416       2.0146      0.00000
 k-point     3 :       0.3333    0.0000    0.0000
  band No.  band energies     occupation
    409      -0.9676      1.00000
    410      -0.9439      1.00000
    411      -0.7286      1.00000
    412      -0.7270      1.00000
    413       1.9880      0.00000
    414       1.9903      0.00000
    415       2.0148      0.00000
    416       2.0171      0.00000
```

The gap goes from 1.9876 − (-0.8142) = 2.802 eV to 1.9880 − (-0.7261) = 2.714 eV, a change of -0.088 eV. Added to HSE06's gap, that gives 3.69 eV. The spectrum below leaves the coupling out.

#### Which transitions are allowed

A transition's oscillator strength along an axis is f = ΔE |r|² / (ħ²/2m), with r the dipole between its two states, read from VASP's file WAVEDER. It is added up over degenerate levels, for one spin. ħ²/2m is 3.810 eV Å². Here and below, physical constants are CODATA's. V1 is the highest filled band and C1 the lowest empty one. Here a transition counts as allowed if f reaches 0.05 along some axis, as forbidden if it stays under 0.001, and as weak in between. These are the lowest at the points of the further run, among those from at most the 11 highest filled bands to at most the 7 lowest empty ones, with r²SCAN+rVV10's own energies.

At (0.333, 0, 0):

| ΔE (eV) | From | To | r² along x, y, z (Å²) | f along x | f along y | f along z | Kind |
| --- | --- | --- | --- | --- | --- | --- | --- |
| 2.809 | V1 (Br p 87% and Cl p 12%) | C1 (Ti d 88%) | 0.0002, 0.0001, 0.0000 | 0.0002 | 0.0001 | 0.0000 | forbidden |
| 2.832 | V1 (Br p 87% and Cl p 12%) | C2 (Ti d 88%) | 0.0000, 0.0003, 0.0000 | 0.0000 | 0.0003 | 0.0000 | forbidden |
| 2.890 | V1 (Br p 87% and Cl p 12%) | C3 (Ti d 87%) | 0.0001, 0.0016, 0.0008 | 0.0001 | 0.0012 | 0.0006 | weak |
| 2.904 | V2 (Br p 84% and Cl p 15%) | C1 (Ti d 88%) | 0.0002, 0.0001, 0.0004 | 0.0001 | 0.0001 | 0.0003 | forbidden |
| 2.916 | V1 (Br p 87% and Cl p 12%) | C4 (Ti d 86%) | 0.0001, 0.0003, 0.0009 | 0.0001 | 0.0002 | 0.0007 | forbidden |
| 2.926 | V2 (Br p 84% and Cl p 15%) | C2 (Ti d 88%) | 0.0001, 0.0000, 0.0011 | 0.0001 | 0.0000 | 0.0008 | forbidden |
| 2.984 | V2 (Br p 84% and Cl p 15%) | C3 (Ti d 87%) | 0.0003, 0.0001, 0.0002 | 0.0003 | 0.0000 | 0.0002 | forbidden |
| 3.010 | V2 (Br p 84% and Cl p 15%) | C4 (Ti d 86%) | 0.0002, 0.0001, 0.0005 | 0.0002 | 0.0001 | 0.0004 | forbidden |
| 3.026 | V3 (Br p 83% and Cl p 16%) | C1 (Ti d 88%) | 0.0001, 0.0004, 0.0006 | 0.0001 | 0.0003 | 0.0004 | forbidden |
| 3.048 | V3 (Br p 83% and Cl p 16%) | C2 (Ti d 88%) | 0.0020, 0.0006, 0.0003 | 0.0016 | 0.0004 | 0.0002 | weak |
| 3.075 | V4 (Br p 75% and Cl p 22%) | C1 (Ti d 88%) | 0.0001, 0.0011, 0.0001 | 0.0001 | 0.0009 | 0.0001 | forbidden |
| 3.098 | V4 (Br p 75% and Cl p 22%) | C2 (Ti d 88%) | 0.0005, 0.0005, 0.0007 | 0.0004 | 0.0004 | 0.0006 | forbidden |

At Γ:

| ΔE (eV) | From | To | r² along x, y, z (Å²) | f along x | f along y | f along z | Kind |
| --- | --- | --- | --- | --- | --- | --- | --- |
| 2.818 | V1 (Br p 86% and Cl p 13%) | C1 (Ti d 88%) | 0.0003, 0.0001, 0.0000 | 0.0002 | 0.0000 | 0.0000 | forbidden |
| 2.843 | V1 (Br p 86% and Cl p 13%) | C2 (Ti d 88%) | 0.0000, 0.0003, 0.0000 | 0.0000 | 0.0003 | 0.0000 | forbidden |
| 2.903 | V1 (Br p 86% and Cl p 13%) | C3 (Ti d 86%) | 0.0003, 0.0007, 0.0006 | 0.0002 | 0.0005 | 0.0005 | forbidden |
| 2.903 | V2 (Br p 85% and Cl p 14%) | C1 (Ti d 88%) | 0.0002, 0.0000, 0.0000 | 0.0002 | 0.0000 | 0.0000 | forbidden |
| 2.926 | V1 (Br p 86% and Cl p 13%) | C4 (Ti d 86%) | 0.0011, 0.0002, 0.0010 | 0.0008 | 0.0001 | 0.0007 | forbidden |
| 2.928 | V2 (Br p 85% and Cl p 14%) | C2 (Ti d 88%) | 0.0000, 0.0000, 0.0001 | 0.0000 | 0.0000 | 0.0001 | forbidden |
| 2.988 | V2 (Br p 85% and Cl p 14%) | C3 (Ti d 86%) | 0.0007, 0.0001, 0.0000 | 0.0005 | 0.0000 | 0.0000 | forbidden |
| 3.010 | V2 (Br p 85% and Cl p 14%) | C4 (Ti d 86%) | 0.0010, 0.0001, 0.0012 | 0.0008 | 0.0001 | 0.0010 | forbidden |
| 3.031 | V3 (Br p 84% and Cl p 15%) | C1 (Ti d 88%) | 0.0000, 0.0001, 0.0006 | 0.0000 | 0.0001 | 0.0005 | forbidden |
| 3.056 | V3 (Br p 84% and Cl p 15%) | C2 (Ti d 88%) | 0.0000, 0.0002, 0.0001 | 0.0000 | 0.0001 | 0.0001 | forbidden |
| 3.080 | V4 (Br p 69% and Cl p 29%) | C1 (Ti d 88%) | 0.0001, 0.0003, 0.0000 | 0.0001 | 0.0003 | 0.0000 | forbidden |
| 3.105 | V4 (Br p 69% and Cl p 29%) | C2 (Ti d 88%) | 0.0035, 0.0001, 0.0002 | 0.0028 | 0.0001 | 0.0002 | weak |

The lowest transition, at (0.333, 0, 0), goes from Br p 87% and Cl p 12% to Ti d 88%. It is forbidden. None of the transitions listed is allowed.

#### The spectrum

These are rows of VASP's imaginary part, every 0.1 eV and then every 0.5, on the 3×2×2 mesh, from just under the gap, before any shift.

```
  frequency dependent IMAGINARY DIELECTRIC FUNCTION (independent particle, no local field effects) density-density
     E(ev)      X         Y         Z        XY        YZ        ZX
    2.600000    0.000000    0.000000    0.000000    0.000000    0.000000    0.000000
    2.700000    0.000000    0.000000    0.000000    0.000000    0.000000    0.000000
    2.800000    0.000000    0.000000    0.000000    0.000000    0.000000    0.000000
    2.900000    0.005474    0.026934    0.050161   -0.002243    0.023253   -0.004750
    3.000000    0.000000    0.000000    0.000000    0.000000    0.000000    0.000000
    3.100000    0.058327    0.030978    0.036280    0.025411    0.029259    0.018398
    3.200000    0.535672    0.368476    0.098954    0.382384    0.091677    0.107348
    3.300000    0.736702    0.186840    0.201600    0.142833   -0.010964   -0.080420
    3.400000    3.021852    1.258162    1.359804    0.040929   -0.424567   -0.867198
    3.500000    3.885316    2.418827    2.181877    0.020016    0.125913   -0.422849
    3.600000    5.273225    2.755228    1.992028    2.509370   -0.282031   -0.018172
    3.700000    2.120274    2.858160    3.168969    1.234536    1.134648    0.845918
    3.800000    1.015755    0.792495    1.906816   -0.146774   -0.375236    0.623968
    3.900000    1.134684    0.825129    0.918466    0.063780   -0.021032   -0.130562
    4.000000    2.698312    2.177510    2.404975   -0.404429   -0.369161   -0.329170
    4.100000    2.478183    3.894935    2.719799   -0.188408   -1.112874   -0.006949
    4.200000    3.541123    2.465151    3.281218    0.634573    0.740085    0.334483
    4.300000    1.347777    1.869951    1.988749    0.096152    0.343993    0.241781
    4.400000    3.438516    3.158033    2.258621    0.342091   -0.360012   -0.107515
    4.500000    2.448707    2.385803    2.139756   -0.083274    0.187086   -0.065657
    4.600000    1.458141    1.877644    1.866595   -0.224946   -0.230127    0.182890
    4.700000    1.546268    2.045518    2.147675   -0.084603    0.082008    0.197698
    4.800000    1.454286    2.145675    1.643799   -0.077028   -0.019055   -0.203117
    4.900000    1.415796    1.868159    1.848085    0.079130   -0.008198    0.066306
    5.000000    1.488042    1.664956    1.820062   -0.046931   -0.029696    0.241114
    5.100000    1.284295    1.564350    1.234344    0.263693   -0.119025   -0.112314
    5.200000    1.544378    1.553493    1.053236    0.070981   -0.114176    0.059826
    5.300000    1.082414    1.733499    1.083145   -0.038754   -0.071817    0.029621
    5.400000    1.774253    2.766942    1.503004    0.068991    0.382098    0.077268
    5.500000    2.401528    2.302506    1.682296    0.336567    0.232250   -0.124666
    5.600000    2.772350    2.199262    2.392308    0.139410    0.411998    0.023045
    5.700000    2.619387    2.308022    2.140083   -0.251954    0.163095    0.160973
    5.800000    1.484725    1.796713    1.806703   -0.067646    0.123087    0.363952
    5.900000    1.853014    1.620804    1.511265    0.378321    0.308227    0.373906
    6.000000    1.744602    1.789462    2.162557    0.170357   -0.346865   -0.043790
    6.100000    1.081972    0.942432    1.614597    0.047540   -0.047809    0.011869
    6.200000    0.870902    1.056930    1.057101    0.060271   -0.071922   -0.015315
    6.300000    1.620834    1.961663    1.684743   -0.012079    0.165160   -0.478014
    6.400000    1.374588    2.633419    2.704955   -0.203000   -0.040015    0.203847
    6.500000    1.713177    2.351591    2.198678   -0.117893    0.476168    0.013182
    6.600000    1.390352    1.322680    1.575751    0.000798   -0.053075   -0.350226
    6.700000    2.027637    2.330385    2.728506   -0.100881   -0.399334    0.228467
    6.800000    3.679332    2.643554    2.983093   -0.222763   -0.839153    0.698416
    6.900000    1.364559    1.454553    1.827552   -0.303664    0.077488    0.037250
    7.000000    1.695764    1.748944    1.883630    0.284936    0.134258    0.204767
    7.100000    1.025083    1.124669    1.295821    0.143182    0.196089    0.071457
    7.200000    0.593613    0.951683    1.098988   -0.135954    0.142132    0.125207
    7.300000    0.637596    0.798823    0.973768    0.010595    0.195820    0.094935
    7.400000    0.700779    0.686641    0.739091    0.033271    0.058839   -0.001928
    7.500000    1.092168    0.736223    1.320306    0.013280    0.274158    0.092111
    7.600000    0.808475    0.648685    1.016605   -0.010756   -0.020819    0.170456
    7.700000    0.883627    0.923360    1.448246    0.109054    0.198226    0.281221
    7.800000    1.159826    1.005546    1.411765    0.134161    0.000695    0.082334
    7.900000    1.167385    1.397255    1.386033    0.061396   -0.057794    0.054845
    8.000000    1.342330    1.284791    1.479463    0.249149    0.030525    0.149513
    8.100000    1.265717    1.892982    1.789823    0.074928    0.214725    0.053856
    8.200000    1.398455    1.392924    1.570280    0.214521    0.067921   -0.031841
    8.300000    1.592219    1.771816    1.798611    0.289094    0.057765   -0.120962
    8.400000    1.597373    1.947834    1.705796    0.218257    0.057432    0.012910
    8.500000    1.821908    1.679921    2.014862    0.231094    0.059075   -0.192474
    8.600000    1.549026    1.627047    1.901883    0.101124    0.104412   -0.180941
    8.700000    1.614867    1.733494    1.830036    0.089638   -0.055133   -0.078200
    8.800000    1.973067    2.174209    1.993582   -0.168218    0.111852   -0.084656
    8.900000    2.305692    2.088217    1.881878   -0.132161    0.029710   -0.146661
    9.000000    2.489060    1.911145    2.062366    0.072600    0.172611   -0.166183
    9.100000    2.292462    2.291923    2.175130    0.012512    0.091524   -0.068983
    9.200000    2.319929    2.348344    2.107739    0.176441    0.032178   -0.106051
    9.300000    2.462846    2.235934    2.192480    0.173429    0.018801   -0.072236
    9.400000    2.706160    2.651678    2.753351    0.030896    0.052821   -0.026502
    9.500000    2.684188    2.198611    2.452789   -0.089609    0.078506   -0.180024
    9.600000    2.550477    2.794359    2.689873   -0.258612   -0.233691    0.093495
    9.700000    2.916117    2.934664    2.916180   -0.306093    0.053853   -0.203461
    9.800000    2.793842    2.843970    2.888924   -0.218502   -0.293110    0.051157
    9.900000    2.889021    3.308346    3.289999   -0.116438   -0.203835   -0.097272
   10.000000    3.499497    2.970290    3.474536    0.049792   -0.012991    0.116968
   10.100000    3.184177    3.415624    3.000852    0.134559   -0.120624   -0.177436
   10.200000    3.255477    3.455418    3.524515   -0.032785   -0.189196   -0.111239
   10.300000    3.003415    3.102561    2.867340    0.170444   -0.063029   -0.138903
   10.400000    3.233668    3.444238    3.507117    0.159913   -0.294327   -0.044989
   10.500000    3.347695    3.150902    3.357916    0.232775   -0.259361   -0.286096
   10.600000    3.343737    3.138035    3.054005    0.084641   -0.107901    0.016450
   10.700000    3.172455    3.319891    3.143472    0.169187    0.295007   -0.189636
   10.800000    3.596919    3.477428    2.990450   -0.127591    0.034558    0.023688
   10.900000    3.147396    3.146496    3.108705    0.079512   -0.053820   -0.057554
   11.000000    3.237282    3.235356    3.316249    0.226458    0.179403   -0.046725
   11.100000    3.171577    3.268567    3.273602   -0.028972   -0.059898   -0.054502
   11.200000    3.528018    3.265379    3.041756    0.051005    0.066048    0.129100
   11.300000    3.080159    2.804856    2.877054    0.109465    0.053465    0.045399
   11.400000    3.366354    2.947180    2.848104   -0.114007   -0.088588   -0.032855
   11.500000    3.158097    3.223080    2.966184   -0.048242    0.125427   -0.041502
   11.600000    2.948486    2.898461    3.066702   -0.001861    0.132364   -0.033732
   11.700000    3.349437    3.228366    3.035760    0.242036    0.065970    0.096450
   11.800000    3.203646    3.009401    2.846287   -0.000350   -0.024600   -0.108510
   11.900000    3.166321    3.313297    3.113022   -0.082616   -0.146629    0.023971
   12.000000    3.145371    3.144459    2.973922    0.012570    0.056998   -0.064024
   12.100000    3.113808    3.309322    2.903293    0.028272   -0.007660   -0.072515
   12.200000    3.068446    3.295477    2.856084   -0.032150   -0.018845   -0.019407
   12.300000    2.845457    3.075002    3.054351    0.005122   -0.013496    0.049802
   12.400000    3.031112    3.196061    3.123929   -0.031656    0.048462    0.009124
   12.500000    2.914063    2.972296    2.852963    0.127478   -0.091300   -0.042473
   12.600000    2.982102    2.844193    2.906005   -0.012386   -0.032460    0.126068
   12.700000    2.893214    2.998216    2.941746   -0.014204   -0.033570    0.070967
   12.800000    2.879721    3.000420    3.046027   -0.080434    0.000644    0.056846
   13.000000    2.753838    2.794818    2.938987   -0.160427   -0.003124    0.160709
   13.500000    2.805952    2.735440    2.865008   -0.061755    0.000382   -0.000049
   14.000000    1.952984    2.094441    1.926071   -0.025284    0.031300   -0.074383
   14.500000    1.914252    2.013320    1.954334   -0.049906    0.106992   -0.021925
   15.000000    1.646110    1.605262    1.651040   -0.008189    0.040221    0.004071
   15.500000    1.440985    1.567209    1.415379   -0.028411    0.033702   -0.029613
   16.000000    1.296615    1.398754    1.303381   -0.048862    0.014918   -0.023608
   16.500000    1.342196    1.323110    3.338433    0.096685   -0.412647    0.199440
   17.000000    1.217316    1.139852    1.231498    0.079474   -0.022436   -0.070664
   17.500000    1.010146    0.984416    1.039833   -0.018163   -0.004112    0.004518
   18.000000    1.047712    0.969338    1.035216   -0.035428   -0.037153   -0.004931
   18.500000    0.854194    0.834143    0.845613    0.012419    0.011395    0.048486
   19.000000    0.793141    0.795764    0.777799    0.020861   -0.055366   -0.035949
   19.500000    0.729466    0.669054    0.662350    0.003727    0.009385   -0.000521
   20.000000    0.580510    0.557449    0.563220    0.007599    0.023306   -0.016112
   20.500000    0.482120    0.495484    0.530740   -0.017948    0.013192    0.001080
   21.000000    0.410761    0.417093    0.448548   -0.031180   -0.000239    0.030332
   21.500000    0.411585    0.352766    0.399085   -0.011636   -0.017218    0.001530
   22.000000    0.319550    0.341162    0.322915    0.005703    0.002091    0.006297
   22.500000    0.301628    0.312058    0.317154    0.008844   -0.003518   -0.001077
   23.000000    0.227616    0.248238    0.267311   -0.004107   -0.001480   -0.003942
   23.500000    0.237929    0.236129    0.253842   -0.003348   -0.009372    0.002281
   24.000000    0.204898    0.209209    0.204131    0.004374    0.000271   -0.006545
```

Every transition under 30 eV was moved up by the 0.970 eV that brings the gap to HSE06's, with its dipole kept, and ε₁ was found again. That takes the mean static permittivity from 3.39 to 3.11, with principal values from 3.07 to 3.17.

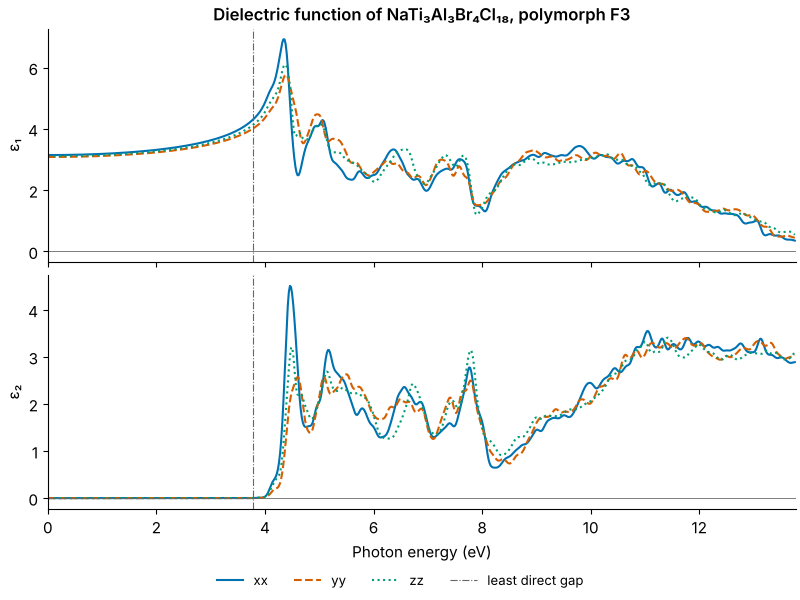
Ordering F3-652 (P1). The real (top) and imaginary (bottom) diagonal parts of the dielectric tensor from independent transitions in r²SCAN+rVV10, moved up by 0.97 eV to HSE06's gap, smoothed by 0.05 eV.

The table gives the tensor that results, in the axes above, each value as a mean over 0.02 eV. The complex index is n + ik = √ε, the absorption coefficient is α = 4πk/λ, and the reflectance face on is |(√ε − 1)/(√ε + 1)|². In the table n, k and α are those of the mean of the tensor's diagonal, and R is the mean over its three principal polarisations.

| Energy (eV) | ε₁ xx | ε₁ yy | ε₁ zz | ε₁ xy | ε₁ xz | ε₁ yz | ε₂ xx | ε₂ yy | ε₂ zz | ε₂ xy | ε₂ xz | ε₂ yz | n | k | α (1/µm) | R (%) |
| --- | --- | --- | --- | --- | --- | --- | --- | --- | --- | --- | --- | --- | --- | --- | --- | --- |
| 0.0 | 3.15 | 3.08 | 3.11 | 0.03 | 0.02 | 0.01 | 0.00 | 0.00 | 0.00 | 0.00 | 0.00 | 0.00 | 1.764 | 0.000 | 0.00 | 7.6 |
| 0.5 | 3.16 | 3.09 | 3.12 | 0.03 | 0.02 | 0.01 | 0.00 | 0.00 | 0.00 | 0.00 | 0.00 | 0.00 | 1.767 | 0.000 | 0.00 | 7.7 |
| 1.0 | 3.18 | 3.12 | 3.14 | 0.03 | 0.02 | 0.01 | 0.00 | 0.00 | 0.00 | 0.00 | 0.00 | 0.00 | 1.774 | 0.000 | 0.00 | 7.8 |
| 1.5 | 3.24 | 3.16 | 3.19 | 0.03 | 0.02 | 0.01 | 0.00 | 0.00 | 0.00 | 0.00 | 0.00 | 0.00 | 1.788 | 0.000 | 0.00 | 8.0 |
| 2.0 | 3.32 | 3.23 | 3.27 | 0.03 | 0.03 | 0.01 | 0.00 | 0.00 | 0.00 | 0.00 | 0.00 | 0.00 | 1.809 | 0.000 | 0.00 | 8.3 |
| 2.5 | 3.44 | 3.34 | 3.38 | 0.04 | 0.03 | 0.02 | 0.00 | 0.00 | 0.00 | 0.00 | 0.00 | 0.00 | 1.840 | 0.000 | 0.00 | 8.7 |
| 2.8 | 3.54 | 3.43 | 3.47 | 0.04 | 0.03 | 0.02 | 0.00 | 0.00 | 0.00 | 0.00 | 0.00 | 0.00 | 1.865 | 0.000 | 0.00 | 9.1 |
| 2.9 | 3.58 | 3.46 | 3.51 | 0.04 | 0.03 | 0.02 | 0.00 | 0.00 | 0.00 | 0.00 | 0.00 | 0.00 | 1.875 | 0.000 | 0.00 | 9.3 |
| 3.0 | 3.63 | 3.50 | 3.55 | 0.05 | 0.03 | 0.02 | 0.00 | 0.00 | 0.00 | 0.00 | 0.00 | 0.00 | 1.886 | 0.000 | 0.00 | 9.4 |
| 3.1 | 3.68 | 3.54 | 3.59 | 0.05 | 0.04 | 0.02 | 0.00 | 0.00 | 0.00 | 0.00 | 0.00 | 0.00 | 1.898 | 0.000 | 0.00 | 9.6 |
| 3.2 | 3.73 | 3.58 | 3.64 | 0.05 | 0.04 | 0.02 | 0.00 | 0.00 | 0.00 | 0.00 | 0.00 | 0.00 | 1.911 | 0.000 | 0.00 | 9.8 |
| 3.3 | 3.80 | 3.64 | 3.70 | 0.05 | 0.04 | 0.02 | 0.00 | 0.00 | 0.00 | 0.00 | 0.00 | 0.00 | 1.926 | 0.000 | 0.00 | 10.0 |
| 3.4 | 3.87 | 3.69 | 3.76 | 0.06 | 0.04 | 0.02 | 0.00 | 0.00 | 0.00 | 0.00 | 0.00 | 0.00 | 1.943 | 0.000 | 0.00 | 10.3 |
| 3.5 | 3.96 | 3.76 | 3.84 | 0.06 | 0.05 | 0.03 | 0.00 | 0.00 | 0.00 | 0.00 | 0.00 | 0.00 | 1.962 | 0.000 | 0.00 | 10.6 |
| 3.6 | 4.06 | 3.84 | 3.92 | 0.07 | 0.05 | 0.03 | 0.00 | 0.00 | 0.00 | 0.00 | 0.00 | 0.00 | 1.984 | 0.000 | 0.00 | 10.9 |
| 3.7 | 4.18 | 3.92 | 4.02 | 0.07 | 0.05 | 0.03 | 0.00 | 0.00 | 0.00 | 0.00 | 0.00 | 0.00 | 2.011 | 0.000 | 0.00 | 11.3 |
| 3.8 | 4.33 | 4.03 | 4.15 | 0.08 | 0.06 | 0.04 | 0.00 | 0.00 | 0.00 | 0.00 | 0.00 | 0.00 | 2.042 | 0.001 | 0.03 | 11.7 |
| 3.9 | 4.53 | 4.16 | 4.29 | 0.10 | 0.06 | 0.04 | 0.01 | 0.00 | 0.02 | 0.00 | 0.01 | 0.00 | 2.080 | 0.003 | 0.10 | 12.3 |
| 4.0 | 4.83 | 4.35 | 4.52 | 0.12 | 0.07 | 0.05 | 0.02 | 0.01 | 0.01 | 0.00 | 0.00 | -0.01 | 2.136 | 0.003 | 0.13 | 13.1 |
| 4.1 | 5.42 | 4.63 | 5.01 | 0.16 | 0.03 | 0.08 | 0.16 | 0.07 | 0.12 | 0.01 | 0.03 | 0.02 | 2.240 | 0.026 | 1.07 | 14.6 |
| 4.2 | 5.65 | 4.78 | 5.37 | 0.08 | -0.02 | 0.04 | 0.38 | 0.25 | 0.51 | 0.16 | -0.15 | -0.01 | 2.297 | 0.082 | 3.49 | 15.5 |
| 4.3 | 6.65 | 5.40 | 5.80 | 0.18 | 0.02 | -0.15 | 0.68 | 0.30 | 0.36 | 0.01 | -0.07 | -0.10 | 2.442 | 0.091 | 3.97 | 17.6 |
| 4.4 | 7.49 | 6.06 | 5.97 | -0.04 | 1.26 | 0.24 | 3.25 | 1.36 | 2.42 | -0.25 | 1.09 | -0.11 | 2.590 | 0.452 | 20.17 | 20.6 |
| 4.5 | 4.02 | 5.28 | 5.13 | 1.35 | -0.54 | 0.72 | 4.50 | 2.33 | 5.48 | 0.93 | 0.40 | 1.22 | 2.359 | 0.870 | 39.66 | 21.2 |
| 4.6 | 1.92 | 4.37 | 4.24 | -0.46 | 0.48 | 0.00 | 3.07 | 3.14 | 1.76 | 1.03 | -0.20 | 0.09 | 1.989 | 0.668 | 31.16 | 16.4 |
| 4.7 | 2.99 | 3.18 | 3.51 | -0.90 | -0.21 | -0.57 | 1.47 | 1.73 | 1.89 | 0.26 | 0.23 | 0.25 | 1.854 | 0.457 | 21.79 | 11.9 |
| 4.8 | 3.68 | 3.90 | 3.54 | -0.41 | -0.29 | 0.09 | 1.66 | 1.51 | 2.04 | 0.27 | 0.13 | 0.10 | 1.975 | 0.440 | 21.43 | 12.8 |
| 4.9 | 4.27 | 4.64 | 4.02 | -0.53 | -0.13 | -0.19 | 1.28 | 1.35 | 1.86 | -0.04 | -0.09 | 0.05 | 2.107 | 0.355 | 17.65 | 13.8 |
| 5.0 | 3.82 | 4.54 | 4.21 | -0.10 | 0.17 | -0.01 | 1.63 | 1.64 | 1.75 | -0.09 | -0.04 | -0.32 | 2.086 | 0.401 | 20.34 | 13.9 |
| 5.1 | 4.18 | 3.51 | 3.92 | 0.36 | 0.22 | 0.58 | 3.31 | 2.51 | 2.53 | -0.55 | 0.34 | -0.01 | 2.078 | 0.670 | 34.62 | 16.3 |
| 5.2 | 3.07 | 3.66 | 3.00 | -0.02 | -0.27 | -0.07 | 3.41 | 1.96 | 2.17 | 0.41 | -0.19 | 0.20 | 1.917 | 0.656 | 34.57 | 14.4 |
| 5.3 | 3.01 | 3.41 | 3.14 | -0.35 | -0.03 | -0.41 | 2.87 | 2.32 | 2.22 | 0.30 | 0.10 | 0.05 | 1.900 | 0.650 | 34.93 | 14.2 |
| 5.4 | 2.73 | 3.70 | 3.51 | -0.40 | -0.24 | -0.20 | 2.17 | 2.44 | 2.24 | -0.45 | 0.01 | -0.32 | 1.915 | 0.596 | 32.62 | 13.4 |
| 5.5 | 2.37 | 3.57 | 3.11 | 0.08 | 0.32 | 0.44 | 2.17 | 2.43 | 2.25 | -0.24 | -0.04 | 0.19 | 1.844 | 0.619 | 34.50 | 13.0 |
| 5.6 | 2.33 | 2.86 | 2.84 | -0.12 | -0.11 | -0.26 | 2.30 | 2.25 | 2.28 | -0.28 | 0.18 | -0.05 | 1.759 | 0.647 | 36.73 | 12.4 |
| 5.7 | 2.68 | 3.03 | 2.96 | 0.03 | -0.12 | -0.12 | 1.64 | 2.38 | 2.28 | -0.21 | -0.11 | -0.12 | 1.797 | 0.584 | 33.73 | 11.9 |
| 5.8 | 2.43 | 2.55 | 2.66 | 0.31 | -0.02 | -0.18 | 1.89 | 2.22 | 1.92 | -0.16 | -0.01 | -0.02 | 1.701 | 0.590 | 34.70 | 11.1 |
| 5.9 | 2.30 | 2.43 | 2.41 | 0.13 | -0.04 | -0.09 | 1.67 | 2.07 | 2.05 | 0.07 | -0.06 | -0.28 | 1.649 | 0.585 | 34.98 | 10.4 |
| 6.0 | 2.56 | 2.72 | 2.30 | 0.12 | -0.13 | -0.06 | 1.62 | 1.78 | 1.89 | -0.01 | 0.13 | 0.10 | 1.675 | 0.527 | 32.02 | 9.9 |
| 6.1 | 2.73 | 2.88 | 2.50 | 0.09 | -0.06 | 0.00 | 1.22 | 1.56 | 1.36 | 0.18 | 0.02 | -0.19 | 1.694 | 0.408 | 25.21 | 8.8 |
| 6.2 | 2.87 | 2.91 | 2.72 | -0.06 | -0.11 | 0.22 | 1.25 | 1.58 | 1.25 | 0.11 | -0.04 | -0.10 | 1.728 | 0.394 | 24.73 | 9.1 |
| 6.3 | 3.31 | 2.83 | 2.83 | 0.08 | -0.06 | 0.18 | 1.55 | 2.14 | 1.23 | 0.06 | -0.06 | -0.13 | 1.789 | 0.458 | 29.27 | 10.5 |
| 6.4 | 3.40 | 2.73 | 3.22 | 0.12 | -0.05 | -0.02 | 1.83 | 1.64 | 1.25 | -0.24 | -0.07 | 0.10 | 1.818 | 0.433 | 28.10 | 10.6 |
| 6.5 | 2.95 | 2.50 | 3.20 | -0.13 | 0.15 | 0.07 | 2.04 | 2.23 | 1.53 | 0.17 | -0.12 | -0.18 | 1.783 | 0.543 | 35.75 | 11.6 |
| 6.6 | 2.25 | 2.52 | 3.24 | -0.19 | 0.17 | 0.16 | 2.51 | 2.00 | 1.83 | 0.21 | 0.15 | 0.15 | 1.742 | 0.607 | 40.59 | 11.9 |
| 6.7 | 2.41 | 2.27 | 3.29 | 0.02 | 0.08 | 0.12 | 2.27 | 2.24 | 2.72 | 0.11 | 0.58 | 0.48 | 1.767 | 0.681 | 46.28 | 12.9 |
| 6.8 | 2.46 | 2.57 | 2.72 | -0.09 | -0.27 | -0.13 | 2.12 | 1.80 | 2.37 | -0.03 | 0.13 | 0.06 | 1.719 | 0.609 | 42.00 | 11.5 |
| 6.9 | 2.19 | 2.50 | 2.27 | -0.03 | -0.33 | -0.28 | 2.13 | 2.05 | 2.11 | 0.34 | -0.08 | -0.04 | 1.651 | 0.636 | 44.45 | 11.2 |
| 7.0 | 2.05 | 2.12 | 2.24 | -0.10 | -0.23 | -0.07 | 1.62 | 1.30 | 1.33 | -0.02 | -0.12 | -0.14 | 1.532 | 0.462 | 32.80 | 7.5 |
| 7.1 | 2.33 | 2.50 | 2.46 | -0.09 | 0.00 | 0.14 | 1.30 | 1.01 | 1.33 | 0.04 | 0.05 | -0.07 | 1.604 | 0.378 | 27.19 | 7.4 |
| 7.2 | 2.56 | 2.97 | 2.91 | -0.25 | -0.26 | 0.07 | 1.36 | 1.56 | 1.38 | 0.14 | -0.09 | 0.13 | 1.728 | 0.415 | 30.27 | 9.2 |
| 7.3 | 2.63 | 2.94 | 3.13 | -0.36 | 0.13 | -0.13 | 1.53 | 1.91 | 1.55 | -0.27 | -0.21 | 0.13 | 1.767 | 0.471 | 34.84 | 10.3 |
| 7.4 | 2.73 | 2.86 | 2.85 | -0.13 | -0.27 | -0.14 | 1.74 | 2.36 | 2.01 | -0.32 | -0.13 | 0.00 | 1.773 | 0.575 | 43.12 | 11.5 |
| 7.5 | 2.75 | 2.26 | 2.56 | -0.04 | -0.16 | -0.18 | 1.27 | 1.56 | 2.07 | -0.16 | -0.39 | -0.09 | 1.663 | 0.491 | 37.34 | 9.3 |
| 7.6 | 3.01 | 3.02 | 3.19 | 0.07 | 0.17 | -0.38 | 1.89 | 2.47 | 1.75 | -0.34 | -0.39 | -0.18 | 1.838 | 0.554 | 42.70 | 12.2 |
| 7.7 | 2.90 | 2.37 | 3.36 | 0.09 | 0.27 | -0.27 | 2.21 | 1.98 | 2.38 | -0.11 | 0.13 | -0.07 | 1.801 | 0.608 | 47.46 | 12.3 |
| 7.8 | 1.37 | 1.98 | 2.38 | 0.15 | 0.35 | 0.93 | 2.89 | 2.82 | 3.20 | -0.72 | 0.47 | -0.23 | 1.649 | 0.900 | 71.16 | 16.4 |
| 7.9 | 1.55 | 1.60 | 1.12 | 0.35 | -0.05 | 0.09 | 2.12 | 1.93 | 1.78 | -0.18 | 0.17 | -0.06 | 1.385 | 0.702 | 56.18 | 10.7 |
| 8.0 | 1.49 | 1.64 | 1.37 | 0.24 | -0.07 | 0.01 | 1.64 | 1.22 | 1.31 | -0.03 | 0.10 | -0.13 | 1.331 | 0.521 | 42.27 | 6.8 |
| 8.1 | 1.33 | 1.65 | 1.92 | -0.04 | 0.13 | 0.41 | 0.70 | 1.04 | 1.18 | 0.02 | 0.06 | 0.15 | 1.329 | 0.366 | 30.08 | 4.5 |
| 8.2 | 1.99 | 1.89 | 1.97 | 0.19 | -0.04 | 0.11 | 0.70 | 1.01 | 1.14 | -0.18 | 0.10 | 0.21 | 1.436 | 0.331 | 27.49 | 5.1 |
| 8.3 | 2.35 | 2.19 | 2.12 | 0.15 | -0.04 | -0.01 | 0.65 | 0.73 | 0.86 | 0.00 | 0.02 | 0.08 | 1.511 | 0.247 | 20.80 | 5.1 |
| 8.4 | 2.61 | 2.31 | 2.48 | 0.11 | 0.05 | 0.01 | 0.88 | 0.98 | 0.91 | 0.12 | 0.00 | 0.08 | 1.597 | 0.290 | 24.65 | 6.4 |
| 8.5 | 2.72 | 2.61 | 2.77 | 0.06 | 0.11 | 0.00 | 0.85 | 0.70 | 0.94 | 0.02 | 0.12 | 0.03 | 1.663 | 0.249 | 21.45 | 7.0 |
| 8.6 | 2.85 | 2.94 | 2.85 | 0.21 | 0.00 | 0.10 | 1.04 | 0.87 | 1.27 | 0.10 | 0.22 | 0.18 | 1.726 | 0.308 | 26.84 | 8.3 |
| 8.7 | 3.01 | 3.00 | 2.74 | 0.09 | -0.23 | -0.10 | 1.10 | 0.87 | 1.32 | 0.07 | 0.21 | 0.04 | 1.737 | 0.316 | 27.88 | 8.6 |
| 8.8 | 2.96 | 3.29 | 2.95 | 0.09 | -0.19 | -0.02 | 1.04 | 1.08 | 1.31 | 0.13 | 0.03 | 0.09 | 1.780 | 0.321 | 28.63 | 9.1 |
| 8.9 | 3.12 | 3.25 | 3.13 | 0.15 | -0.12 | 0.03 | 1.26 | 1.24 | 1.49 | 0.08 | 0.14 | 0.04 | 1.816 | 0.366 | 33.06 | 10.0 |
| 9.0 | 3.19 | 3.25 | 2.98 | 0.10 | -0.28 | 0.02 | 1.53 | 1.70 | 1.80 | 0.16 | 0.03 | 0.09 | 1.830 | 0.458 | 41.76 | 10.9 |
| 9.1 | 3.21 | 3.12 | 2.85 | 0.10 | -0.26 | -0.05 | 1.31 | 1.78 | 1.51 | 0.08 | 0.03 | 0.14 | 1.801 | 0.426 | 39.26 | 10.3 |
| 9.2 | 3.14 | 3.09 | 2.77 | 0.06 | -0.17 | -0.02 | 1.77 | 1.74 | 1.86 | 0.27 | -0.13 | 0.14 | 1.802 | 0.497 | 46.31 | 11.0 |
| 9.3 | 3.14 | 3.19 | 2.86 | -0.08 | -0.10 | -0.08 | 1.64 | 1.73 | 1.72 | 0.22 | -0.01 | 0.10 | 1.812 | 0.468 | 44.08 | 10.9 |
| 9.4 | 3.16 | 2.91 | 2.86 | -0.12 | -0.12 | -0.14 | 1.68 | 1.89 | 1.70 | 0.24 | -0.05 | -0.06 | 1.793 | 0.489 | 46.63 | 10.9 |
| 9.5 | 3.16 | 3.08 | 2.87 | -0.19 | -0.11 | -0.01 | 1.88 | 1.94 | 1.88 | 0.26 | -0.05 | -0.02 | 1.819 | 0.522 | 50.29 | 11.6 |
| 9.6 | 3.22 | 3.08 | 2.95 | -0.21 | 0.00 | -0.03 | 1.70 | 1.79 | 1.89 | 0.09 | 0.01 | 0.03 | 1.824 | 0.492 | 47.88 | 11.3 |
| 9.7 | 3.44 | 3.16 | 2.92 | -0.29 | -0.06 | 0.00 | 1.94 | 1.86 | 1.86 | 0.07 | -0.11 | -0.02 | 1.852 | 0.508 | 49.98 | 11.8 |
| 9.8 | 3.49 | 3.05 | 2.94 | -0.23 | 0.00 | -0.02 | 2.15 | 2.15 | 1.91 | -0.22 | -0.07 | 0.05 | 1.863 | 0.556 | 55.23 | 12.4 |
| 9.9 | 3.32 | 2.93 | 3.01 | 0.03 | 0.00 | 0.01 | 2.39 | 2.13 | 2.09 | -0.12 | 0.00 | -0.01 | 1.854 | 0.593 | 59.54 | 12.7 |
| 10.0 | 3.15 | 3.11 | 3.04 | -0.05 | -0.06 | -0.02 | 2.38 | 1.95 | 2.07 | 0.02 | -0.03 | 0.20 | 1.853 | 0.575 | 58.30 | 12.5 |
| 10.1 | 3.05 | 3.27 | 3.10 | 0.01 | -0.08 | -0.09 | 2.17 | 2.15 | 2.15 | 0.01 | 0.01 | 0.13 | 1.865 | 0.578 | 59.22 | 12.7 |
| 10.2 | 3.19 | 2.99 | 3.15 | -0.13 | -0.04 | -0.11 | 2.48 | 2.35 | 2.24 | 0.09 | -0.17 | 0.02 | 1.872 | 0.629 | 65.02 | 13.4 |
| 10.3 | 3.09 | 3.21 | 3.22 | -0.19 | 0.00 | -0.12 | 2.52 | 2.43 | 2.40 | 0.11 | -0.19 | -0.01 | 1.895 | 0.647 | 67.52 | 13.9 |
| 10.4 | 3.07 | 2.98 | 2.93 | -0.19 | 0.02 | -0.24 | 2.69 | 2.57 | 2.69 | 0.10 | -0.07 | -0.01 | 1.869 | 0.709 | 74.72 | 14.5 |
| 10.5 | 2.73 | 3.20 | 2.93 | -0.17 | 0.25 | -0.24 | 2.53 | 2.44 | 2.74 | -0.10 | -0.12 | 0.10 | 1.854 | 0.694 | 73.82 | 14.1 |
| 10.6 | 3.00 | 3.28 | 3.08 | -0.23 | 0.09 | -0.27 | 2.56 | 2.95 | 2.86 | -0.33 | 0.16 | -0.30 | 1.911 | 0.730 | 78.40 | 15.1 |
| 10.7 | 2.87 | 2.76 | 2.78 | 0.11 | 0.05 | -0.07 | 2.73 | 2.76 | 2.95 | -0.10 | -0.17 | 0.09 | 1.840 | 0.764 | 82.90 | 14.9 |
| 10.8 | 3.07 | 2.79 | 2.73 | 0.12 | -0.04 | -0.01 | 3.34 | 3.14 | 3.00 | -0.13 | 0.05 | -0.15 | 1.888 | 0.837 | 91.59 | 16.5 |
| 10.9 | 2.69 | 2.28 | 2.38 | 0.19 | 0.05 | 0.13 | 3.16 | 3.06 | 3.25 | -0.08 | -0.12 | -0.07 | 1.795 | 0.880 | 97.20 | 16.4 |
| 11.0 | 2.65 | 2.69 | 2.41 | 0.20 | 0.01 | -0.06 | 3.40 | 3.12 | 3.66 | 0.04 | 0.21 | -0.23 | 1.850 | 0.917 | 102.18 | 17.4 |
| 11.1 | 2.03 | 2.40 | 2.13 | 0.01 | -0.11 | -0.03 | 3.66 | 3.38 | 3.02 | 0.13 | 0.02 | -0.10 | 1.760 | 0.953 | 107.24 | 17.4 |
| 11.2 | 2.09 | 2.17 | 2.08 | 0.07 | -0.01 | 0.03 | 3.31 | 3.25 | 3.17 | 0.05 | -0.05 | -0.08 | 1.729 | 0.937 | 106.37 | 16.9 |
| 11.3 | 2.51 | 2.25 | 2.26 | -0.14 | 0.06 | -0.07 | 3.86 | 3.26 | 3.18 | -0.23 | 0.01 | -0.19 | 1.802 | 0.952 | 109.09 | 17.6 |
| 11.4 | 1.87 | 2.07 | 2.12 | 0.22 | -0.09 | -0.01 | 3.02 | 3.46 | 3.73 | 0.28 | -0.21 | -0.36 | 1.729 | 0.984 | 113.73 | 17.7 |
| 11.5 | 1.90 | 2.00 | 1.69 | -0.03 | 0.17 | 0.30 | 3.42 | 3.28 | 3.52 | 0.20 | -0.22 | -0.10 | 1.695 | 1.004 | 117.04 | 18.1 |
| 11.6 | 1.75 | 2.07 | 1.58 | 0.05 | -0.02 | 0.30 | 3.16 | 3.18 | 2.97 | 0.23 | -0.07 | -0.06 | 1.641 | 0.946 | 111.28 | 16.7 |
| 11.7 | 1.99 | 1.89 | 1.69 | -0.01 | 0.14 | 0.08 | 3.03 | 3.26 | 2.96 | 0.31 | -0.13 | 0.17 | 1.652 | 0.933 | 110.68 | 16.4 |
| 11.8 | 1.70 | 1.57 | 1.89 | -0.06 | 0.09 | 0.07 | 3.71 | 3.40 | 3.05 | -0.06 | 0.20 | -0.07 | 1.661 | 1.019 | 121.91 | 18.2 |
| 11.9 | 1.68 | 1.63 | 1.75 | -0.13 | -0.06 | 0.13 | 3.12 | 3.23 | 2.96 | -0.10 | -0.13 | 0.02 | 1.616 | 0.960 | 115.84 | 16.8 |
| 12.0 | 1.46 | 1.54 | 1.42 | -0.09 | 0.10 | 0.01 | 3.38 | 3.22 | 3.39 | -0.01 | -0.13 | 0.30 | 1.599 | 1.041 | 126.57 | 18.4 |
| 12.1 | 1.50 | 1.24 | 1.42 | -0.07 | 0.16 | -0.03 | 3.12 | 3.15 | 3.20 | 0.03 | 0.05 | 0.06 | 1.555 | 1.015 | 124.47 | 17.7 |
| 12.2 | 1.28 | 1.23 | 1.44 | -0.19 | -0.01 | -0.06 | 3.28 | 3.05 | 3.08 | -0.08 | 0.04 | 0.07 | 1.535 | 1.021 | 126.30 | 17.8 |
| 12.3 | 1.43 | 1.36 | 1.31 | -0.14 | -0.05 | -0.10 | 3.14 | 3.02 | 3.00 | -0.02 | 0.02 | -0.01 | 1.535 | 0.994 | 123.92 | 17.2 |
| 12.4 | 1.11 | 1.36 | 1.32 | 0.02 | 0.07 | 0.13 | 3.14 | 2.84 | 2.91 | -0.04 | -0.12 | 0.00 | 1.497 | 0.990 | 124.41 | 17.0 |
| 12.5 | 1.21 | 1.28 | 1.36 | -0.05 | 0.05 | 0.03 | 3.18 | 3.02 | 3.06 | -0.05 | -0.02 | 0.08 | 1.522 | 1.015 | 128.59 | 17.6 |
| 12.6 | 1.28 | 1.38 | 1.16 | 0.09 | 0.01 | -0.17 | 3.21 | 2.97 | 3.09 | 0.18 | -0.04 | 0.04 | 1.520 | 1.017 | 129.92 | 17.7 |
| 12.7 | 1.18 | 1.37 | 1.19 | -0.08 | -0.09 | -0.08 | 3.04 | 2.93 | 2.81 | 0.04 | -0.04 | 0.01 | 1.489 | 0.984 | 126.68 | 16.9 |
| 12.8 | 0.95 | 1.33 | 1.28 | -0.14 | 0.04 | -0.05 | 3.24 | 3.17 | 2.99 | -0.08 | -0.04 | -0.06 | 1.506 | 1.041 | 134.99 | 18.2 |
| 12.9 | 0.98 | 1.06 | 1.16 | -0.10 | -0.02 | -0.01 | 3.01 | 3.11 | 3.07 | -0.04 | -0.02 | -0.11 | 1.467 | 1.043 | 136.41 | 18.2 |
| 13.0 | 0.89 | 1.25 | 1.06 | -0.02 | 0.08 | -0.08 | 3.11 | 3.27 | 3.12 | -0.04 | 0.05 | -0.02 | 1.484 | 1.067 | 140.54 | 18.8 |
| 13.1 | 1.29 | 1.06 | 1.07 | -0.13 | 0.17 | -0.04 | 3.32 | 3.24 | 3.13 | 0.00 | 0.01 | -0.08 | 1.511 | 1.069 | 141.91 | 18.9 |
| 13.2 | 0.53 | 0.81 | 1.11 | -0.01 | 0.01 | 0.09 | 3.15 | 3.09 | 3.11 | -0.10 | -0.10 | 0.01 | 1.421 | 1.097 | 146.76 | 19.6 |
| 13.3 | 0.68 | 0.85 | 0.73 | -0.13 | -0.01 | 0.00 | 3.01 | 3.25 | 3.07 | 0.09 | 0.11 | 0.06 | 1.407 | 1.106 | 149.08 | 19.8 |
| 13.4 | 0.50 | 0.46 | 0.79 | -0.01 | -0.02 | -0.07 | 2.90 | 3.05 | 3.12 | 0.01 | -0.10 | -0.13 | 1.353 | 1.117 | 151.69 | 20.3 |
| 13.5 | 0.55 | 0.48 | 0.66 | -0.14 | 0.12 | 0.04 | 3.03 | 3.12 | 2.98 | 0.00 | 0.05 | -0.06 | 1.351 | 1.125 | 153.96 | 20.5 |
| 13.6 | 0.40 | 0.58 | 0.67 | -0.04 | 0.08 | 0.01 | 2.93 | 2.94 | 2.98 | 0.02 | 0.05 | 0.02 | 1.332 | 1.107 | 152.62 | 20.1 |
| 13.7 | 0.42 | 0.49 | 0.73 | -0.13 | 0.00 | 0.05 | 2.89 | 2.98 | 3.00 | -0.13 | 0.05 | -0.07 | 1.333 | 1.109 | 154.01 | 20.2 |
| 14.0 | 0.22 | 0.18 | 0.28 | 0.00 | 0.03 | 0.00 | 2.79 | 2.98 | 3.00 | -0.08 | 0.07 | 0.10 | 1.257 | 1.163 | 165.06 | 22.0 |
| 14.5 | -0.16 | 0.02 | -0.05 | 0.01 | -0.08 | 0.03 | 2.59 | 2.57 | 2.73 | -0.01 | 0.12 | 0.02 | 1.134 | 1.160 | 170.48 | 23.1 |
| 15.0 | -0.18 | -0.33 | -0.16 | -0.01 | -0.02 | -0.03 | 2.17 | 2.20 | 2.17 | -0.13 | -0.05 | 0.00 | 0.991 | 1.099 | 167.06 | 23.4 |
| 15.5 | -0.27 | -0.30 | -0.23 | 0.01 | -0.01 | 0.02 | 1.93 | 1.79 | 1.83 | -0.01 | -0.02 | 0.04 | 0.895 | 1.033 | 162.28 | 23.2 |
| 16.0 | -0.23 | -0.18 | -0.22 | 0.06 | -0.04 | -0.01 | 1.67 | 1.66 | 1.63 | -0.08 | -0.02 | 0.04 | 0.855 | 0.969 | 157.20 | 21.9 |
| 16.5 | -0.18 | -0.15 | -0.18 | 0.05 | -0.04 | -0.06 | 1.52 | 1.48 | 1.41 | 0.01 | -0.02 | 0.02 | 0.810 | 0.907 | 151.76 | 21.0 |
| 17.0 | -0.13 | -0.24 | -0.16 | 0.01 | 0.03 | -0.02 | 1.23 | 1.30 | 1.27 | 0.00 | 0.02 | 0.00 | 0.741 | 0.853 | 147.05 | 21.2 |
| 17.5 | -0.05 | -0.13 | -0.43 | -0.03 | -0.05 | 0.09 | 1.23 | 1.53 | 1.48 | 0.03 | 0.03 | 0.04 | 0.782 | 0.902 | 159.99 | 21.6 |
| 18.0 | 0.13 | 0.04 | 0.17 | 0.04 | 0.00 | 0.03 | 1.18 | 1.12 | 1.17 | 0.06 | 0.00 | 0.05 | 0.799 | 0.725 | 132.30 | 15.2 |
| 18.5 | -0.23 | -0.19 | -0.20 | -0.03 | 0.00 | 0.01 | 1.02 | 1.03 | 1.07 | 0.05 | -0.02 | 0.00 | 0.653 | 0.796 | 149.29 | 22.4 |
| 19.0 | -0.15 | -0.11 | -0.13 | 0.00 | 0.02 | 0.02 | 0.99 | 0.94 | 1.02 | -0.01 | 0.00 | -0.04 | 0.656 | 0.750 | 144.48 | 20.6 |
| 19.5 | -0.13 | -0.13 | -0.15 | -0.02 | 0.00 | -0.01 | 0.85 | 0.86 | 0.84 | -0.01 | 0.02 | -0.03 | 0.601 | 0.706 | 139.57 | 21.5 |
| 20.0 | -0.07 | -0.09 | -0.12 | 0.01 | 0.03 | 0.02 | 0.75 | 0.70 | 0.74 | 0.01 | 0.02 | 0.03 | 0.565 | 0.645 | 130.73 | 21.2 |
| 20.5 | -0.06 | -0.05 | -0.07 | 0.01 | 0.01 | 0.00 | 0.68 | 0.65 | 0.67 | 0.00 | 0.02 | 0.02 | 0.552 | 0.605 | 125.75 | 20.5 |
| 21.0 | -0.04 | -0.02 | -0.05 | 0.00 | 0.00 | 0.00 | 0.54 | 0.56 | 0.54 | -0.03 | -0.01 | 0.00 | 0.504 | 0.541 | 115.15 | 21.1 |
| 21.5 | 0.01 | 0.03 | 0.00 | 0.01 | 0.00 | -0.01 | 0.50 | 0.49 | 0.49 | 0.00 | 0.01 | 0.01 | 0.504 | 0.490 | 106.86 | 19.5 |
| 22.0 | 0.05 | 0.07 | 0.06 | 0.01 | 0.00 | -0.01 | 0.42 | 0.44 | 0.42 | 0.00 | 0.00 | 0.02 | 0.496 | 0.432 | 96.40 | 18.2 |
| 22.5 | 0.07 | 0.10 | 0.11 | 0.01 | 0.01 | 0.00 | 0.40 | 0.36 | 0.38 | 0.01 | 0.00 | 0.01 | 0.495 | 0.387 | 88.32 | 17.0 |
| 23.0 | 0.15 | 0.14 | 0.15 | 0.00 | 0.01 | -0.01 | 0.33 | 0.34 | 0.33 | 0.01 | 0.01 | 0.01 | 0.506 | 0.332 | 77.41 | 14.9 |
| 23.5 | 0.20 | 0.18 | 0.18 | 0.00 | 0.00 | 0.00 | 0.30 | 0.29 | 0.31 | 0.00 | 0.00 | 0.00 | 0.521 | 0.289 | 68.92 | 13.1 |
| 24.0 | 0.24 | 0.23 | 0.22 | 0.00 | 0.00 | 0.00 | 0.26 | 0.26 | 0.28 | 0.00 | -0.01 | -0.01 | 0.538 | 0.247 | 59.99 | 11.3 |
| 24.5 | 0.26 | 0.26 | 0.25 | 0.00 | -0.01 | 0.00 | 0.23 | 0.23 | 0.23 | 0.01 | -0.01 | -0.01 | 0.547 | 0.211 | 52.40 | 10.3 |
| 25.0 | 0.29 | 0.28 | 0.29 | -0.01 | 0.00 | 0.00 | 0.21 | 0.21 | 0.21 | 0.00 | 0.00 | 0.00 | 0.567 | 0.188 | 47.64 | 9.0 |

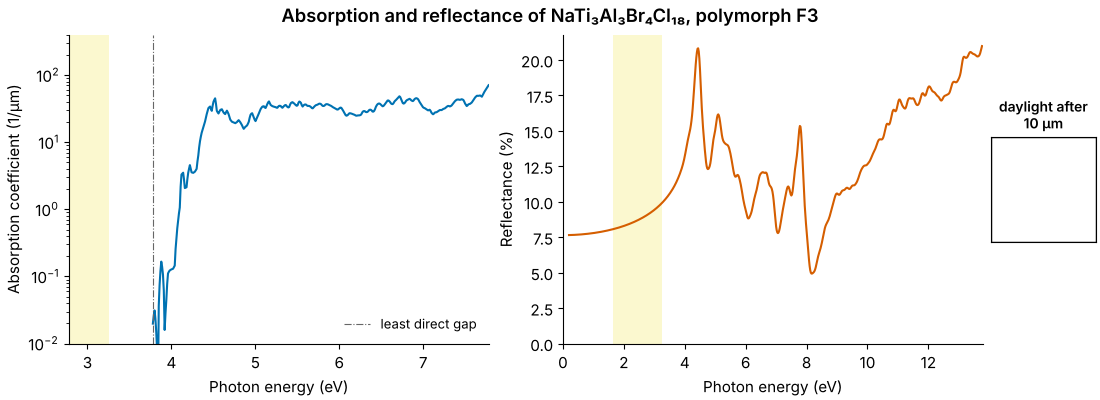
Ordering F3-652 (P1). The absorption coefficient of the mean permittivity (left), and the reflectance face on as a mean over polarisations, smoothed by 0.05 eV (middle), moved up by 0.97 eV to HSE06's gap. Yellow marks the visible range. The square is the colour of daylight after 10 µm of the crystal, with no loss to reflection.

Daylight that has passed 10 µm of the crystal has the CIELAB coordinates L* 100, a* 0, b* 0, which is colourless. With no shift it has L* 100, a* -3, b* 6, which is pale yellow-green. Daylight and the eye are the CIE's standards, D65 and the observer of 1931. Excitons, which are left out, absorb below the gap, and so could colour it.

These are the most prominent peaks of the mean ε₂ between bands below 14 eV, after smoothing by 0.1 eV. The shares are those of the transitions within 0.25 eV of each, by the shells on which they start and end.

| Energy (eV) | ε₂ | Largest shares |
| --- | --- | --- |
| 4.52 | 2.76 | Br p → Ti d 50% and Cl p → Ti d 35% |
| 5.18 | 2.56 | Cl p → Ti d 50% and Br p → Ti d 31% |
| 6.68 | 2.11 | Cl p → Ti d 50%, Br p → Ti d 18% and Ti d → Ti d 10% |
| 7.76 | 2.49 | Cl p → Ti d 50% and Cl p → Cl p 8% |
| 11.40 | 3.26 | Cl p → Cl p 19%, Cl p → Al p 10% and Cl p → Cl s 8% |

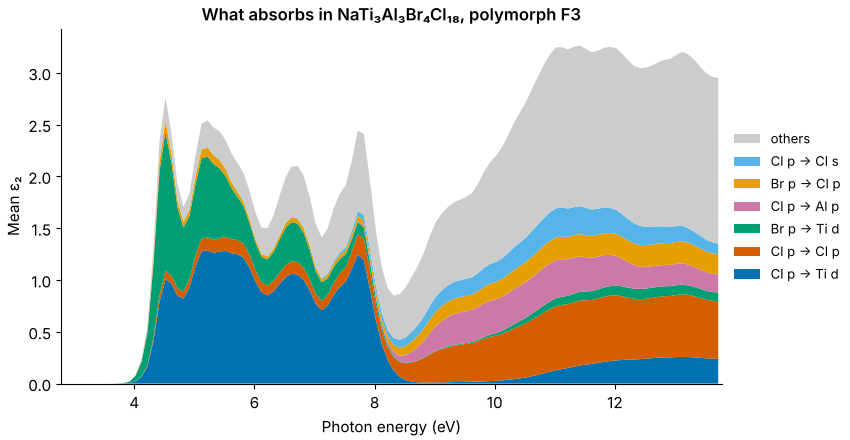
Ordering F3-652 (P1). The mean ε₂, moved up by 0.97 eV to HSE06's gap, smoothed by 0.1 eV and split by the shells on which its transitions start and end. The shares are those at the coarser mesh's points, by the states' weights in the atoms' spheres.

#### Energy loss and films

A fast electron loses energy in proportion to −Im(1/ε), which peaks at a plasmon, where ε₁ passes through zero. A peak at which ε₁ stays far from zero comes from transitions between bands, and the main plasmon can lie above the range shown. Local fields, which are left out, move such peaks, and transitions above 30 eV count here only by their static part.

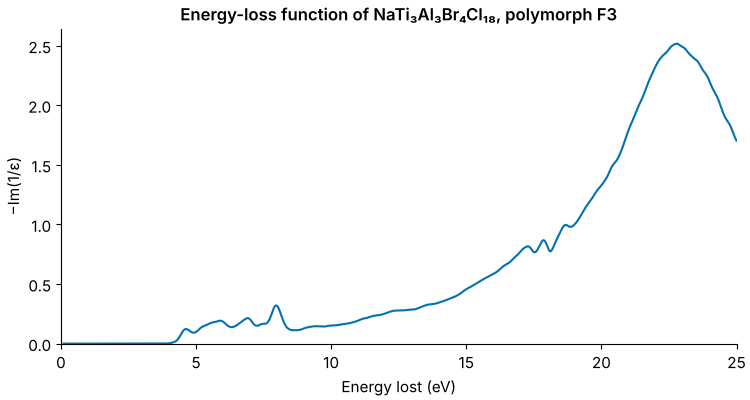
Ordering F3-652 (P1). The loss function of the mean permittivity, as fast electrons would see it at small angles, moved up by 0.97 eV to HSE06's gap, smoothed by 0.1 eV.

| Peak (eV) | −Im(1/ε) | ε₁ there | ε₂ there |
| --- | --- | --- | --- |
| 22.78 | 2.52 | 0.13 | 0.34 |

A free-standing film of thickness d passes the share |(1 − r²) e^(iδ) / (1 − r² e^(2iδ))|² of the light, with r = (√ε − 1)/(√ε + 1) and δ = 2π √ε d/λ. The table gives it in %, for the mean permittivity.

| Wavelength (nm) | 50 nm | 200 nm | 1000 nm |
| --- | --- | --- | --- |
| 193 | 18.8 | 0.2 | 0.0 |
| 248 | 30.2 | 1.3 | 0.0 |
| 355 | 66.1 | 83.6 | 98.9 |
| 405 | 68.4 | 93.1 | 73.0 |
| 486 | 73.2 | 70.3 | 71.8 |
| 589 | 78.7 | 84.9 | 91.4 |
| 656 | 81.6 | 96.4 | 71.9 |
| 1064 | 91.5 | 78.4 | 77.7 |
| 1550 | 95.7 | 73.7 | 81.9 |
| 2500 | 98.3 | 82.2 | 74.9 |

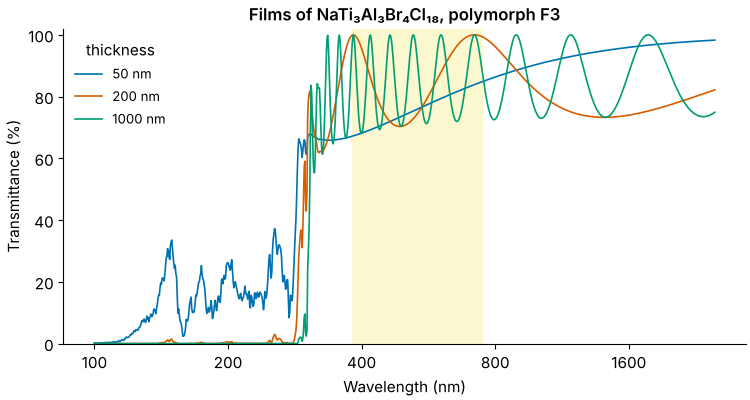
Ordering F3-652 (P1). The transmittance of free-standing films of fine grains, with their interference fringes, moved up by 0.97 eV to HSE06's gap. Yellow marks the visible range.

#### Refractive index

Under the gap the principal indices are the roots of the tensor's eigenvalues, and the birefringence is the greatest less the least. The lattice's part, which lowers the index in the infrared, is left out.

| Wavelength (nm) | Least | Middle | Greatest | Mean | Birefringence |
| --- | --- | --- | --- | --- | --- |
| 355 | 1.933 | 1.953 | 1.996 | 1.961 | 0.064 |
| 405 | 1.872 | 1.887 | 1.920 | 1.893 | 0.048 |
| 486 | 1.827 | 1.838 | 1.865 | 1.844 | 0.038 |
| 589 | 1.800 | 1.810 | 1.833 | 1.814 | 0.033 |
| 656 | 1.790 | 1.799 | 1.822 | 1.804 | 0.032 |
| 1064 | 1.766 | 1.774 | 1.794 | 1.778 | 0.028 |
| 1550 | 1.759 | 1.767 | 1.786 | 1.771 | 0.027 |
| 2500 | 1.755 | 1.763 | 1.782 | 1.767 | 0.027 |
| 5000 | 1.753 | 1.761 | 1.780 | 1.765 | 0.027 |

The Abbe number is (n₅₈₉ − 1)/(n₄₈₆ − n₆₅₆) = 0.8144/0.03996 = 20. Infrared phonons and excitons, which are missing, would both lower it.

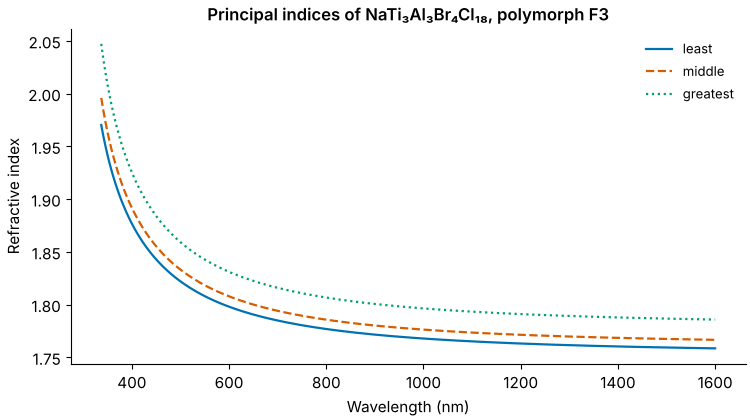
Ordering F3-652 (P1). The three principal refractive indices where the crystal doesn't absorb by direct transitions, moved up by 0.97 eV to HSE06's gap. The lattice's part is left out.

Up to 2.83 eV the mean permittivity fits Sellmeier's form n² = 2.0587 + 1.0543 λ²/(λ² − 0.05042), with λ in µm, and misses by 2.0e-04 as a root mean square. From it come the group index, n − λ dn/dλ, and the dispersion of the group velocity, λ³/(2πc²) d²n/dλ². The lattice's part, which turns the dispersion negative in the infrared, is left out.

| Wavelength (nm) | Index | Group index | Dispersion (fs²/mm) |
| --- | --- | --- | --- |
| 486 | 1.844 | 2.041 | 676 |
| 589 | 1.814 | 1.930 | 436 |
| 656 | 1.804 | 1.891 | 355 |
| 1064 | 1.778 | 1.807 | 173 |
| 1550 | 1.771 | 1.784 | 110 |
| 2500 | 1.767 | 1.772 | 66 |

#### Excitons

The band structure's run gave the edges' curvatures along x, y and z, as inverse masses in units of the free electron's: 0.026, 0.037, 0.042 for holes and 0.016, 0.031, 0.010 for electrons. Their means are 0.035 and 0.019, so the reduced mass is μ = 1/(0.035 + 0.019) = 18.519. With the electronic permittivity ε = 3.11, the hydrogen model binds an exciton by 13.606 eV × μ/ε² = 26004 meV, at a radius of 0.529 Å × ε/μ = 0.1 Å. That radius is under 8 Å, the least at which the model is trusted here, so the number only says that the exciton is tightly bound.

#### As a solar absorber

A film of thickness d with a mirror behind it absorbs the share 1 − exp(−2αd) of each energy in the standard spectrum AM1.5G (ASTM G173, 1000 W/m²), which gives its short-circuit current J. Its dark current is taken as the emission of a perfect absorber with its gap of 3.7790 eV, without spin–orbit coupling, at 300 K: J₀ = 2πq (kT)³ (x² + 2x + 2) exp(−x)/(h³c²) = 1.94e-57 mA/cm², with q the electron's charge and x the gap over kT. So a weak edge lowers the current, and isn't allowed to raise the open-circuit voltage, V = kT ln(J/J₀ + 1)/q. The efficiency is the greatest power on the diode's curve, J × V × the fill factor, over the sunlight's. All the sunlight above the gap would give 0.1 mA/cm² and 0.3%, which is Shockley and Queisser's limit. Defects, reflection and transport are left out.

| Thickness (nm) | J (mA/cm²) | Share of the light above the gap (%) | V (V) | Fill factor | Efficiency (%) |
| --- | --- | --- | --- | --- | --- |
| 50 | 0.00 | 1 | 3.187 | 0.953 | 0.0 |
| 100 | 0.00 | 1 | 3.205 | 0.953 | 0.0 |
| 200 | 0.00 | 3 | 3.222 | 0.954 | 0.0 |
| 500 | 0.01 | 6 | 3.244 | 0.954 | 0.0 |
| 1000 | 0.01 | 11 | 3.260 | 0.954 | 0.0 |
| 2000 | 0.02 | 20 | 3.275 | 0.954 | 0.1 |
| 5000 | 0.04 | 39 | 3.292 | 0.954 | 0.1 |

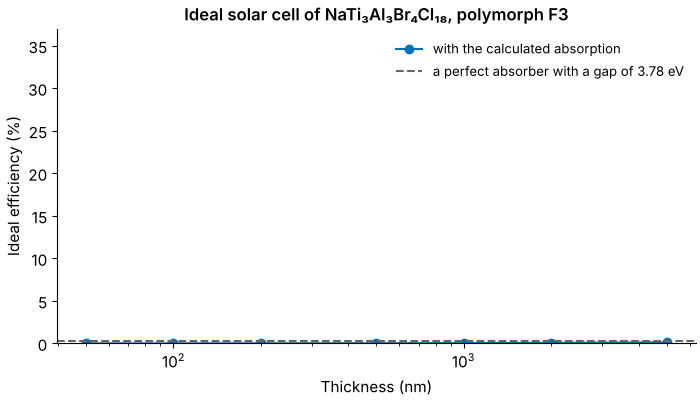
Ordering F3-652 (P1). An ideal solar cell's efficiency against the film's thickness, with two passes of the light and a perfect absorber's dark current.

#### Error bars

Each value was found again from the coarser mesh's spectrum, and with the gap raised by its own error bar. Its error bar is the root of the sum of the two changes' squares. That covers the sampling of the Brillouin zone alone, and not along a₂ and a₃, where both meshes have the same count. The last column has each value with r²SCAN+rVV10's own gap, and so shows how much it hangs on the functional. Neither covers excitons, local fields or the lattice's motion.

|  | Finer mesh | Coarser mesh | Gap raised by its error bar | ± | With no shift |
| --- | --- | --- | --- | --- | --- |
| Mean electronic permittivity after the shift | 3.113 | 3.047 | 3.113 | 0.066 | 3.392 |
| Least principal permittivity | 3.072 | 3.016 | 3.072 | 0.057 | 3.340 |
| Greatest principal permittivity | 3.166 | 3.090 | 3.166 | 0.076 | 3.460 |
| Mean index at 589 nm | 1.8144 | 1.7930 | 1.8143 | 0.0213 | 1.9332 |
| Birefringence at 589 nm without local fields | 0.0334 | 0.0272 | 0.0334 | 0.0062 | 0.0494 |
| Abbe number | 20.4 | 21.0 | 20.4 | 0.7 | 10.5 |
| Energy at which absorption first reaches 1 per µm (eV) | 4.096 | 4.102 | 4.097 | 0.005 | 3.139 |
| Absorption 0.5 eV above the least direct gap (1/µm) | 3.63 | 3.64 | 3.65 | 0.01 | 2.81 |
| Absorption 1 eV above the least direct gap (1/µm) | 19.86 | 13.71 | 19.80 | 6.15 | 15.46 |
| Ideal solar efficiency of a 500 nm film (%) | 0.02 | 0.02 | 0.02 | 0.00 | 3.07 |
| Ideal solar efficiency of a 2 µm film (%) | 0.06 | 0.07 | 0.06 | 0.00 | 3.92 |
| Solar limit of a perfect absorber with the same gap (%) | 0.32 | 0.32 | 0.32 | 0.00 | 6.98 |
| Reflectance at 589 nm (%) | 8.37 | 8.06 | 8.37 | 0.31 | 10.12 |

The error bar of HSE06's gaps is the 0.0003 eV between its two meshes, and covers the mesh alone.

### Means over the orderings

The weights are scaled to add to one: 0.559, 0.265 and 0.175. The spread is the weighted standard deviation, and the error bar is the weighted mean of the orderings' own.

|  | F3-315 (P1) | F3-168 (P1) | F3-652 (P1) | Weighted mean | Spread |
| --- | --- | --- | --- | --- | --- |
| Gap in r²SCAN+rVV10 (eV) | 3.04 | 2.85 | 2.81 | 2.95 | 0.10 |
| Least direct gap in r²SCAN+rVV10 (eV) | 3.04 | 2.85 | 2.81 | 2.95 | 0.10 |
| Gap in HSE06 (eV) | 3.98 | 3.77 | 3.78 | 3.89 ± 0.01 | 0.10 |
| Least direct gap after the shift (eV) | 3.98 | 3.78 | 3.78 | 3.89 ± 0.01 | 0.10 |
| Change of the gap by spin–orbit coupling (eV) | -0.05 | -0.05 | -0.09 | -0.06 | 0.01 |
| Gap in HSE06 with r²SCAN's spin–orbit change (eV) | 3.92 | 3.72 | 3.69 | 3.83 ± 0.01 | 0.11 |
| Mean electronic permittivity after the shift | 3.10 | 3.10 | 3.11 | 3.10 ± 0.04 | 0.01 |
| Most that the missing bands could add to it, by the sum rule | 0.09 | 0.10 | 0.10 | 0.10 | 0.00 |
| Least principal permittivity | 3.05 | 3.04 | 3.07 | 3.05 ± 0.04 | 0.01 |
| Greatest principal permittivity | 3.16 | 3.16 | 3.17 | 3.16 ± 0.05 | 0.00 |
| Mean permittivity with no shift | 3.36 | 3.36 | 3.39 | 3.37 | 0.01 |
| Mean index at 589 nm | 1.810 | 1.812 | 1.814 | 1.811 ± 0.014 | 0.002 |
| Birefringence at 589 nm without local fields | 0.042 | 0.045 | 0.033 | 0.041 ± 0.002 | 0.004 |
| Abbe number | 20 | 20 | 20 | 20 ± 1 | 0 |
| Energy at which absorption first reaches 1 per µm (eV) | 4.02 | 3.88 | 4.10 | 4.00 ± 0.01 | 0.08 |
| Absorption 0.5 eV above the least direct gap (1/µm) | 37.6 | 12.9 | 3.6 | 25.1 ± 0.6 | 14.4 |
| Absorption 1 eV above the least direct gap (1/µm) | 15.5 | 18.5 | 19.9 | 17.1 ± 1.9 | 1.8 |
| Exciton's radius in the hydrogen model (Å) | 0.2 | 0.2 | 0.1 | 0.2 | 0.1 |
| Ideal solar efficiency of a 500 nm film (%) | 0.0 | 0.1 | 0.0 | 0.0 ± 0.1 | 0.1 |
| Ideal solar efficiency of a 2 µm film (%) | 0.0 | 0.3 | 0.1 | 0.1 ± 0.1 | 0.1 |
| Solar limit of a perfect absorber with the same gap (%) | 0.0 | 0.3 | 0.3 | 0.2 ± 0.1 | 0.2 |
| Reflectance at 589 nm (%) | 8.3 | 8.3 | 8.4 | 8.3 ± 0.2 | 0.0 |

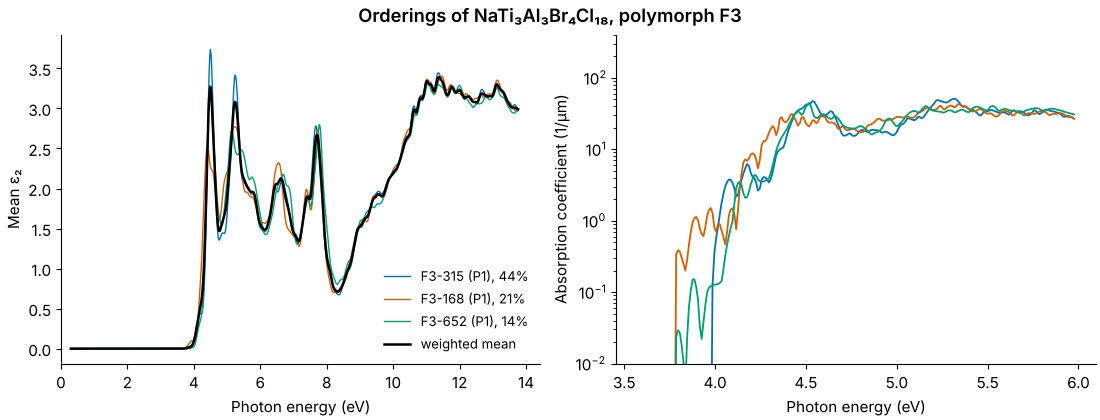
The mean ε₂ of each ordering, with the weight that it stands for at 300 K, and their weighted mean, smoothed by 0.05 eV (left), and each one's absorption near its edge (right). Any shift is each ordering's own.

### Limits

The shift rests on HSE06. Another hybrid can give another gap, which the error bars don't cover.

The exciton's radius is too small for the hydrogen model, so its binding is only a rough size.

Local fields differ between the axes, so they can change the birefringence by far more than its error bar here. A self-consistent response to a field includes them, and this spectrum doesn't.



Further known sources of error: the limited number of empty bands.

## Carrier masses

The bands are VASP's, in r²SCAN, with a Hubbard U where the polymorph has one.

### Carrier masses of NaTi3Al3Br4Cl18 (F3)

The values are means over the orderings F3-1 (2%), F3-315 (44%) and F3-168 (21%), by the shares that they stand for at 300 K. The other 34% of the polymorph is left out, and may differ. Each is treated as a perfect crystal, so the scattering by disorder among them is left out.

### Ordering F3-1

#### The bands

The cell, in Å, is the one relaxed in r²SCAN+rVV10, with 58 atoms. Tensors below are in its Cartesian frame, directions in square brackets are the nearest short multiples of its vectors, within 8°, and k-points are fractions of its reciprocal vectors.

```
    9.3099     0.0102     0.0063
    1.6141    13.2128     0.0048
    3.9637     4.9278    14.1427
```

The density was found in r²SCAN without spin–orbit coupling, in VASP, with plane waves to 500 eV on a 3×2×2 mesh. rVV10, which serves the forces, is left out.

VASP printed these iterations, with the energy, its change and the residuals:

```
       N       E                     dE             d eps       ncg     rms          rms(c)
DAV:   1    -0.563165204610E+03   -0.56317E+03   -0.96692E+00  6585   0.138E+01    0.713E+00
DAV:   2    -0.562994875544E+03    0.17033E+00   -0.16197E+00  7860   0.121E+01    0.539E+00
DAV:   3    -0.562725587457E+03    0.26929E+00   -0.34925E-01  7860   0.743E+00    0.342E+00
DAV:   4    -0.562721487934E+03    0.40995E-02   -0.15239E-01  8040   0.203E+00    0.622E-01
DAV:   5    -0.562720589551E+03    0.89838E-03   -0.41132E-02  7800   0.137E+00    0.544E-01
DAV:   6    -0.562716756490E+03    0.38331E-02   -0.49518E-03  7635   0.631E-01    0.321E-01
DAV:   7    -0.562716543278E+03    0.21321E-03   -0.27900E-03  7635   0.163E-01    0.106E-01
DAV:   8    -0.562716535682E+03    0.75960E-05   -0.14456E-04  4005   0.909E-02    0.612E-02
DAV:   9    -0.562716515990E+03    0.19691E-04   -0.64821E-05  3375   0.980E-02    0.310E-02
DAV:  10    -0.562716511088E+03    0.49025E-05   -0.76144E-05  3195   0.508E-02
   1 F= -.56271651E+03 E0= -.56271651E+03  d E =-.323844E-26
```

Transport needs the bands' slopes within a few kT of each edge, which a uniform mesh smooths over where a valley is narrow. So the levels were found on a 6×4×4 mesh. No band bends sharply enough near an edge to need a finer spacing there. The mesh has 52 distinct k-points. 43 valence and 28 conduction bands come within 1.2 eV of the edges, and BoltzTraP2 fitted each by a Fourier series that reaches 104 Å in real space. The density, the levels and the fit took 4684 s on 60 CPUs (AMD EPYC).

These are the levels in eV that VASP returned at those k-points, beginning with the nearest to either edge. V1 is the highest valence level and C1 the lowest conduction level.

| k | V3 | V2 | V1 | C1 | C2 | C3 |
| --- | --- | --- | --- | --- | --- | --- |
| (0, 0.5, 0.5) | −1.1207 | −1.0359 | −0.8585 | 2.0584 | 2.0808 | 2.1334 |
| (0.5, 0, 0) | −1.1059 | −1.0219 | −0.9169 | 2.0526 | 2.0673 | 2.1277 |
| (0.5, 0, 0.25) | −1.1069 | −1.0235 | −0.9166 | 2.0528 | 2.0673 | 2.1278 |
| (0.333, 0, 0) | −1.1090 | −1.0244 | −0.9033 | 2.0531 | 2.0692 | 2.1292 |
| (0.5, 0, 0.5) | −1.1076 | −1.0249 | −0.9164 | 2.0531 | 2.0672 | 2.1279 |
| (0, 0.5, 0.25) | −1.1163 | −1.0385 | −0.8591 | 2.0584 | 2.0807 | 2.1332 |
| (0.333, 0, −0.25) | −1.1108 | −1.0246 | −0.9035 | 2.0533 | 2.0693 | 2.1295 |
| (0.333, 0, 0.25) | −1.1096 | −1.0265 | −0.9026 | 2.0534 | 2.0691 | 2.1293 |
| (0.333, 0, 0.5) | −1.1107 | −1.0266 | −0.9028 | 2.0536 | 2.0692 | 2.1295 |
| (0, 0.5, 0) | −1.1116 | −1.0414 | −0.8596 | 2.0585 | 2.0806 | 2.1330 |
| (0.333, 0.25, 0) | −1.1110 | −1.0292 | −0.8997 | 2.0539 | 2.0708 | 2.1298 |
| (0.333, 0.25, 0.25) | −1.1123 | −1.0298 | −0.8990 | 2.0540 | 2.0706 | 2.1300 |
| (0.333, 0.25, −0.25) | −1.1122 | −1.0289 | −0.8999 | 2.0540 | 2.0710 | 2.1298 |
| (0.333, 0.25, 0.5) | −1.1125 | −1.0296 | −0.8993 | 2.0541 | 2.0708 | 2.1300 |
| (0.5, 0.25, 0) | −1.1051 | −1.0253 | −0.9120 | 2.0541 | 2.0684 | 2.1280 |
| (0.5, 0.25, 0.25) | −1.1067 | −1.0257 | −0.9119 | 2.0541 | 2.0683 | 2.1283 |
| (0.5, 0.25, −0.25) | −1.1056 | −1.0267 | −0.9117 | 2.0543 | 2.0684 | 2.1281 |
| (0.5, 0.25, 0.5) | −1.1069 | −1.0270 | −0.9116 | 2.0544 | 2.0683 | 2.1284 |
| (0.167, 0, 0) | −1.1076 | −1.0295 | −0.8800 | 2.0547 | 2.0726 | 2.1323 |
| (0.167, 0, −0.25) | −1.1117 | −1.0293 | −0.8803 | 2.0548 | 2.0729 | 2.1326 |
| (0.167, 0, 0.25) | −1.1095 | −1.0309 | −0.8795 | 2.0549 | 2.0726 | 2.1324 |
| (0.167, 0, 0.5) | −1.1127 | −1.0307 | −0.8798 | 2.0550 | 2.0729 | 2.1327 |
| (0.333, −0.25, 0) | −1.1093 | −1.0254 | −0.8969 | 2.0554 | 2.0707 | 2.1289 |
| (0.333, −0.25, −0.25) | −1.1104 | −1.0242 | −0.8971 | 2.0554 | 2.0708 | 2.1293 |
| (0.5, 0.5, 0) | −1.1047 | −1.0281 | −0.9075 | 2.0554 | 2.0698 | 2.1283 |
| (0.5, 0.5, 0.25) | −1.1055 | −1.0288 | −0.9074 | 2.0555 | 2.0697 | 2.1286 |
| (0.167, 0.25, 0) | −1.1131 | −1.0338 | −0.8760 | 2.0556 | 2.0751 | 2.1325 |
| (0.167, 0.25, 0.25) | −1.1147 | −1.0325 | −0.8752 | 2.0556 | 2.0750 | 2.1327 |
| (0.167, 0.25, 0.5) | −1.1178 | −1.0315 | −0.8755 | 2.0556 | 2.0752 | 2.1327 |
| (0.167, 0.25, −0.25) | −1.1171 | −1.0327 | −0.8764 | 2.0556 | 2.0753 | 2.1326 |
| (0.5, 0.5, 0.5) | −1.1062 | −1.0295 | −0.9072 | 2.0556 | 2.0696 | 2.1289 |
| (0, 0, 0) | −1.1056 | −1.0310 | −0.8698 | 2.0557 | 2.0742 | 2.1338 |
| (0.333, −0.25, 0.25) | −1.1096 | −1.0276 | −0.8960 | 2.0557 | 2.0707 | 2.1291 |
| (0.333, −0.25, 0.5) | −1.1096 | −1.0264 | −0.8963 | 2.0557 | 2.0708 | 2.1296 |
| (0, 0, 0.25) | −1.1093 | −1.0314 | −0.8698 | 2.0558 | 2.0744 | 2.1340 |
| (0, 0, 0.5) | −1.1132 | −1.0318 | −0.8698 | 2.0559 | 2.0746 | 2.1342 |
| (0.333, 0.5, −0.25) | −1.1107 | −1.0285 | −0.8938 | 2.0559 | 2.0728 | 2.1296 |
| (0.333, 0.5, 0) | −1.1099 | −1.0297 | −0.8936 | 2.0560 | 2.0727 | 2.1294 |
| (0.333, 0.5, 0.25) | −1.1103 | −1.0309 | −0.8929 | 2.0561 | 2.0726 | 2.1298 |
| (0.333, 0.5, 0.5) | −1.1106 | −1.0296 | −0.8931 | 2.0561 | 2.0726 | 2.1300 |
| (0.167, −0.25, −0.25) | −1.1135 | −1.0295 | −0.8736 | 2.0568 | 2.0753 | 2.1319 |
| (0.167, −0.25, 0) | −1.1098 | −1.0320 | −0.8736 | 2.0569 | 2.0751 | 2.1316 |
| (0.167, −0.25, 0.5) | −1.1142 | −1.0313 | −0.8729 | 2.0570 | 2.0754 | 2.1322 |
| (0, 0.25, 0.25) | −1.1133 | −1.0332 | −0.8640 | 2.0571 | 2.0773 | 2.1336 |
| (0.167, −0.25, 0.25) | −1.1111 | −1.0338 | −0.8729 | 2.0571 | 2.0752 | 2.1318 |
| (0, 0.25, 0) | −1.1094 | −1.0365 | −0.8645 | 2.0572 | 2.0772 | 2.1334 |
| (0, 0.25, 0.5) | −1.1169 | −1.0334 | −0.8640 | 2.0572 | 2.0775 | 2.1338 |
| (0, 0.25, −0.25) | −1.1125 | −1.0365 | −0.8644 | 2.0573 | 2.0774 | 2.1336 |
| (0.167, 0.5, −0.25) | −1.1184 | −1.0328 | −0.8699 | 2.0574 | 2.0783 | 2.1319 |
| (0.167, 0.5, 0.5) | −1.1194 | −1.0326 | −0.8690 | 2.0575 | 2.0782 | 2.1323 |
| (0.167, 0.5, 0) | −1.1138 | −1.0360 | −0.8700 | 2.0576 | 2.0781 | 2.1318 |
| (0.167, 0.5, 0.25) | −1.1154 | −1.0358 | −0.8690 | 2.0576 | 2.0781 | 2.1321 |

BoltzTraP2 returned −0.8585 eV for the valence band's top and 2.0526 eV for the conduction band's bottom. Their difference is a gap of 2.911 eV, against 2.909 eV in the run that relaxed the cell, which had rVV10 and other settings. A semilocal gap is too narrow, and a hybrid functional widens it by mixing in exact exchange. In separate runs in our DFT code, the dielectric-dependent hybrid of r²SCAN made this state's gap 2.819 eV wider than r²SCAN did, so for transport the two sides were moved that much further apart. That matters only for carriers that heat excites across it, and leaves the masses as they are.

A series can swing between its points, so 40 further k-points beside the edges were calculated and kept out of the fit:

| k | V1 calculated | V1 fitted | C1 calculated | C1 fitted |
| --- | --- | --- | --- | --- |
| (0.012, 0.243, 0.261) | −0.8644 | −0.8643 | 2.0570 | 2.0570 |
| (0.009, 0.289, 0.222) | −0.8629 | −0.8629 | 2.0574 | 2.0574 |
| (−0.032, 0.274, 0.321) | −0.8633 | −0.8633 | 2.0574 | 2.0574 |
| (−0.059, 0.352, 0.193) | −0.8623 | −0.8622 | 2.0580 | 2.0579 |
| (0.012, 0.243, −0.489) | −0.8644 | −0.8644 | 2.0570 | 2.0571 |
| (0.009, 0.289, 0.472) | −0.8627 | −0.8627 | 2.0574 | 2.0574 |
| (−0.032, 0.274, −0.429) | −0.8633 | −0.8633 | 2.0575 | 2.0575 |
| (−0.059, 0.352, 0.443) | −0.8617 | −0.8617 | 2.0580 | 2.0580 |
| (0.012, 0.493, 0.011) | −0.8596 | −0.8597 | 2.0585 | 2.0585 |
| (0.009, −0.461, −0.028) | −0.8597 | −0.8597 | 2.0585 | 2.0585 |
| (−0.032, −0.476, 0.071) | −0.8601 | −0.8601 | 2.0584 | 2.0584 |
| (−0.059, −0.398, −0.057) | −0.8620 | −0.8620 | 2.0580 | 2.0580 |
| (0.012, 0.493, 0.261) | −0.8590 | −0.8591 | 2.0584 | 2.0584 |
| (0.009, −0.461, 0.222) | −0.8593 | −0.8594 | 2.0584 | 2.0584 |
| (−0.032, −0.476, 0.321) | −0.8595 | −0.8595 | 2.0583 | 2.0583 |
| (−0.059, −0.398, 0.193) | −0.8621 | −0.8622 | 2.0579 | 2.0579 |
| (0.012, 0.493, −0.489) | −0.8586 | −0.8586 | 2.0583 | 2.0584 |
| (0.009, −0.461, 0.472) | −0.8587 | −0.8587 | 2.0583 | 2.0584 |
| (−0.032, −0.476, −0.429) | −0.8590 | −0.8590 | 2.0583 | 2.0583 |
| (−0.059, −0.398, 0.443) | −0.8614 | −0.8614 | 2.0578 | 2.0579 |
| (0.345, −0.007, 0.011) | −0.9048 | −0.9048 | 2.0531 | 2.0531 |
| (0.342, 0.039, −0.028) | −0.9048 | −0.9047 | 2.0530 | 2.0529 |
| (0.301, 0.024, 0.071) | −0.8987 | −0.8987 | 2.0533 | 2.0533 |
| (0.274, 0.102, −0.057) | −0.8948 | −0.8947 | 2.0535 | 2.0535 |
| (0.345, −0.007, 0.261) | −0.9041 | −0.9041 | 2.0534 | 2.0534 |
| (0.342, 0.039, 0.222) | −0.9041 | −0.9040 | 2.0531 | 2.0531 |
| (0.301, 0.024, 0.321) | −0.8981 | −0.8981 | 2.0536 | 2.0536 |
| (0.274, 0.102, 0.193) | −0.8940 | −0.8940 | 2.0536 | 2.0536 |
| (0.345, −0.007, −0.489) | −0.9043 | −0.9044 | 2.0535 | 2.0536 |
| (0.342, 0.039, 0.472) | −0.9041 | −0.9041 | 2.0534 | 2.0534 |
| (0.301, 0.024, −0.429) | −0.8987 | −0.8987 | 2.0536 | 2.0537 |
| (0.274, 0.102, 0.443) | −0.8941 | −0.8941 | 2.0538 | 2.0538 |
| (−0.488, −0.007, 0.011) | −0.9168 | −0.9168 | 2.0526 | 2.0526 |
| (−0.491, 0.039, −0.028) | −0.9167 | −0.9167 | 2.0526 | 2.0527 |
| (0.468, 0.024, 0.071) | −0.9163 | −0.9162 | 2.0526 | 2.0526 |
| (0.441, 0.102, −0.057) | −0.9144 | −0.9143 | 2.0528 | 2.0528 |
| (−0.488, −0.007, 0.261) | −0.9166 | −0.9165 | 2.0528 | 2.0528 |
| (−0.491, 0.039, 0.222) | −0.9165 | −0.9165 | 2.0528 | 2.0528 |
| (0.468, 0.024, 0.321) | −0.9158 | −0.9158 | 2.0529 | 2.0529 |
| (0.441, 0.102, 0.193) | −0.9141 | −0.9140 | 2.0528 | 2.0528 |

Over all the bands, weighted by how near each level is to its edge, the root mean square miss is 0.2 meV. The series doesn't overshoot the calculated edges.

#### Valleys and band edges

A valley is a minimum of a band's distance from the gap. Minima with a barrier of under 15 meV between them count as one valley, which is placed at a point of symmetry if it holds one, and its depth is that of its lowest point. These lie within 0.3 eV of their edge. Copies are those that symmetry makes, less any that are joined in that way, and more copies or bands hold more carriers at the same energy.

| Carriers | k | Depth (eV) | Copies | Bands |
| --- | --- | --- | --- | --- |
| holes | (0, 0.5, 0.5) | 0.000 | 1 | 1 |
| holes | (0.5, 0, 0) | 0.163 | 1 | 1 |
| holes | (0.5, 0.5, 0) | 0.246 | 1 | 2 |
| holes | (0, 0, 0) | 0.291 | 1 | 1 |
| electrons | (0.5, 0, 0) | 0.000 | 1 | 1 |
| electrons | (0.5, 0, 0.5) | 0.015 | 1 | 1 |
| electrons | (0.5, 0, 0) | 0.075 | 1 | 1 |
| electrons | (0.5, 0.5, 0.5) | 0.089 | 1 | 1 |

The highest valence band is 0.06 eV wide among the calculated points, and the lowest conduction band 0.01 eV.

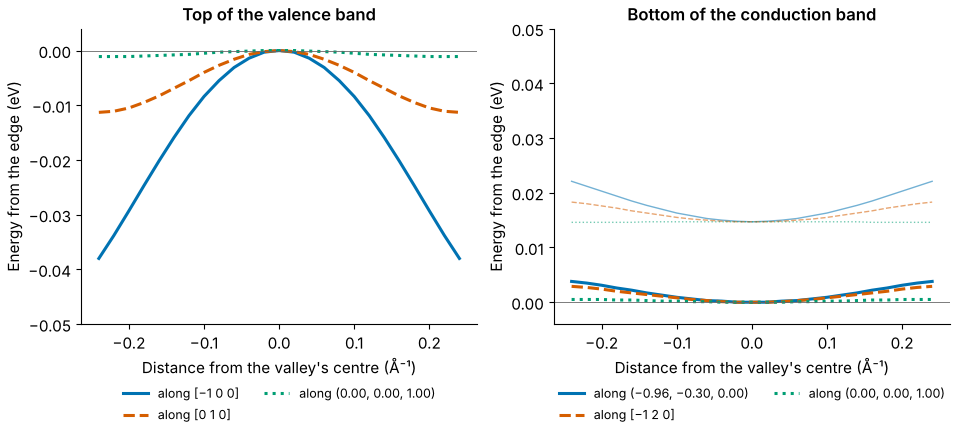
The interpolated bands of ordering F3-1 of NaTi3Al3Br4Cl18 (F3) near each edge, in r²SCAN, along the three principal axes of that side's conductivity. Thick lines are the band at the edge, and thin ones any of the next three that come into view. The two panels have their own scales.

The band at the holes' edge, in eV from that edge, through k = (0, 0.5, 0.5):

| Distance (Å⁻¹) | Along [−1 0 0] | Along [0 1 0] | Along (0.00, 0.00, 1.00) |
| --- | --- | --- | --- |
| −0.24 | −0.0380 | −0.0113 | −0.0011 |
| −0.22 | −0.0338 | −0.0111 | −0.0011 |
| −0.20 | −0.0293 | −0.0105 | −0.0011 |
| −0.18 | −0.0247 | −0.0095 | −0.0010 |
| −0.16 | −0.0202 | −0.0083 | −0.0009 |
| −0.14 | −0.0159 | −0.0069 | −0.0008 |
| −0.12 | −0.0119 | −0.0055 | −0.0007 |
| −0.10 | −0.0084 | −0.0040 | −0.0005 |
| −0.08 | −0.0055 | −0.0027 | −0.0003 |
| −0.06 | −0.0031 | −0.0016 | −0.0002 |
| −0.04 | −0.0014 | −0.0007 | −0.0001 |
| −0.02 | −0.0003 | −0.0002 | 0.0000 |
| 0.00 | 0.0000 | 0.0000 | 0.0000 |
| 0.02 | −0.0003 | −0.0002 | 0.0000 |
| 0.04 | −0.0014 | −0.0007 | −0.0001 |
| 0.06 | −0.0031 | −0.0016 | −0.0002 |
| 0.08 | −0.0055 | −0.0027 | −0.0003 |
| 0.10 | −0.0084 | −0.0040 | −0.0005 |
| 0.12 | −0.0119 | −0.0055 | −0.0007 |
| 0.14 | −0.0159 | −0.0069 | −0.0008 |
| 0.16 | −0.0202 | −0.0083 | −0.0009 |
| 0.18 | −0.0247 | −0.0095 | −0.0010 |
| 0.20 | −0.0293 | −0.0105 | −0.0011 |
| 0.22 | −0.0338 | −0.0111 | −0.0011 |
| 0.24 | −0.0380 | −0.0113 | −0.0011 |

Its rise is its mean move away from the gap at ±0.04 Å⁻¹, and a parabola has m/mₑ = 3.81 eV Å² × k² over that rise. These masses are the fitted series' at this one point, and the next section's average over all the warm carriers.

| Along | Rise (meV) | Mass (mₑ) |
| --- | --- | --- |
| [−1 0 0] | 1.40 | 4.4 |
| [0 1 0] | 0.70 | 8.7 |
| (0.00, 0.00, 1.00) | 0.10 | flat |

The band at the electrons' edge, in eV from that edge, through k = (0.5, 0, 0):

| Distance (Å⁻¹) | Along (−0.96, −0.30, 0.00) | Along [−1 2 0] | Along (0.00, 0.00, 1.00) |
| --- | --- | --- | --- |
| −0.24 | 0.0038 | 0.0029 | 0.0005 |
| −0.22 | 0.0035 | 0.0027 | 0.0005 |
| −0.20 | 0.0031 | 0.0024 | 0.0005 |
| −0.18 | 0.0026 | 0.0020 | 0.0004 |
| −0.16 | 0.0022 | 0.0017 | 0.0004 |
| −0.14 | 0.0017 | 0.0014 | 0.0003 |
| −0.12 | 0.0013 | 0.0011 | 0.0002 |
| −0.10 | 0.0009 | 0.0008 | 0.0002 |
| −0.08 | 0.0006 | 0.0005 | 0.0001 |
| −0.06 | 0.0003 | 0.0003 | 0.0001 |
| −0.04 | 0.0002 | 0.0001 | 0.0000 |
| −0.02 | 0.0000 | 0.0000 | 0.0000 |
| 0.00 | 0.0000 | 0.0000 | 0.0000 |
| 0.02 | 0.0000 | 0.0000 | 0.0000 |
| 0.04 | 0.0002 | 0.0001 | 0.0000 |
| 0.06 | 0.0003 | 0.0003 | 0.0001 |
| 0.08 | 0.0006 | 0.0005 | 0.0001 |
| 0.10 | 0.0009 | 0.0008 | 0.0002 |
| 0.12 | 0.0013 | 0.0011 | 0.0002 |
| 0.14 | 0.0017 | 0.0014 | 0.0003 |
| 0.16 | 0.0022 | 0.0017 | 0.0004 |
| 0.18 | 0.0026 | 0.0020 | 0.0004 |
| 0.20 | 0.0031 | 0.0024 | 0.0005 |
| 0.22 | 0.0035 | 0.0027 | 0.0005 |
| 0.24 | 0.0038 | 0.0029 | 0.0005 |

Its rises and masses are found in the same way.

| Along | Rise (meV) | Mass (mₑ) |
| --- | --- | --- |
| (−0.96, −0.30, 0.00) | 0.20 | flat |
| [−1 2 0] | 0.10 | flat |
| (0.00, 0.00, 1.00) | 0.00 | flat |

#### Effective masses

The mass that counts for conduction averages over every valley and band that the carriers occupy. With one time τ between collisions, σ = ne²τ/m, so the calculated σ/τ and n give the tensor 1/m without any knowledge of τ.

For holes at 300 K, BoltzTraP2 returned these densities and conductivities, with σ/τ in 10¹⁶ S/(m s):

| Fermi level into the band (eV) | Holes per cm³ | xx | xy | xz | yy | yz | zz |
| --- | --- | --- | --- | --- | --- | --- | --- |
| −0.270 | 1.38×10¹⁶ | 0.0041 | 0.0000 | 0.0000 | 0.0005 | 0.0000 | 0.0000 |
| −0.250 | 2.98×10¹⁶ | 0.0089 | 0.0000 | 0.0000 | 0.0010 | 0.0000 | 0.0000 |
| −0.230 | 6.46×10¹⁶ | 0.0194 | 0.0001 | 0.0000 | 0.0022 | 0.0000 | 0.0000 |
| −0.210 | 1.40×10¹⁷ | 0.0420 | 0.0002 | 0.0001 | 0.0048 | 0.0000 | 0.0001 |
| −0.190 | 3.04×10¹⁷ | 0.0911 | 0.0004 | 0.0001 | 0.0104 | 0.0000 | 0.0001 |
| −0.170 | 6.58×10¹⁷ | 0.1973 | 0.0009 | 0.0002 | 0.0225 | 0.0001 | 0.0002 |
| −0.150 | 1.42×10¹⁸ | 0.4271 | 0.0020 | 0.0005 | 0.0487 | 0.0001 | 0.0005 |
| −0.130 | 3.08×10¹⁸ | 0.9229 | 0.0042 | 0.0011 | 0.1052 | 0.0003 | 0.0011 |
| −0.110 | 6.65×10¹⁸ | 1.9874 | 0.0092 | 0.0024 | 0.2260 | 0.0006 | 0.0024 |
| −0.090 | 1.43×10¹⁹ | 4.2476 | 0.0200 | 0.0052 | 0.4811 | 0.0012 | 0.0050 |
| −0.070 | 3.04×10¹⁹ | 8.9343 | 0.0434 | 0.0108 | 1.0031 | 0.0026 | 0.0105 |
| −0.050 | 6.32×10¹⁹ | 18.1849 | 0.0938 | 0.0216 | 2.0060 | 0.0052 | 0.0211 |

Between those rows, the 1.0×10¹⁷ holes per cm³ of a net doping of 10¹⁷ have this σ/τ, in the same unit:

```
    0.030002     0.000137     0.000037
    0.000137     0.003425     0.000009
    0.000037     0.000009     0.000036
```

Dividing by ne²/mₑ = 0.2818, also in that unit, gives 1/m in 1/mₑ:

```
    0.10647     0.00049     0.00013
    0.00049     0.01215     0.00003
    0.00013     0.00003     0.00013
```

Its principal masses are 9.4 along [1 0 0], over 30 along [0 1 0] and over 30 along (0.00, 0.00, 1.00). The conductivity mass of grains side by side is their harmonic mean, 25.3 mₑ. The Fermi level lies 0.219 eV from the edge, inside the gap, where one parabolic band of free electrons would hold 5.31×10¹⁵ per cm³. The density-of-states mass is therefore (1.00×10¹⁷/5.31×10¹⁵)^(2/3) = 7.08 mₑ.

With four different tenths of the k-points left out of the fit, though never the two at the edges, the conductivity mass is 25.24, 25.27, 25.28 and 25.26. Its largest change, 0.028 mₑ, is taken as the error from the sampling.

For electrons at 300 K, BoltzTraP2 returned these densities and conductivities, with σ/τ in 10¹⁶ S/(m s):

| Fermi level into the band (eV) | Electrons per cm³ | xx | xy | xz | yy | yz | zz |
| --- | --- | --- | --- | --- | --- | --- | --- |
| −0.310 | 1.02×10¹⁶ | 0.0001 | 0.0000 | 0.0000 | 0.0000 | 0.0000 | 0.0000 |
| −0.290 | 2.21×10¹⁶ | 0.0001 | 0.0000 | 0.0000 | 0.0001 | 0.0000 | 0.0000 |
| −0.270 | 4.78×10¹⁶ | 0.0003 | 0.0000 | 0.0000 | 0.0002 | 0.0000 | 0.0000 |
| −0.250 | 1.04×10¹⁷ | 0.0006 | 0.0001 | 0.0000 | 0.0004 | 0.0000 | 0.0000 |
| −0.230 | 2.25×10¹⁷ | 0.0012 | 0.0001 | 0.0000 | 0.0009 | 0.0000 | 0.0000 |
| −0.210 | 4.87×10¹⁷ | 0.0026 | 0.0002 | 0.0000 | 0.0019 | 0.0000 | 0.0000 |
| −0.190 | 1.06×10¹⁸ | 0.0056 | 0.0005 | 0.0000 | 0.0041 | 0.0000 | 0.0000 |
| −0.170 | 2.29×10¹⁸ | 0.0122 | 0.0011 | 0.0000 | 0.0089 | 0.0000 | 0.0001 |
| −0.150 | 4.95×10¹⁸ | 0.0263 | 0.0024 | 0.0000 | 0.0192 | 0.0000 | 0.0002 |
| −0.130 | 1.07×10¹⁹ | 0.0568 | 0.0052 | 0.0000 | 0.0415 | 0.0000 | 0.0004 |
| −0.110 | 2.31×10¹⁹ | 0.1222 | 0.0112 | 0.0001 | 0.0891 | 0.0001 | 0.0008 |
| −0.090 | 4.94×10¹⁹ | 0.2603 | 0.0238 | 0.0002 | 0.1894 | 0.0002 | 0.0017 |

Between those rows, the 1.0×10¹⁷ electrons per cm³ of a net doping of 10¹⁷ have this σ/τ, in the same unit:

```
    0.000532     0.000049     0.000000
    0.000049     0.000389     0.000000
    0.000000     0.000000     0.000004
```

Dividing by ne²/mₑ = 0.2818, also in that unit, gives 1/m in 1/mₑ:

```
    0.00189     0.00017     0.00000
    0.00017     0.00138     0.00000
    0.00000     0.00000     0.00001
```

Its principal masses are over 30 along (0.96, 0.30, 0.00), over 30 along [−1 2 0] and over 30 along (0.00, 0.00, 1.00). The conductivity mass of grains side by side is their harmonic mean, 914 mₑ, which says only that the band is flat and its carriers are localised. The Fermi level lies 0.251 eV from the edge, inside the gap, where one parabolic band of free electrons would hold 1.53×10¹⁵ per cm³. The density-of-states mass is therefore (1.00×10¹⁷/1.53×10¹⁵)^(2/3) = 16.2 mₑ.

With four different tenths of the k-points left out of the fit, though never the two at the edges, the conductivity mass is 916.0, 917.0, 928.8 and 916.5. Its largest change, 14 mₑ, is taken as the error from the sampling. BoltzTraP2's four fits and sums, for both carriers, took 13 s on 4 CPUs (AMD EPYC).

Hotter carriers reach further from the edge, where a band is no longer a parabola and other valleys begin:

| Carriers | T (K) | Lightest | Middle | Heaviest | Conductivity mass | Density-of-states mass |
| --- | --- | --- | --- | --- | --- | --- |
| holes | 300 | 9.39 | over 30 | over 30 | 25.3 | 7.08 |
| holes | 600 | 18.3 | over 30 | over 30 | over 30 | 4.88 |
| holes | 900 | over 30 | over 30 | over 30 | over 30 | 4.13 |
| electrons | 300 | over 30 | over 30 | over 30 | over 30 | 16.2 |
| electrons | 600 | over 30 | over 30 | over 30 | over 30 | 10.2 |
| electrons | 900 | over 30 | over 30 | over 30 | over 30 | 7.78 |

#### The undoped crystal

A band holds carriers as N = 2(m kT/2πħ²)^(3/2) levels at its edge would, with m the density-of-states mass above. Heat then excites nᵢ = √(N_c N_v) exp(−E_g/2kT) of each kind. The gap is 2.911 + 2.819 = 5.730 eV, with the correction from the dielectric-dependent hybrid of r²SCAN, and is kept at its value for atoms at rest. Hybrids differ in how much exact exchange they mix in, and so in the gap. In the calculation of this polymorph's optics, HSE06 widens it by 3.886 − 2.947 = 0.939 eV. That would multiply nᵢ at 300 K by exp((2.819 − 0.939) eV/2kT), which is about 6.2×10¹⁵, and shows how uncertain nᵢ is.

| T (K) | N_c (per cm³) | N_v (per cm³) | E_g/2kT | nᵢ (per cm³) | Fermi level above the valence top (eV) |
| --- | --- | --- | --- | --- | --- |
| 300 | 1.64×10²¹ | 4.72×10²⁰ | 110.83 | 6.52×10⁻²⁸ | 2.849 |
| 600 | 2.31×10²¹ | 7.65×10²⁰ | 55.41 | 0.00114 | 2.836 |
| 900 | 2.83×10²¹ | 1.10×10²¹ | 36.94 | 1.59×10⁵ | 2.828 |

### Ordering F3-315

#### The bands

The cell, in Å, is the one relaxed in r²SCAN+rVV10, with 58 atoms. Tensors below are in its Cartesian frame, directions in square brackets are the nearest short multiples of its vectors, within 8°, and k-points are fractions of its reciprocal vectors.

```
    9.3142     0.0214     0.1055
    1.5843    13.2838     0.0775
    4.0217     5.0131    14.2357
```

The density was found in r²SCAN without spin–orbit coupling, in VASP, with plane waves to 500 eV on a 3×2×2 mesh. rVV10, which serves the forces, is left out.

VASP printed these iterations, with the energy, its change and the residuals:

```
       N       E                     dE             d eps       ncg     rms          rms(c)
DAV:   1    -0.563006480743E+03   -0.56301E+03   -0.95642E+00  6270   0.129E+01    0.682E+00
DAV:   2    -0.562878449885E+03    0.12803E+00   -0.14514E+00  7785   0.107E+01    0.511E+00
DAV:   3    -0.562677079523E+03    0.20137E+00   -0.30220E-01  7875   0.645E+00    0.341E+00
DAV:   4    -0.562670865804E+03    0.62137E-02   -0.14896E-01  8010   0.192E+00    0.537E-01
DAV:   5    -0.562670045413E+03    0.82039E-03   -0.37756E-02  7950   0.116E+00    0.528E-01
DAV:   6    -0.562667043253E+03    0.30022E-02   -0.46246E-03  7620   0.547E-01    0.336E-01
DAV:   7    -0.562666826585E+03    0.21667E-03   -0.26628E-03  7710   0.148E-01    0.111E-01
DAV:   8    -0.562666804213E+03    0.22372E-04   -0.12692E-04  3405   0.574E-02    0.584E-02
DAV:   9    -0.562666785919E+03    0.18294E-04   -0.69320E-05  2880   0.667E-02    0.137E-02
DAV:  10    -0.562666786277E+03   -0.35745E-06   -0.51695E-05  2880   0.614E-02
   1 F= -.56266679E+03 E0= -.56266679E+03  d E =-.144797E-12
```

Transport needs the bands' slopes within a few kT of each edge, which a uniform mesh smooths over where a valley is narrow. So the levels were found on a 6×4×4 mesh. No band bends sharply enough near an edge to need a finer spacing there. The mesh has 52 distinct k-points. 47 valence and 27 conduction bands come within 1.2 eV of the edges, and BoltzTraP2 fitted each by a Fourier series that reaches 105 Å in real space. The density, the levels and the fit took 3912 s on 60 CPUs (Intel Xeon).

These are the levels in eV that VASP returned at those k-points, beginning with the nearest to either edge. V1 is the highest valence level and C1 the lowest conduction level.

| k | V3 | V2 | V1 | C1 | C2 | C3 |
| --- | --- | --- | --- | --- | --- | --- |
| (0, 0.5, 0.5) | −1.1361 | −1.1200 | −1.0489 | 1.9982 | 2.0166 | 2.0756 |
| (0.5, 0, 0) | −1.1363 | −1.1041 | −1.0911 | 1.9880 | 2.0073 | 2.0747 |
| (0.5, 0, 0.25) | −1.1418 | −1.1059 | −1.0895 | 1.9884 | 2.0072 | 2.0747 |
| (0.5, 0, 0.5) | −1.1457 | −1.1077 | −1.0882 | 1.9888 | 2.0072 | 2.0747 |
| (0.333, 0, 0) | −1.1380 | −1.1108 | −1.0804 | 1.9889 | 2.0089 | 2.0763 |
| (0.333, 0, −0.25) | −1.1452 | −1.1097 | −1.0774 | 1.9891 | 2.0091 | 2.0764 |
| (0.333, 0, 0.25) | −1.1392 | −1.1119 | −1.0810 | 1.9893 | 2.0088 | 2.0762 |
| (0.333, 0, 0.5) | −1.1453 | −1.1110 | −1.0780 | 1.9895 | 2.0089 | 2.0762 |
| (0, 0.25, 0.5) | −1.1346 | −1.1236 | −1.0513 | 1.9950 | 2.0153 | 2.0780 |
| (0, 0.5, 0.25) | −1.1372 | −1.1204 | −1.0515 | 1.9984 | 2.0165 | 2.0753 |
| (0.5, 0.25, 0) | −1.1336 | −1.1095 | −1.0980 | 1.9907 | 2.0068 | 2.0743 |
| (0.167, 0, 0) | −1.1385 | −1.1243 | −1.0634 | 1.9908 | 2.0121 | 2.0790 |
| (0.5, 0.25, 0.25) | −1.1367 | −1.1133 | −1.0996 | 1.9908 | 2.0065 | 2.0747 |
| (0.167, 0, −0.25) | −1.1425 | −1.1215 | −1.0610 | 1.9909 | 2.0123 | 2.0791 |
| (0.333, 0.25, 0) | −1.1373 | −1.1221 | −1.0872 | 1.9909 | 2.0089 | 2.0760 |
| (0.333, 0.25, 0.25) | −1.1358 | −1.1269 | −1.0891 | 1.9909 | 2.0087 | 2.0763 |
| (0.167, 0, 0.25) | −1.1374 | −1.1250 | −1.0629 | 1.9910 | 2.0121 | 2.0788 |
| (0.333, 0.25, −0.25) | −1.1416 | −1.1205 | −1.0868 | 1.9910 | 2.0091 | 2.0759 |
| (0.167, 0, 0.5) | −1.1411 | −1.1222 | −1.0604 | 1.9911 | 2.0124 | 2.0789 |
| (0.333, 0.25, 0.5) | −1.1409 | −1.1244 | −1.0888 | 1.9911 | 2.0088 | 2.0761 |
| (0.5, 0.25, 0.5) | −1.1426 | −1.1127 | −1.0987 | 1.9911 | 2.0065 | 2.0747 |
| (0.5, 0.25, −0.25) | −1.1396 | −1.1097 | −1.0965 | 1.9911 | 2.0068 | 2.0742 |
| (0, 0, 0) | −1.1384 | −1.1328 | −1.0561 | 1.9919 | 2.0136 | 2.0802 |
| (0, 0, 0.25) | −1.1369 | −1.1318 | −1.0545 | 1.9919 | 2.0138 | 2.0801 |
| (0, 0, 0.5) | −1.1357 | −1.1314 | −1.0529 | 1.9920 | 2.0140 | 2.0800 |
| (0, 0.25, 0.25) | −1.1343 | −1.1235 | −1.0531 | 1.9949 | 2.0151 | 2.0780 |
| (0.333, −0.25, 0) | −1.1271 | −1.1115 | −1.0812 | 1.9926 | 2.0088 | 2.0747 |
| (0.333, −0.25, −0.25) | −1.1329 | −1.1132 | −1.0789 | 1.9926 | 2.0088 | 2.0752 |
| (0, 0.25, −0.25) | −1.1360 | −1.1253 | −1.0536 | 1.9951 | 2.0152 | 2.0776 |
| (0.333, −0.25, 0.5) | −1.1351 | −1.1140 | −1.0770 | 1.9930 | 2.0087 | 2.0751 |
| (0.167, 0.25, 0) | −1.1386 | −1.1249 | −1.0678 | 1.9931 | 2.0131 | 2.0777 |
| (0.167, 0.25, 0.25) | −1.1405 | −1.1237 | −1.0667 | 1.9931 | 2.0129 | 2.0779 |
| (0.167, 0.25, 0.5) | −1.1413 | −1.1257 | −1.0658 | 1.9931 | 2.0132 | 2.0777 |
| (0.167, 0.25, −0.25) | −1.1364 | −1.1278 | −1.0667 | 1.9931 | 2.0133 | 2.0775 |
| (0.333, −0.25, 0.25) | −1.1300 | −1.1125 | −1.0788 | 1.9931 | 2.0087 | 2.0746 |
| (0, 0.5, 0) | −1.1384 | −1.1208 | −1.0542 | 1.9985 | 2.0165 | 2.0750 |
| (0.5, 0.5, 0) | −1.1310 | −1.1165 | −1.1078 | 1.9938 | 2.0060 | 2.0737 |
| (0.5, 0.5, 0.25) | −1.1319 | −1.1212 | −1.1092 | 1.9938 | 2.0058 | 2.0740 |
| (0.5, 0.5, 0.5) | −1.1323 | −1.1270 | −1.1102 | 1.9939 | 2.0055 | 2.0744 |
| (0.167, −0.25, −0.25) | −1.1323 | −1.1184 | −1.0580 | 1.9946 | 2.0131 | 2.0768 |
| (0, 0.25, 0) | −1.1360 | −1.1252 | −1.0556 | 1.9951 | 2.0150 | 2.0777 |
| (0.333, 0.5, −0.25) | −1.1341 | −1.1237 | −1.0885 | 1.9947 | 2.0087 | 2.0745 |
| (0.167, −0.25, 0.5) | −1.1332 | −1.1182 | −1.0557 | 1.9949 | 2.0132 | 2.0768 |
| (0.167, −0.25, 0) | −1.1295 | −1.1196 | −1.0609 | 1.9948 | 2.0130 | 2.0764 |
| (0.333, 0.5, 0) | −1.1323 | −1.1193 | −1.0884 | 1.9948 | 2.0088 | 2.0741 |
| (0.333, 0.5, 0.5) | −1.1405 | −1.1225 | −1.0872 | 1.9948 | 2.0085 | 2.0748 |
| (0.333, 0.5, 0.25) | −1.1363 | −1.1196 | −1.0870 | 1.9950 | 2.0085 | 2.0745 |
| (0.167, −0.25, 0.25) | −1.1306 | −1.1191 | −1.0583 | 1.9951 | 2.0130 | 2.0763 |
| (0.167, 0.5, 0.5) | −1.1372 | −1.1197 | −1.0598 | 1.9970 | 2.0140 | 2.0754 |
| (0.167, 0.5, −0.25) | −1.1359 | −1.1209 | −1.0627 | 1.9970 | 2.0141 | 2.0751 |
| (0.167, 0.5, 0) | −1.1345 | −1.1197 | −1.0642 | 1.9972 | 2.0140 | 2.0747 |
| (0.167, 0.5, 0.25) | −1.1354 | −1.1189 | −1.0611 | 1.9973 | 2.0139 | 2.0751 |

BoltzTraP2 returned −1.0489 eV for the valence band's top and 1.9880 eV for the conduction band's bottom. Their difference is a gap of 3.037 eV, against 3.037 eV in the run that relaxed the cell, which had rVV10 and other settings. A semilocal gap is too narrow, and a hybrid functional widens it by mixing in exact exchange. In separate runs in our DFT code, the dielectric-dependent hybrid of r²SCAN made this state's gap 2.853 eV wider than r²SCAN did, so for transport the two sides were moved that much further apart. That matters only for carriers that heat excites across it, and leaves the masses as they are.

A series can swing between its points, so 40 further k-points beside the edges were calculated and kept out of the fit:

| k | V1 calculated | V1 fitted | C1 calculated | C1 fitted |
| --- | --- | --- | --- | --- |
| (0.012, −0.007, −0.489) | −1.0529 | −1.0529 | 1.9920 | 1.9920 |
| (0.009, 0.039, 0.472) | −1.0530 | −1.0530 | 1.9920 | 1.9921 |
| (−0.032, 0.024, −0.429) | −1.0533 | −1.0532 | 1.9920 | 1.9920 |
| (−0.059, 0.102, 0.443) | −1.0525 | −1.0525 | 1.9926 | 1.9926 |
| (0.012, 0.243, 0.261) | −1.0535 | −1.0534 | 1.9947 | 1.9947 |
| (0.009, 0.289, 0.222) | −1.0534 | −1.0534 | 1.9957 | 1.9957 |
| (−0.032, 0.274, 0.321) | −1.0514 | −1.0514 | 1.9955 | 1.9955 |
| (−0.059, 0.352, 0.193) | −1.0532 | −1.0532 | 1.9971 | 1.9970 |
| (0.012, 0.243, −0.489) | −1.0519 | −1.0519 | 1.9948 | 1.9948 |
| (0.009, 0.289, 0.472) | −1.0511 | −1.0511 | 1.9957 | 1.9957 |
| (−0.032, 0.274, −0.429) | −1.0506 | −1.0506 | 1.9957 | 1.9957 |
| (−0.059, 0.352, 0.443) | −1.0499 | −1.0499 | 1.9970 | 1.9970 |
| (0.012, 0.493, 0.261) | −1.0513 | −1.0513 | 1.9984 | 1.9984 |
| (0.009, −0.461, 0.222) | −1.0520 | −1.0520 | 1.9983 | 1.9984 |
| (−0.032, −0.476, 0.321) | −1.0512 | −1.0512 | 1.9982 | 1.9982 |
| (−0.059, −0.398, 0.193) | −1.0555 | −1.0556 | 1.9973 | 1.9973 |
| (0.012, 0.493, −0.489) | −1.0490 | −1.0490 | 1.9982 | 1.9982 |
| (0.009, −0.461, 0.472) | −1.0490 | −1.0490 | 1.9982 | 1.9981 |
| (−0.032, −0.476, −0.429) | −1.0497 | −1.0497 | 1.9981 | 1.9981 |
| (−0.059, −0.398, 0.443) | −1.0523 | −1.0524 | 1.9972 | 1.9972 |
| (0.345, −0.007, 0.011) | −1.0816 | −1.0816 | 1.9888 | 1.9888 |
| (0.342, 0.039, −0.028) | −1.0816 | −1.0818 | 1.9887 | 1.9887 |
| (0.301, 0.024, 0.071) | −1.0781 | −1.0782 | 1.9892 | 1.9892 |
| (0.274, 0.102, −0.057) | −1.0760 | −1.0760 | 1.9896 | 1.9896 |
| (0.345, −0.007, 0.261) | −1.0819 | −1.0819 | 1.9892 | 1.9893 |
| (0.342, 0.039, 0.222) | −1.0833 | −1.0833 | 1.9890 | 1.9890 |
| (0.301, 0.024, 0.321) | −1.0776 | −1.0777 | 1.9896 | 1.9896 |
| (0.274, 0.102, 0.193) | −1.0777 | −1.0779 | 1.9897 | 1.9897 |
| (0.345, −0.007, −0.239) | −1.0786 | −1.0786 | 1.9890 | 1.9890 |
| (0.342, 0.039, −0.278) | −1.0791 | −1.0792 | 1.9890 | 1.9890 |
| (0.301, 0.024, −0.179) | −1.0753 | −1.0753 | 1.9892 | 1.9892 |
| (0.274, 0.102, −0.307) | −1.0744 | −1.0744 | 1.9899 | 1.9898 |
| (−0.488, −0.007, 0.011) | −1.0910 | −1.0910 | 1.9880 | 1.9880 |
| (−0.491, 0.039, −0.028) | −1.0912 | −1.0911 | 1.9881 | 1.9881 |
| (0.468, 0.024, 0.071) | −1.0910 | −1.0909 | 1.9881 | 1.9881 |
| (0.441, 0.102, −0.057) | −1.0903 | −1.0908 | 1.9885 | 1.9885 |
| (−0.488, −0.007, 0.261) | −1.0890 | −1.0891 | 1.9884 | 1.9884 |
| (−0.491, 0.039, 0.222) | −1.0901 | −1.0902 | 1.9884 | 1.9884 |
| (0.468, 0.024, 0.321) | −1.0896 | −1.0894 | 1.9886 | 1.9886 |
| (0.441, 0.102, 0.193) | −1.0926 | −1.0924 | 1.9886 | 1.9886 |

Over all the bands, weighted by how near each level is to its edge, the root mean square miss is 0.5 meV. The series doesn't overshoot the calculated edges.

#### Valleys and band edges

A valley is a minimum of a band's distance from the gap. Minima with a barrier of under 15 meV between them count as one valley, which is placed at a point of symmetry if it holds one, and its depth is that of its lowest point. These lie within 0.3 eV of their edge. Copies are those that symmetry makes, less any that are joined in that way, and more copies or bands hold more carriers at the same energy.

| Carriers | k | Depth (eV) | Copies | Bands |
| --- | --- | --- | --- | --- |
| holes | (0, 0.5, 0.5) | 0.000 | 1 | 1 |
| holes | (0.5, 0, 0) | 0.055 | 1 | 1 |
| holes | (0.5, 0.5, 0) | 0.078 | 1 | 1 |
| holes | (0, 0, 0) | 0.095 | 1 | 1 |
| holes | (0, 0, 0) | 0.128 | 1 | 1 |
| holes | (0, 0.5, 0) | 0.167 | 1 | 1 |
| holes | (0.5, 0, 0) | 0.190 | 1 | 1 |
| holes | (0, 0, 0) | 0.218 | 1 | 1 |
| holes | (0, 0, 0) | 0.251 | 1 | 1 |
| electrons | (0.5, 0, 0) | 0.000 | 1 | 1 |
| electrons | (0.5, 0.5, 0.5) | 0.018 | 1 | 1 |
| electrons | (0.5, 0.5, 0) | 0.086 | 1 | 1 |
| electrons | (0.5, 0.5, 0.5) | 0.101 | 1 | 1 |

The highest valence band is 0.06 eV wide among the calculated points, and the lowest conduction band 0.01 eV.

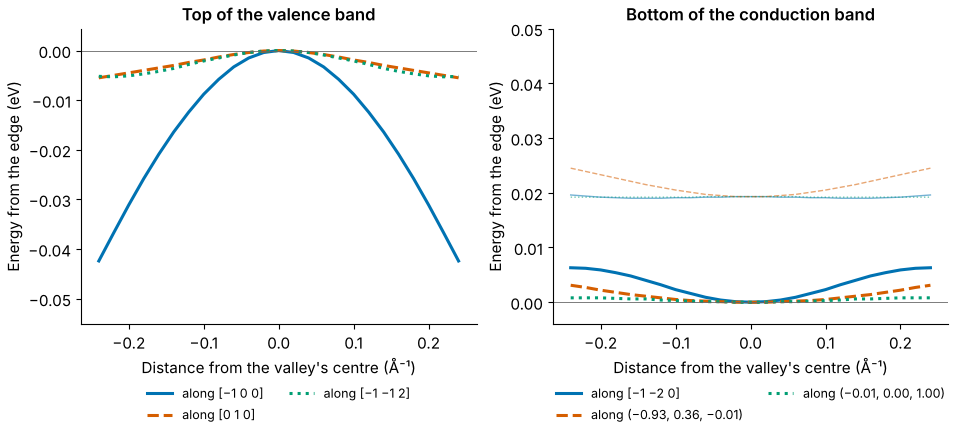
The interpolated bands of ordering F3-315 of NaTi3Al3Br4Cl18 (F3) near each edge, in r²SCAN, along the three principal axes of that side's conductivity. Thick lines are the band at the edge, and thin ones any of the next three that come into view. The two panels have their own scales.

The band at the holes' edge, in eV from that edge, through k = (0, 0.5, 0.5):

| Distance (Å⁻¹) | Along [−1 0 0] | Along [0 1 0] | Along [−1 −1 2] |
| --- | --- | --- | --- |
| −0.24 | −0.0424 | −0.0055 | −0.0052 |
| −0.22 | −0.0367 | −0.0050 | −0.0053 |
| −0.20 | −0.0311 | −0.0045 | −0.0051 |
| −0.18 | −0.0258 | −0.0040 | −0.0047 |
| −0.16 | −0.0209 | −0.0035 | −0.0042 |
| −0.14 | −0.0164 | −0.0030 | −0.0036 |
| −0.12 | −0.0124 | −0.0024 | −0.0028 |
| −0.10 | −0.0088 | −0.0019 | −0.0021 |
| −0.08 | −0.0058 | −0.0013 | −0.0015 |
| −0.06 | −0.0033 | −0.0008 | −0.0009 |
| −0.04 | −0.0015 | −0.0004 | −0.0004 |
| −0.02 | −0.0004 | −0.0001 | −0.0001 |
| 0.00 | 0.0000 | 0.0000 | 0.0000 |
| 0.02 | −0.0004 | −0.0001 | −0.0001 |
| 0.04 | −0.0015 | −0.0004 | −0.0004 |
| 0.06 | −0.0033 | −0.0008 | −0.0009 |
| 0.08 | −0.0058 | −0.0013 | −0.0015 |
| 0.10 | −0.0088 | −0.0019 | −0.0021 |
| 0.12 | −0.0124 | −0.0024 | −0.0028 |
| 0.14 | −0.0164 | −0.0030 | −0.0036 |
| 0.16 | −0.0209 | −0.0035 | −0.0042 |
| 0.18 | −0.0258 | −0.0040 | −0.0047 |
| 0.20 | −0.0311 | −0.0045 | −0.0051 |
| 0.22 | −0.0367 | −0.0050 | −0.0053 |
| 0.24 | −0.0424 | −0.0055 | −0.0052 |

Its rise is its mean move away from the gap at ±0.04 Å⁻¹, and a parabola has m/mₑ = 3.81 eV Å² × k² over that rise. These masses are the fitted series' at this one point, and the next section's average over all the warm carriers. A rise that is smaller than the fit's miss of 0.5 meV gives only a rough one.

| Along | Rise (meV) | Mass (mₑ) |
| --- | --- | --- |
| [−1 0 0] | 1.50 | 4.1 |
| [0 1 0] | 0.40 | 15 |
| [−1 −1 2] | 0.40 | 15 |

The band at the electrons' edge, in eV from that edge, through k = (0.5, 0, 0):

| Distance (Å⁻¹) | Along [−1 −2 0] | Along (−0.93, 0.36, −0.01) | Along (−0.01, 0.00, 1.00) |
| --- | --- | --- | --- |
| −0.24 | 0.0063 | 0.0031 | 0.0008 |
| −0.22 | 0.0062 | 0.0027 | 0.0008 |
| −0.20 | 0.0059 | 0.0022 | 0.0008 |
| −0.18 | 0.0054 | 0.0018 | 0.0007 |
| −0.16 | 0.0048 | 0.0014 | 0.0006 |
| −0.14 | 0.0040 | 0.0011 | 0.0006 |
| −0.12 | 0.0032 | 0.0008 | 0.0004 |
| −0.10 | 0.0023 | 0.0005 | 0.0003 |
| −0.08 | 0.0016 | 0.0003 | 0.0002 |
| −0.06 | 0.0009 | 0.0002 | 0.0001 |
| −0.04 | 0.0004 | 0.0001 | 0.0001 |
| −0.02 | 0.0001 | 0.0000 | 0.0000 |
| 0.00 | 0.0000 | 0.0000 | 0.0000 |
| 0.02 | 0.0001 | 0.0000 | 0.0000 |
| 0.04 | 0.0004 | 0.0001 | 0.0001 |
| 0.06 | 0.0009 | 0.0002 | 0.0001 |
| 0.08 | 0.0016 | 0.0003 | 0.0002 |
| 0.10 | 0.0023 | 0.0005 | 0.0003 |
| 0.12 | 0.0032 | 0.0008 | 0.0004 |
| 0.14 | 0.0040 | 0.0011 | 0.0006 |
| 0.16 | 0.0048 | 0.0014 | 0.0006 |
| 0.18 | 0.0054 | 0.0018 | 0.0007 |
| 0.20 | 0.0059 | 0.0022 | 0.0008 |
| 0.22 | 0.0062 | 0.0027 | 0.0008 |
| 0.24 | 0.0063 | 0.0031 | 0.0008 |

Its rises and masses are found in the same way. A rise that is smaller than the fit's miss gives only a rough mass.

| Along | Rise (meV) | Mass (mₑ) |
| --- | --- | --- |
| [−1 −2 0] | 0.40 | 15 |
| (−0.93, 0.36, −0.01) | 0.10 | flat |
| (−0.01, 0.00, 1.00) | 0.10 | flat |

#### Effective masses

The mass that counts for conduction averages over every valley and band that the carriers occupy. With one time τ between collisions, σ = ne²τ/m, so the calculated σ/τ and n give the tensor 1/m without any knowledge of τ.

For holes at 300 K, BoltzTraP2 returned these densities and conductivities, with σ/τ in 10¹⁶ S/(m s):

| Fermi level into the band (eV) | Holes per cm³ | xx | xy | xz | yy | yz | zz |
| --- | --- | --- | --- | --- | --- | --- | --- |
| −0.280 | 1.31×10¹⁶ | 0.0029 | −0.0002 | 0.0001 | 0.0004 | 0.0000 | 0.0001 |
| −0.260 | 2.83×10¹⁶ | 0.0062 | −0.0003 | 0.0001 | 0.0009 | 0.0000 | 0.0002 |
| −0.240 | 6.14×10¹⁶ | 0.0135 | −0.0008 | 0.0003 | 0.0020 | 0.0001 | 0.0004 |
| −0.220 | 1.33×10¹⁷ | 0.0292 | −0.0016 | 0.0006 | 0.0043 | 0.0001 | 0.0009 |
| −0.200 | 2.88×10¹⁷ | 0.0634 | −0.0036 | 0.0013 | 0.0094 | 0.0003 | 0.0020 |
| −0.180 | 6.25×10¹⁷ | 0.1373 | −0.0077 | 0.0029 | 0.0204 | 0.0006 | 0.0043 |
| −0.160 | 1.35×10¹⁸ | 0.2974 | −0.0167 | 0.0062 | 0.0442 | 0.0013 | 0.0093 |
| −0.140 | 2.93×10¹⁸ | 0.6433 | −0.0361 | 0.0135 | 0.0957 | 0.0027 | 0.0201 |
| −0.120 | 6.34×10¹⁸ | 1.3882 | −0.0780 | 0.0291 | 0.2068 | 0.0059 | 0.0434 |
| −0.100 | 1.37×10¹⁹ | 2.9800 | −0.1679 | 0.0624 | 0.4454 | 0.0126 | 0.0932 |
| −0.080 | 2.93×10¹⁹ | 6.3267 | −0.3582 | 0.1325 | 0.9527 | 0.0264 | 0.1976 |
| −0.060 | 6.20×10¹⁹ | 13.1255 | −0.7516 | 0.2750 | 2.0082 | 0.0538 | 0.4098 |

Between those rows, the 1.0×10¹⁷ holes per cm³ of a net doping of 10¹⁷ have this σ/τ, in the same unit:

```
    0.021983    -0.001233     0.000460
   -0.001233     0.003265     0.000093
    0.000460     0.000093     0.000688
```

Dividing by ne²/mₑ = 0.2818, also in that unit, gives 1/m in 1/mₑ:

```
    0.07801    -0.00438     0.00163
   -0.00438     0.01159     0.00033
    0.00163     0.00033     0.00244
```

Its principal masses are 13 along [1 0 0], over 30 along [0 1 0] and over 30 along [−1 −1 2]. The conductivity mass of grains side by side is their harmonic mean, 32.6 mₑ, which says only that the band is flat and its carriers are localised. The Fermi level lies 0.227 eV from the edge, inside the gap, where one parabolic band of free electrons would hold 3.80×10¹⁵ per cm³. The density-of-states mass is therefore (1.00×10¹⁷/3.80×10¹⁵)^(2/3) = 8.85 mₑ.

With four different tenths of the k-points left out of the fit, though never the two at the edges, the conductivity mass is 32.60, 32.75, 32.56 and 32.85. Its largest change, 0.25 mₑ, is taken as the error from the sampling.

For electrons at 300 K, BoltzTraP2 returned these densities and conductivities, with σ/τ in 10¹⁶ S/(m s):

| Fermi level into the band (eV) | Electrons per cm³ | xx | xy | xz | yy | yz | zz |
| --- | --- | --- | --- | --- | --- | --- | --- |
| −0.300 | 1.35×10¹⁶ | 0.0001 | 0.0000 | 0.0000 | 0.0001 | 0.0000 | 0.0000 |
| −0.280 | 2.92×10¹⁶ | 0.0002 | 0.0000 | 0.0000 | 0.0002 | 0.0000 | 0.0000 |
| −0.260 | 6.33×10¹⁶ | 0.0004 | 0.0001 | 0.0000 | 0.0005 | 0.0000 | 0.0000 |
| −0.240 | 1.37×10¹⁷ | 0.0008 | 0.0001 | 0.0000 | 0.0011 | 0.0000 | 0.0000 |
| −0.220 | 2.97×10¹⁷ | 0.0018 | 0.0003 | 0.0000 | 0.0023 | 0.0000 | 0.0000 |
| −0.200 | 6.44×10¹⁷ | 0.0038 | 0.0005 | 0.0000 | 0.0050 | 0.0000 | 0.0000 |
| −0.180 | 1.40×10¹⁸ | 0.0082 | 0.0012 | 0.0001 | 0.0109 | 0.0001 | 0.0001 |
| −0.160 | 3.02×10¹⁸ | 0.0178 | 0.0026 | 0.0002 | 0.0235 | 0.0001 | 0.0002 |
| −0.140 | 6.54×10¹⁸ | 0.0385 | 0.0055 | 0.0004 | 0.0507 | 0.0003 | 0.0004 |
| −0.120 | 1.41×10¹⁹ | 0.0830 | 0.0118 | 0.0010 | 0.1090 | 0.0006 | 0.0008 |
| −0.100 | 3.04×10¹⁹ | 0.1778 | 0.0252 | 0.0021 | 0.2322 | 0.0013 | 0.0018 |
| −0.080 | 6.49×10¹⁹ | 0.3756 | 0.0524 | 0.0044 | 0.4846 | 0.0026 | 0.0038 |

Between those rows, the 1.0×10¹⁷ electrons per cm³ of a net doping of 10¹⁷ have this σ/τ, in the same unit:

```
    0.000590     0.000085     0.000007
    0.000085     0.000778     0.000004
    0.000007     0.000004     0.000006
```

Dividing by ne²/mₑ = 0.2818, also in that unit, gives 1/m in 1/mₑ:

```
    0.00209     0.00030     0.00002
    0.00030     0.00276     0.00002
    0.00002     0.00002     0.00002
```

Its principal masses are over 30 along [1 2 0], over 30 along (0.93, −0.36, 0.01) and over 30 along (−0.01, 0.00, 1.00). The conductivity mass of grains side by side is their harmonic mean, 615 mₑ, which says only that the band is flat and its carriers are localised. The Fermi level lies 0.248 eV from the edge, inside the gap, where one parabolic band of free electrons would hold 1.70×10¹⁵ per cm³. The density-of-states mass is therefore (1.00×10¹⁷/1.70×10¹⁵)^(2/3) = 15.1 mₑ.

With four different tenths of the k-points left out of the fit, though never the two at the edges, the conductivity mass is 617.9, 617.8, 620.8 and 616.9. Its largest change, 5.5 mₑ, is taken as the error from the sampling. BoltzTraP2's four fits and sums, for both carriers, took 19 s on 4 CPUs (AMD EPYC).

Hotter carriers reach further from the edge, where a band is no longer a parabola and other valleys begin:

| Carriers | T (K) | Lightest | Middle | Heaviest | Conductivity mass | Density-of-states mass |
| --- | --- | --- | --- | --- | --- | --- |
| holes | 300 | 12.8 | over 30 | over 30 | over 30 | 8.85 |
| holes | 600 | over 30 | over 30 | over 30 | over 30 | 7.76 |
| holes | 900 | over 30 | over 30 | over 30 | over 30 | 7.11 |
| electrons | 300 | over 30 | over 30 | over 30 | over 30 | 15.1 |
| electrons | 600 | over 30 | over 30 | over 30 | over 30 | 9.66 |
| electrons | 900 | over 30 | over 30 | over 30 | over 30 | 7.41 |

#### The undoped crystal

A band holds carriers as N = 2(m kT/2πħ²)^(3/2) levels at its edge would, with m the density-of-states mass above. Heat then excites nᵢ = √(N_c N_v) exp(−E_g/2kT) of each kind. The gap is 3.037 + 2.853 = 5.890 eV, with the correction from the dielectric-dependent hybrid of r²SCAN, and is kept at its value for atoms at rest. Hybrids differ in how much exact exchange they mix in, and so in the gap. In the calculation of this polymorph's optics, HSE06 widens it by 3.886 − 2.947 = 0.939 eV. That would multiply nᵢ at 300 K by exp((2.853 − 0.939) eV/2kT), which is about 1.2×10¹⁶, and shows how uncertain nᵢ is.

| T (K) | N_c (per cm³) | N_v (per cm³) | E_g/2kT | nᵢ (per cm³) | Fermi level above the valence top (eV) |
| --- | --- | --- | --- | --- | --- |
| 300 | 1.48×10²¹ | 6.61×10²⁰ | 113.92 | 3.32×10⁻²⁹ | 2.935 |
| 600 | 2.13×10²¹ | 1.53×10²¹ | 56.96 | 3.31×10⁻⁴ | 2.936 |
| 900 | 2.63×10²¹ | 2.47×10²¹ | 37.97 | 82300 | 2.943 |

### Ordering F3-168

#### The bands

The cell, in Å, is the one relaxed in r²SCAN+rVV10, with 58 atoms. Tensors below are in its Cartesian frame, directions in square brackets are the nearest short multiples of its vectors, within 8°, and k-points are fractions of its reciprocal vectors.

```
    9.3175     0.0501     0.0804
    1.6254    13.3106    -0.0085
    3.9998     4.9451    14.1347
```

The density was found in r²SCAN without spin–orbit coupling, in VASP, with plane waves to 500 eV on a 3×2×2 mesh. rVV10, which serves the forces, is left out.

VASP printed these iterations, with the energy, its change and the residuals:

```
       N       E                     dE             d eps       ncg     rms          rms(c)
DAV:   1    -0.563061364045E+03   -0.56306E+03   -0.95802E+00  6255   0.133E+01    0.692E+00
DAV:   2    -0.562910374707E+03    0.15099E+00   -0.14842E+00  7815   0.115E+01    0.521E+00
DAV:   3    -0.562679646849E+03    0.23073E+00   -0.30063E-01  7875   0.695E+00    0.343E+00
DAV:   4    -0.562673278501E+03    0.63683E-02   -0.14539E-01  7950   0.197E+00    0.556E-01
DAV:   5    -0.562672929845E+03    0.34866E-03   -0.38301E-02  7875   0.111E+00    0.528E-01
DAV:   6    -0.562669794549E+03    0.31353E-02   -0.44784E-03  7575   0.579E-01    0.325E-01
DAV:   7    -0.562669548311E+03    0.24624E-03   -0.26277E-03  7560   0.143E-01    0.103E-01
DAV:   8    -0.562669523366E+03    0.24945E-04   -0.12244E-04  3525   0.602E-02    0.558E-02
DAV:   9    -0.562669505472E+03    0.17894E-04   -0.66450E-05  2880   0.799E-02    0.164E-02
DAV:  10    -0.562669500525E+03    0.49468E-05   -0.53815E-05  2880   0.653E-02
   1 F= -.56266950E+03 E0= -.56266950E+03  d E =-.722049E-19
```

Transport needs the bands' slopes within a few kT of each edge, which a uniform mesh smooths over where a valley is narrow. So the levels were found on a 6×4×4 mesh. No band bends sharply enough near an edge to need a finer spacing there. The mesh has 52 distinct k-points. 41 valence and 24 conduction bands come within 1.2 eV of the edges, and BoltzTraP2 fitted each by a Fourier series that reaches 104 Å in real space. The density, the levels and the fit took 3679 s on 60 CPUs (Intel Xeon).

These are the levels in eV that VASP returned at those k-points, beginning with the nearest to either edge. V1 is the highest valence level and C1 the lowest conduction level.

| k | V3 | V2 | V1 | C1 | C2 | C3 |
| --- | --- | --- | --- | --- | --- | --- |
| (0, 0.5, 0.5) | −1.0218 | −1.0014 | −0.8711 | 1.9841 | 2.0105 | 2.0460 |
| (0.5, 0, 0) | −1.0094 | −0.9705 | −0.9028 | 1.9767 | 1.9968 | 2.0454 |
| (0.5, 0, 0.25) | −1.0090 | −0.9706 | −0.9051 | 1.9769 | 1.9968 | 2.0454 |
| (0.5, 0, 0.5) | −1.0086 | −0.9707 | −0.9073 | 1.9772 | 1.9969 | 2.0454 |
| (0.333, 0, 0) | −1.0082 | −0.9768 | −0.9006 | 1.9773 | 1.9985 | 2.0465 |
| (0.333, 0, −0.25) | −1.0080 | −0.9767 | −0.9017 | 1.9775 | 1.9987 | 2.0466 |
| (0.333, 0, 0.25) | −1.0102 | −0.9776 | −0.9021 | 1.9776 | 1.9984 | 2.0464 |
| (0, 0.5, 0.25) | −1.0210 | −1.0033 | −0.8721 | 1.9842 | 2.0104 | 2.0457 |
| (0.333, 0, 0.5) | −1.0098 | −0.9776 | −0.9032 | 1.9778 | 1.9987 | 2.0465 |
| (0, 0.5, 0) | −1.0202 | −1.0052 | −0.8730 | 1.9844 | 2.0103 | 2.0454 |
| (0.333, 0.25, 0) | −1.0155 | −0.9820 | −0.8931 | 1.9786 | 2.0006 | 2.0457 |
| (0.5, 0.25, 0) | −1.0034 | −0.9718 | −0.8949 | 1.9786 | 1.9983 | 2.0445 |
| (0.5, 0.25, 0.25) | −1.0049 | −0.9711 | −0.8950 | 1.9786 | 1.9982 | 2.0448 |
| (0.333, 0.25, 0.25) | −1.0160 | −0.9826 | −0.8928 | 1.9787 | 2.0004 | 2.0459 |
| (0.333, 0.25, −0.25) | −1.0155 | −0.9829 | −0.8940 | 1.9787 | 2.0009 | 2.0456 |
| (0.333, 0.25, 0.5) | −1.0160 | −0.9836 | −0.8937 | 1.9788 | 2.0006 | 2.0458 |
| (0.5, 0.25, 0.5) | −1.0046 | −0.9718 | −0.8967 | 1.9789 | 1.9983 | 2.0447 |
| (0.5, 0.25, −0.25) | −1.0033 | −0.9723 | −0.8967 | 1.9789 | 1.9985 | 2.0444 |
| (0.167, 0, 0) | −1.0101 | −0.9881 | −0.8952 | 1.9790 | 2.0015 | 2.0486 |
| (0.167, 0, −0.25) | −1.0108 | −0.9877 | −0.8954 | 1.9791 | 2.0019 | 2.0488 |
| (0.167, 0, 0.25) | −1.0121 | −0.9897 | −0.8954 | 1.9792 | 2.0016 | 2.0486 |
| (0.167, 0, 0.5) | −1.0125 | −0.9894 | −0.8956 | 1.9792 | 2.0020 | 2.0487 |
| (0, 0, 0) | −1.0116 | −0.9946 | −0.8921 | 1.9800 | 2.0029 | 2.0497 |
| (0.333, −0.25, −0.25) | −1.0057 | −0.9745 | −0.8891 | 1.9800 | 2.0003 | 2.0454 |
| (0.167, 0.5, 0.5) | −1.0148 | −0.9979 | −0.8745 | 1.9830 | 2.0080 | 2.0455 |
| (0, 0, 0.25) | −1.0121 | −0.9957 | −0.8920 | 1.9801 | 2.0032 | 2.0498 |
| (0, 0, 0.5) | −1.0124 | −0.9968 | −0.8919 | 1.9801 | 2.0035 | 2.0499 |
| (0.333, −0.25, 0) | −1.0032 | −0.9765 | −0.8896 | 1.9801 | 2.0003 | 2.0451 |
| (0.333, −0.25, 0.5) | −1.0064 | −0.9751 | −0.8903 | 1.9803 | 2.0004 | 2.0454 |
| (0.333, −0.25, 0.25) | −1.0042 | −0.9768 | −0.8908 | 1.9804 | 2.0003 | 2.0450 |
| (0.167, 0.25, 0.25) | −1.0165 | −0.9972 | −0.8863 | 1.9805 | 2.0044 | 2.0475 |
| (0.167, 0.25, 0.5) | −1.0162 | −0.9976 | −0.8867 | 1.9805 | 2.0047 | 2.0475 |
| (0.167, 0.25, −0.25) | −1.0142 | −0.9981 | −0.8876 | 1.9805 | 2.0048 | 2.0474 |
| (0.5, 0.5, 0) | −0.9922 | −0.9802 | −0.8870 | 1.9805 | 2.0003 | 2.0433 |
| (0.5, 0.5, 0.25) | −0.9930 | −0.9803 | −0.8869 | 1.9805 | 2.0001 | 2.0436 |
| (0.5, 0.5, 0.5) | −0.9936 | −0.9804 | −0.8869 | 1.9805 | 1.9999 | 2.0439 |
| (0.167, 0.25, 0) | −1.0146 | −0.9977 | −0.8872 | 1.9806 | 2.0045 | 2.0474 |
| (0.167, 0.5, 0.25) | −1.0136 | −1.0003 | −0.8752 | 1.9832 | 2.0079 | 2.0452 |
| (0.167, 0.5, −0.25) | −1.0138 | −0.9984 | −0.8753 | 1.9831 | 2.0080 | 2.0452 |
| (0.333, 0.5, −0.25) | −0.9992 | −0.9887 | −0.8823 | 1.9812 | 2.0029 | 2.0442 |
| (0.333, 0.5, 0) | −0.9980 | −0.9893 | −0.8828 | 1.9813 | 2.0029 | 2.0438 |
| (0.333, 0.5, 0.5) | −0.9996 | −0.9890 | −0.8821 | 1.9813 | 2.0028 | 2.0444 |
| (0.333, 0.5, 0.25) | −0.9984 | −0.9896 | −0.8826 | 1.9814 | 2.0028 | 2.0441 |
| (0.167, 0.5, 0) | −1.0125 | −1.0009 | −0.8760 | 1.9833 | 2.0079 | 2.0449 |
| (0.167, −0.25, −0.25) | −1.0185 | −0.9845 | −0.8818 | 1.9817 | 2.0044 | 2.0471 |
| (0.167, −0.25, 0) | −1.0155 | −0.9877 | −0.8827 | 1.9818 | 2.0043 | 2.0467 |
| (0.167, −0.25, 0.5) | −1.0203 | −0.9853 | −0.8818 | 1.9818 | 2.0047 | 2.0471 |
| (0.167, −0.25, 0.25) | −1.0176 | −0.9883 | −0.8827 | 1.9820 | 2.0045 | 2.0467 |
| (0, 0.25, 0.25) | −1.0214 | −0.9957 | −0.8807 | 1.9821 | 2.0063 | 2.0481 |
| (0, 0.25, 0.5) | −1.0218 | −0.9964 | −0.8806 | 1.9821 | 2.0067 | 2.0481 |
| (0, 0.25, 0) | −1.0189 | −0.9983 | −0.8818 | 1.9822 | 2.0062 | 2.0478 |
| (0, 0.25, −0.25) | −1.0193 | −0.9990 | −0.8817 | 1.9822 | 2.0066 | 2.0479 |

BoltzTraP2 returned −0.8711 eV for the valence band's top and 1.9767 eV for the conduction band's bottom. Their difference is a gap of 2.848 eV, against 2.847 eV in the run that relaxed the cell, which had rVV10 and other settings. A semilocal gap is too narrow, and a hybrid functional widens it by mixing in exact exchange. In separate runs in our DFT code, the dielectric-dependent hybrid of r²SCAN made this state's gap 2.828 eV wider than r²SCAN did, so for transport the two sides were moved that much further apart. That matters only for carriers that heat excites across it, and leaves the masses as they are.

A series can swing between its points, so 40 further k-points beside the edges were calculated and kept out of the fit:

| k | V1 calculated | V1 fitted | C1 calculated | C1 fitted |
| --- | --- | --- | --- | --- |
| (0.012, 0.493, 0.011) | −0.8731 | −0.8730 | 1.9844 | 1.9844 |
| (0.009, −0.461, −0.028) | −0.8732 | −0.8732 | 1.9843 | 1.9843 |
| (−0.032, −0.476, 0.071) | −0.8733 | −0.8732 | 1.9843 | 1.9843 |
| (−0.059, −0.398, −0.057) | −0.8755 | −0.8755 | 1.9836 | 1.9836 |
| (0.012, 0.493, 0.261) | −0.8720 | −0.8720 | 1.9842 | 1.9842 |
| (0.009, −0.461, 0.222) | −0.8726 | −0.8726 | 1.9842 | 1.9842 |
| (−0.032, −0.476, 0.321) | −0.8721 | −0.8721 | 1.9841 | 1.9841 |
| (−0.059, −0.398, 0.193) | −0.8754 | −0.8754 | 1.9836 | 1.9836 |
| (0.012, 0.493, −0.489) | −0.8712 | −0.8711 | 1.9841 | 1.9841 |
| (0.009, −0.461, 0.472) | −0.8714 | −0.8714 | 1.9840 | 1.9840 |
| (−0.032, −0.476, −0.429) | −0.8715 | −0.8715 | 1.9840 | 1.9840 |
| (−0.059, −0.398, 0.443) | −0.8742 | −0.8741 | 1.9834 | 1.9834 |
| (0.178, 0.493, 0.261) | −0.8756 | −0.8757 | 1.9831 | 1.9830 |
| (0.175, −0.461, 0.222) | −0.8755 | −0.8755 | 1.9833 | 1.9833 |
| (0.135, −0.476, 0.321) | −0.8736 | −0.8736 | 1.9836 | 1.9835 |
| (0.108, −0.398, 0.193) | −0.8747 | −0.8746 | 1.9838 | 1.9837 |
| (0.178, 0.493, −0.489) | −0.8751 | −0.8751 | 1.9829 | 1.9828 |
| (0.175, −0.461, 0.472) | −0.8746 | −0.8746 | 1.9831 | 1.9830 |
| (0.135, −0.476, −0.429) | −0.8733 | −0.8732 | 1.9834 | 1.9834 |
| (0.108, −0.398, 0.443) | −0.8735 | −0.8734 | 1.9836 | 1.9835 |
| (0.345, −0.007, 0.011) | −0.9008 | −0.9008 | 1.9773 | 1.9772 |
| (0.342, 0.039, −0.028) | −0.9010 | −0.9010 | 1.9772 | 1.9771 |
| (0.301, 0.024, 0.071) | −0.9000 | −0.9000 | 1.9775 | 1.9775 |
| (0.274, 0.102, −0.057) | −0.8983 | −0.8982 | 1.9779 | 1.9778 |
| (0.345, −0.007, 0.261) | −0.9025 | −0.9026 | 1.9776 | 1.9776 |
| (0.342, 0.039, 0.222) | −0.9020 | −0.9021 | 1.9774 | 1.9773 |
| (0.301, 0.024, 0.321) | −0.9014 | −0.9014 | 1.9778 | 1.9779 |
| (0.274, 0.102, 0.193) | −0.8983 | −0.8982 | 1.9779 | 1.9779 |
| (0.345, −0.007, −0.489) | −0.9036 | −0.9036 | 1.9777 | 1.9778 |
| (0.342, 0.039, 0.472) | −0.9036 | −0.9036 | 1.9776 | 1.9776 |
| (0.301, 0.024, −0.429) | −0.9019 | −0.9018 | 1.9779 | 1.9779 |
| (0.274, 0.102, 0.443) | −0.8994 | −0.8993 | 1.9781 | 1.9781 |
| (−0.488, −0.007, 0.011) | −0.9028 | −0.9028 | 1.9767 | 1.9767 |
| (−0.491, 0.039, −0.028) | −0.9027 | −0.9026 | 1.9768 | 1.9768 |
| (0.468, 0.024, 0.071) | −0.9029 | −0.9029 | 1.9767 | 1.9767 |
| (0.441, 0.102, −0.057) | −0.9016 | −0.9016 | 1.9770 | 1.9770 |
| (−0.488, −0.007, 0.261) | −0.9052 | −0.9052 | 1.9769 | 1.9769 |
| (−0.491, 0.039, 0.222) | −0.9041 | −0.9041 | 1.9769 | 1.9769 |
| (0.468, 0.024, 0.321) | −0.9057 | −0.9057 | 1.9770 | 1.9770 |
| (0.441, 0.102, 0.193) | −0.9021 | −0.9021 | 1.9770 | 1.9770 |

Over all the bands, weighted by how near each level is to its edge, the root mean square miss is 0.4 meV. The series doesn't overshoot the calculated edges.

#### Valleys and band edges

A valley is a minimum of a band's distance from the gap. Minima with a barrier of under 15 meV between them count as one valley, which is placed at a point of symmetry if it holds one, and its depth is that of its lowest point. These lie within 0.3 eV of their edge. Copies are those that symmetry makes, less any that are joined in that way, and more copies or bands hold more carriers at the same energy.

| Carriers | k | Depth (eV) | Copies | Bands |
| --- | --- | --- | --- | --- |
| holes | (0, 0.5, 0.5) | 0.000 | 1 | 1 |
| holes | (0.5, 0, 0) | 0.098 | 1 | 1 |
| holes | (0.5, 0.5, 0) | 0.121 | 1 | 1 |
| holes | (0.5, 0, 0) | 0.162 | 1 | 1 |
| holes | (0.5, 0, 0) | 0.230 | 1 | 1 |
| holes | (0, 0.5, 0.5) | 0.267 | 1 | 1 |
| electrons | (0.5, 0, 0) | 0.000 | 1 | 1 |
| electrons | (0.5, 0, 0) | 0.020 | 1 | 1 |
| electrons | (0.5, 0.5, 0) | 0.067 | 1 | 1 |
| electrons | (0.5, 0.5, 0.5) | 0.083 | 1 | 1 |

The highest valence band is 0.04 eV wide among the calculated points, and the lowest conduction band 0.01 eV.

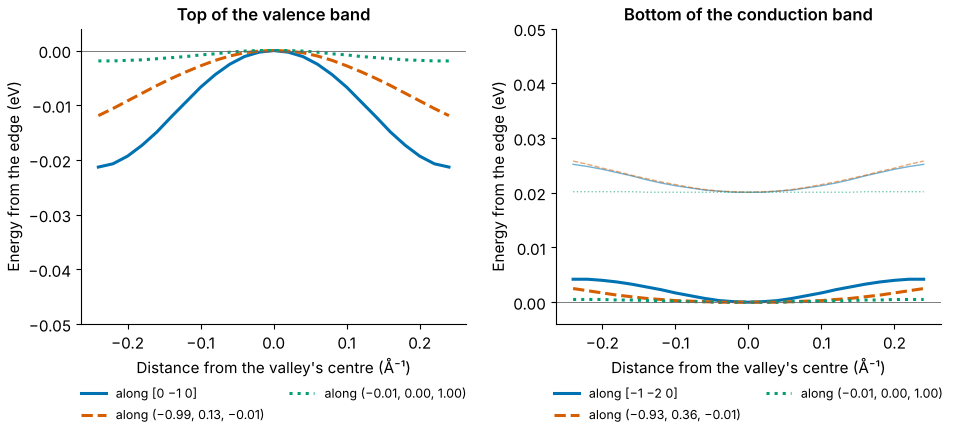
The interpolated bands of ordering F3-168 of NaTi3Al3Br4Cl18 (F3) near each edge, in r²SCAN, along the three principal axes of that side's conductivity. Thick lines are the band at the edge, and thin ones any of the next three that come into view. The two panels have their own scales.

The band at the holes' edge, in eV from that edge, through k = (0, 0.5, 0.5):

| Distance (Å⁻¹) | Along [0 −1 0] | Along (−0.99, 0.13, −0.01) | Along (−0.01, 0.00, 1.00) |
| --- | --- | --- | --- |
| −0.24 | −0.0213 | −0.0119 | −0.0019 |
| −0.22 | −0.0207 | −0.0106 | −0.0019 |
| −0.20 | −0.0193 | −0.0092 | −0.0018 |
| −0.18 | −0.0173 | −0.0078 | −0.0017 |
| −0.16 | −0.0149 | −0.0064 | −0.0015 |
| −0.14 | −0.0121 | −0.0051 | −0.0013 |
| −0.12 | −0.0094 | −0.0039 | −0.0011 |
| −0.10 | −0.0067 | −0.0028 | −0.0008 |
| −0.08 | −0.0044 | −0.0018 | −0.0006 |
| −0.06 | −0.0025 | −0.0010 | −0.0003 |
| −0.04 | −0.0011 | −0.0004 | −0.0001 |
| −0.02 | −0.0003 | −0.0001 | 0.0000 |
| 0.00 | 0.0000 | 0.0000 | 0.0000 |
| 0.02 | −0.0003 | −0.0001 | 0.0000 |
| 0.04 | −0.0011 | −0.0004 | −0.0001 |
| 0.06 | −0.0025 | −0.0010 | −0.0003 |
| 0.08 | −0.0044 | −0.0018 | −0.0006 |
| 0.10 | −0.0067 | −0.0028 | −0.0008 |
| 0.12 | −0.0094 | −0.0039 | −0.0011 |
| 0.14 | −0.0121 | −0.0051 | −0.0013 |
| 0.16 | −0.0149 | −0.0064 | −0.0015 |
| 0.18 | −0.0173 | −0.0078 | −0.0017 |
| 0.20 | −0.0193 | −0.0092 | −0.0018 |
| 0.22 | −0.0207 | −0.0106 | −0.0019 |
| 0.24 | −0.0213 | −0.0119 | −0.0019 |

Its rise is its mean move away from the gap at ±0.04 Å⁻¹, and a parabola has m/mₑ = 3.81 eV Å² × k² over that rise. These masses are the fitted series' at this one point, and the next section's average over all the warm carriers. A rise that is smaller than the fit's miss of 0.4 meV gives only a rough one.

| Along | Rise (meV) | Mass (mₑ) |
| --- | --- | --- |
| [0 −1 0] | 1.10 | 5.5 |
| (−0.99, 0.13, −0.01) | 0.40 | 15 |
| (−0.01, 0.00, 1.00) | 0.10 | flat |

The band at the electrons' edge, in eV from that edge, through k = (0.5, 0, 0):

| Distance (Å⁻¹) | Along [−1 −2 0] | Along (−0.93, 0.36, −0.01) | Along (−0.01, 0.00, 1.00) |
| --- | --- | --- | --- |
| −0.24 | 0.0042 | 0.0025 | 0.0005 |
| −0.22 | 0.0042 | 0.0021 | 0.0005 |
| −0.20 | 0.0040 | 0.0017 | 0.0005 |
| −0.18 | 0.0037 | 0.0013 | 0.0004 |
| −0.16 | 0.0033 | 0.0010 | 0.0004 |
| −0.14 | 0.0028 | 0.0007 | 0.0003 |
| −0.12 | 0.0023 | 0.0005 | 0.0002 |
| −0.10 | 0.0017 | 0.0003 | 0.0002 |
| −0.08 | 0.0012 | 0.0002 | 0.0001 |
| −0.06 | 0.0007 | 0.0001 | 0.0001 |
| −0.04 | 0.0003 | 0.0000 | 0.0000 |
| −0.02 | 0.0001 | 0.0000 | 0.0000 |
| 0.00 | 0.0000 | 0.0000 | 0.0000 |
| 0.02 | 0.0001 | 0.0000 | 0.0000 |
| 0.04 | 0.0003 | 0.0000 | 0.0000 |
| 0.06 | 0.0007 | 0.0001 | 0.0001 |
| 0.08 | 0.0012 | 0.0002 | 0.0001 |
| 0.10 | 0.0017 | 0.0003 | 0.0002 |
| 0.12 | 0.0023 | 0.0005 | 0.0002 |
| 0.14 | 0.0028 | 0.0007 | 0.0003 |
| 0.16 | 0.0033 | 0.0010 | 0.0004 |
| 0.18 | 0.0037 | 0.0013 | 0.0004 |
| 0.20 | 0.0040 | 0.0017 | 0.0005 |
| 0.22 | 0.0042 | 0.0021 | 0.0005 |
| 0.24 | 0.0042 | 0.0025 | 0.0005 |

Its rises and masses are found in the same way. A rise that is smaller than the fit's miss gives only a rough mass.

| Along | Rise (meV) | Mass (mₑ) |
| --- | --- | --- |
| [−1 −2 0] | 0.30 | 20 |
| (−0.93, 0.36, −0.01) | 0.00 | flat |
| (−0.01, 0.00, 1.00) | 0.00 | flat |

#### Effective masses

The mass that counts for conduction averages over every valley and band that the carriers occupy. With one time τ between collisions, σ = ne²τ/m, so the calculated σ/τ and n give the tensor 1/m without any knowledge of τ.

For holes at 300 K, BoltzTraP2 returned these densities and conductivities, with σ/τ in 10¹⁶ S/(m s):

| Fermi level into the band (eV) | Holes per cm³ | xx | xy | xz | yy | yz | zz |
| --- | --- | --- | --- | --- | --- | --- | --- |
| −0.280 | 1.26×10¹⁶ | 0.0005 | 0.0001 | 0.0000 | 0.0015 | 0.0000 | 0.0000 |
| −0.260 | 2.73×10¹⁶ | 0.0010 | 0.0003 | 0.0000 | 0.0033 | 0.0000 | 0.0000 |
| −0.240 | 5.92×10¹⁶ | 0.0022 | 0.0007 | 0.0000 | 0.0071 | 0.0000 | 0.0001 |
| −0.220 | 1.28×10¹⁷ | 0.0047 | 0.0015 | 0.0001 | 0.0154 | 0.0000 | 0.0001 |
| −0.200 | 2.78×10¹⁷ | 0.0102 | 0.0032 | 0.0001 | 0.0334 | −0.0001 | 0.0003 |
| −0.180 | 6.02×10¹⁷ | 0.0220 | 0.0070 | 0.0003 | 0.0723 | −0.0002 | 0.0006 |
| −0.160 | 1.31×10¹⁸ | 0.0476 | 0.0151 | 0.0006 | 0.1565 | −0.0004 | 0.0013 |
| −0.140 | 2.82×10¹⁸ | 0.1030 | 0.0327 | 0.0013 | 0.3384 | −0.0009 | 0.0028 |
| −0.120 | 6.10×10¹⁸ | 0.2220 | 0.0705 | 0.0028 | 0.7294 | −0.0019 | 0.0061 |
| −0.100 | 1.31×10¹⁹ | 0.4757 | 0.1513 | 0.0059 | 1.5617 | −0.0041 | 0.0130 |
| −0.080 | 2.81×10¹⁹ | 1.0058 | 0.3211 | 0.0125 | 3.2968 | −0.0087 | 0.0275 |
| −0.060 | 5.92×10¹⁹ | 2.0689 | 0.6659 | 0.0256 | 6.7581 | −0.0177 | 0.0566 |

Between those rows, the 1.0×10¹⁷ holes per cm³ of a net doping of 10¹⁷ have this σ/τ, in the same unit:

```
    0.003653     0.001157     0.000045
    0.001157     0.012008    -0.000032
    0.000045    -0.000032     0.000100
```

Dividing by ne²/mₑ = 0.2818, also in that unit, gives 1/m in 1/mₑ:

```
    0.01296     0.00411     0.00016
    0.00411     0.04261    -0.00011
    0.00016    -0.00011     0.00035
```

Its principal masses are 23 along [0 1 0], over 30 along (0.99, −0.13, 0.01) and over 30 along (−0.01, 0.00, 1.00). The conductivity mass of grains side by side is their harmonic mean, 53.6 mₑ, which says only that the band is flat and its carriers are localised. The Fermi level lies 0.226 eV from the edge, inside the gap, where one parabolic band of free electrons would hold 3.94×10¹⁵ per cm³. The density-of-states mass is therefore (1.00×10¹⁷/3.94×10¹⁵)^(2/3) = 8.64 mₑ.

With four different tenths of the k-points left out of the fit, though never the two at the edges, the conductivity mass is 53.77, 54.04, 53.55 and 53.80. Its largest change, 0.40 mₑ, is taken as the error from the sampling.

For electrons at 300 K, BoltzTraP2 returned these densities and conductivities, with σ/τ in 10¹⁶ S/(m s):

| Fermi level into the band (eV) | Electrons per cm³ | xx | xy | xz | yy | yz | zz |
| --- | --- | --- | --- | --- | --- | --- | --- |
| −0.300 | 1.40×10¹⁶ | 0.0001 | 0.0000 | 0.0000 | 0.0001 | 0.0000 | 0.0000 |
| −0.280 | 3.04×10¹⁶ | 0.0001 | 0.0000 | 0.0000 | 0.0002 | 0.0000 | 0.0000 |
| −0.260 | 6.59×10¹⁶ | 0.0003 | 0.0000 | 0.0000 | 0.0004 | 0.0000 | 0.0000 |
| −0.240 | 1.43×10¹⁷ | 0.0006 | 0.0001 | 0.0000 | 0.0009 | 0.0000 | 0.0000 |
| −0.220 | 3.10×10¹⁷ | 0.0014 | 0.0002 | 0.0000 | 0.0019 | 0.0000 | 0.0000 |
| −0.200 | 6.71×10¹⁷ | 0.0030 | 0.0005 | 0.0000 | 0.0041 | 0.0000 | 0.0000 |
| −0.180 | 1.45×10¹⁸ | 0.0065 | 0.0011 | 0.0001 | 0.0089 | 0.0000 | 0.0001 |
| −0.160 | 3.15×10¹⁸ | 0.0141 | 0.0023 | 0.0001 | 0.0193 | 0.0000 | 0.0001 |
| −0.140 | 6.81×10¹⁸ | 0.0305 | 0.0051 | 0.0003 | 0.0416 | 0.0000 | 0.0003 |
| −0.120 | 1.47×10¹⁹ | 0.0658 | 0.0109 | 0.0005 | 0.0896 | −0.0001 | 0.0006 |
| −0.100 | 3.17×10¹⁹ | 0.1411 | 0.0233 | 0.0012 | 0.1916 | −0.0002 | 0.0014 |
| −0.080 | 6.76×10¹⁹ | 0.2986 | 0.0490 | 0.0025 | 0.4035 | −0.0005 | 0.0029 |

Between those rows, the 1.0×10¹⁷ electrons per cm³ of a net doping of 10¹⁷ have this σ/τ, in the same unit:

```
    0.000449     0.000074     0.000004
    0.000074     0.000612    -0.000001
    0.000004    -0.000001     0.000004
```

Dividing by ne²/mₑ = 0.2818, also in that unit, gives 1/m in 1/mₑ:

```
    0.00159     0.00026     0.00001
    0.00026     0.00217     0.00000
    0.00001     0.00000     0.00002
```

Its principal masses are over 30 along [1 2 0], over 30 along (0.93, −0.36, 0.01) and over 30 along (−0.01, 0.00, 1.00). The conductivity mass of grains side by side is their harmonic mean, 794 mₑ, which says only that the band is flat and its carriers are localised. The Fermi level lies 0.249 eV from the edge, inside the gap, where one parabolic band of free electrons would hold 1.63×10¹⁵ per cm³. The density-of-states mass is therefore (1.00×10¹⁷/1.63×10¹⁵)^(2/3) = 15.5 mₑ.

With four different tenths of the k-points left out of the fit, though never the two at the edges, the conductivity mass is 796.2, 795.3, 806.6 and 796.0. Its largest change, 13 mₑ, is taken as the error from the sampling. BoltzTraP2's four fits and sums, for both carriers, took 10 s on 4 CPUs (AMD EPYC).

Hotter carriers reach further from the edge, where a band is no longer a parabola and other valleys begin:

| Carriers | T (K) | Lightest | Middle | Heaviest | Conductivity mass | Density-of-states mass |
| --- | --- | --- | --- | --- | --- | --- |
| holes | 300 | 23.2 | over 30 | over 30 | over 30 | 8.64 |
| holes | 600 | over 30 | over 30 | over 30 | over 30 | 6.15 |
| holes | 900 | over 30 | over 30 | over 30 | over 30 | 5.29 |
| electrons | 300 | over 30 | over 30 | over 30 | over 30 | 15.5 |
| electrons | 600 | over 30 | over 30 | over 30 | over 30 | 10.1 |
| electrons | 900 | over 30 | over 30 | over 30 | over 30 | 7.69 |

#### The undoped crystal

A band holds carriers as N = 2(m kT/2πħ²)^(3/2) levels at its edge would, with m the density-of-states mass above. Heat then excites nᵢ = √(N_c N_v) exp(−E_g/2kT) of each kind. The gap is 2.848 + 2.828 = 5.676 eV, with the correction from the dielectric-dependent hybrid of r²SCAN, and is kept at its value for atoms at rest. Hybrids differ in how much exact exchange they mix in, and so in the gap. In the calculation of this polymorph's optics, HSE06 widens it by 3.886 − 2.947 = 0.939 eV. That would multiply nᵢ at 300 K by exp((2.828 − 0.939) eV/2kT), which is about 7.4×10¹⁵, and shows how uncertain nᵢ is.

| T (K) | N_c (per cm³) | N_v (per cm³) | E_g/2kT | nᵢ (per cm³) | Fermi level above the valence top (eV) |
| --- | --- | --- | --- | --- | --- |
| 300 | 1.54×10²¹ | 6.37×10²⁰ | 109.78 | 2.09×10⁻²⁷ | 2.827 |
| 600 | 2.27×10²¹ | 1.08×10²¹ | 54.89 | 0.00228 | 2.819 |
| 900 | 2.78×10²¹ | 1.59×10²¹ | 36.59 | 2.70×10⁵ | 2.816 |

### The polymorph's means

Each ordering counts by the share that it stands for at 300 K, among those that have the value.

| Ordering | Share | Holes' mass | Electrons' mass |
| --- | --- | --- | --- |
| F3-1 | 0.017 | 25.3 | 914 |
| F3-315 | 0.438 | 32.6 | 615 |
| F3-168 | 0.208 | 53.6 | 794 |
| Mean | 0.663 | none | none |

#### Limits

A mass's error bar is its largest change when a tenth of the k-points is left out of the fit. That covers the sampling alone, and not the functional or the model. Spin–orbit coupling is left out of F3-1, F3-315 and F3-168, though heavy elements make up much of a band edge in the run that relaxed the cell, so that side's mass is uncertain. No Boltzmann mobility of F3-1 is given for holes. The holes' conductivity mass is over 3 electron masses, so they would go only about an atomic spacing between collisions, and band transport doesn't describe them. No Boltzmann mobility of F3-1 is given for electrons. The electrons' conductivity mass is over 3 electron masses, so they would go only about an atomic spacing between collisions, and band transport doesn't describe them. Whether the crystal can be doped is a question for its defects.

## Thermoelectric transport

The bands are VASP's, in r²SCAN, with a Hubbard U where the polymorph has one.

### Thermoelectric transport in NaTi3Al3Br4Cl18 (F3)

The values are means over the orderings F3-1 (2%), F3-315 (44%) and F3-168 (21%), by the shares that they stand for at 300 K. The other 34% of the polymorph is left out, and may differ. Each is treated as a perfect crystal, so the scattering by disorder among them is left out. The bands, and any rates of scattering, are those of the calculation of the carriers.

### Ordering F3-1

#### From the bands alone

The Seebeck coefficient S is the mean entropy that a carrier takes with it, over its charge. It depends on how the time between collisions changes with energy, and not on its size, so with few carriers, all of one kind, the bands nearly settle it. Rigid bands are filled to each doping. Two simple models show how much it hangs on the scattering: one time for all carriers, and a rate in proportion to the density of states, as sound waves give. σ/τ is the conductivity for each second of that one time. A mean S is tr(σS)/tr σ, in which each direction counts by its conductivity, so off-diagonal terms can put it outside the three entries shown. The second model's rate can turn the sign of S, which is that model's doing and no prediction. Where heat excites about as many carriers as the doping gives, electrons and holes cancel in S, which then hangs on the gap and on the ratio of their times.

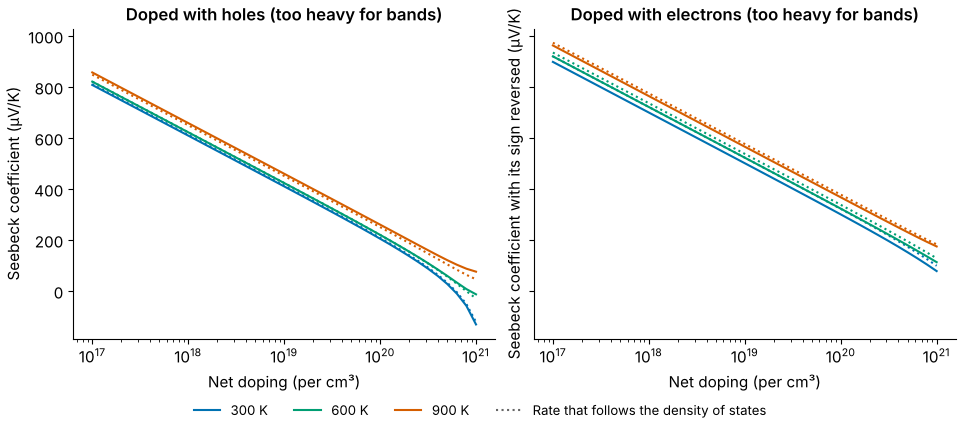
The Seebeck coefficient of ordering F3-1 of NaTi3Al3Br4Cl18 (F3) from its bands alone, for grains side by side. Solid lines give every carrier the same time between collisions, and dotted ones a rate of scattering in proportion to the density of states. Where the carriers are too heavy for bands, the values are only formal.

With holes, which are too heavy for band transport, so that these are formal values, BoltzTraP2's sums give the following, with S in μV/K:

| T (K) | Net doping per cm³ | Fermi level into the band (eV) | S xx | S yy | S zz | Mean S | Mean S in the second model | σ/τ (S/(m s)) |
| --- | --- | --- | --- | --- | --- | --- | --- | --- |
| 300 | 10¹⁷ | −0.219 | +810 | +789 | +810 | +808 | +811 | 1.12×10¹⁴ |
| 300 | 3×10¹⁷ | −0.190 | +715 | +694 | +715 | +713 | +716 | 3.35×10¹⁴ |
| 300 | 10¹⁸ | −0.159 | +612 | +590 | +611 | +609 | +613 | 1.11×10¹⁵ |
| 300 | 3×10¹⁸ | −0.131 | +517 | +496 | +517 | +515 | +518 | 3.34×10¹⁵ |
| 300 | 10¹⁹ | −0.099 | +413 | +391 | +413 | +410 | +414 | 1.11×10¹⁶ |
| 300 | 3×10¹⁹ | −0.070 | +316 | +296 | +318 | +314 | +318 | 3.28×10¹⁶ |
| 300 | 10²⁰ | −0.037 | +207 | +188 | +214 | +205 | +209 | 1.03×10¹⁷ |
| 300 | 3×10²⁰ | −0.001 | +95 | +79 | +122 | +94 | +98 | 2.59×10¹⁷ |
| 300 | 10²¹ | +0.076 | −134 | −105 | +244 | −131 | −121 | 1.89×10¹⁷ |
| 600 | 10¹⁷ | −0.462 | +820 | +827 | +1059 | +821 | +821 | 5.68×10¹³ |
| 600 | 3×10¹⁷ | −0.406 | +725 | +733 | +964 | +726 | +726 | 1.70×10¹⁴ |
| 600 | 10¹⁸ | −0.343 | +621 | +629 | +861 | +622 | +623 | 5.68×10¹⁴ |
| 600 | 3×10¹⁸ | −0.286 | +526 | +534 | +766 | +528 | +528 | 1.70×10¹⁵ |
| 600 | 10¹⁹ | −0.224 | +422 | +430 | +663 | +424 | +424 | 5.64×10¹⁵ |
| 600 | 3×10¹⁹ | −0.166 | +326 | +335 | +571 | +328 | +328 | 1.67×10¹⁶ |
| 600 | 10²⁰ | −0.101 | +219 | +230 | +474 | +220 | +220 | 5.24×10¹⁶ |
| 600 | 3×10²⁰ | −0.035 | +112 | +133 | +396 | +115 | +114 | 1.31×10¹⁷ |
| 600 | 10²¹ | +0.068 | −30 | +77 | +311 | −13 | −29 | 1.82×10¹⁷ |
| 900 | 10¹⁷ | −0.721 | +848 | +902 | +1155 | +857 | +848 | 3.36×10¹³ |
| 900 | 3×10¹⁷ | −0.636 | +754 | +807 | +1060 | +762 | +754 | 1.01×10¹⁴ |
| 900 | 10¹⁸ | −0.543 | +650 | +704 | +957 | +659 | +650 | 3.36×10¹⁴ |
| 900 | 3×10¹⁸ | −0.458 | +555 | +609 | +862 | +564 | +555 | 1.01×10¹⁵ |
| 900 | 10¹⁹ | −0.364 | +451 | +506 | +758 | +460 | +451 | 3.34×10¹⁵ |
| 900 | 3×10¹⁹ | −0.278 | +356 | +412 | +663 | +365 | +356 | 9.87×10¹⁵ |
| 900 | 10²⁰ | −0.182 | +251 | +311 | +560 | +261 | +251 | 3.14×10¹⁶ |
| 900 | 3×10²⁰ | −0.088 | +152 | +226 | +464 | +165 | +152 | 8.15×10¹⁶ |
| 900 | 10²¹ | +0.035 | +49 | +175 | +350 | +76 | +46 | 1.63×10¹⁷ |

With four different tenths of the k-points left out of the fit, the mean S at 300 K and 10¹⁹ holes per cm³ is +410.3, +410.3, +410.3 and +410.3.

With electrons, which are too heavy for band transport, so that these are formal values, BoltzTraP2's sums give the following, with S in μV/K:

| T (K) | Net doping per cm³ | Fermi level into the band (eV) | S xx | S yy | S zz | Mean S | Mean S in the second model | σ/τ (S/(m s)) |
| --- | --- | --- | --- | --- | --- | --- | --- | --- |
| 300 | 10¹⁷ | −0.251 | −900 | −896 | −898 | −898 | −920 | 3.08×10¹² |
| 300 | 3×10¹⁷ | −0.223 | −805 | −802 | −803 | −804 | −825 | 9.24×10¹² |
| 300 | 10¹⁸ | −0.191 | −701 | −698 | −699 | −700 | −722 | 3.08×10¹³ |
| 300 | 3×10¹⁸ | −0.163 | −607 | −603 | −605 | −605 | −627 | 9.24×10¹³ |
| 300 | 10¹⁹ | −0.132 | −503 | −499 | −501 | −501 | −523 | 3.07×10¹⁴ |
| 300 | 3×10¹⁹ | −0.103 | −407 | −404 | −406 | −406 | −428 | 9.17×10¹⁴ |
| 300 | 10²⁰ | −0.071 | −302 | −299 | −302 | −301 | −322 | 3.00×10¹⁵ |
| 300 | 3×10²⁰ | −0.040 | −201 | −201 | −208 | −201 | −223 | 8.53×10¹⁵ |
| 300 | 10²¹ | +0.001 | −73 | −86 | −111 | −78 | −99 | 2.24×10¹⁶ |
| 600 | 10¹⁷ | −0.520 | −914 | −927 | −941 | −920 | −935 | 1.71×10¹² |
| 600 | 3×10¹⁷ | −0.463 | −820 | −832 | −847 | −825 | −840 | 5.14×10¹² |
| 600 | 10¹⁸ | −0.401 | −716 | −729 | −743 | −721 | −736 | 1.71×10¹³ |
| 600 | 3×10¹⁸ | −0.344 | −621 | −634 | −648 | −627 | −642 | 5.13×10¹³ |
| 600 | 10¹⁹ | −0.281 | −517 | −530 | −544 | −523 | −538 | 1.71×10¹⁴ |
| 600 | 3×10¹⁹ | −0.224 | −422 | −435 | −450 | −428 | −443 | 5.10×10¹⁴ |
| 600 | 10²⁰ | −0.161 | −317 | −331 | −346 | −323 | −338 | 1.67×10¹⁵ |
| 600 | 3×10²⁰ | −0.101 | −219 | −234 | −250 | −226 | −241 | 4.76×10¹⁵ |
| 600 | 10²¹ | −0.026 | −104 | −124 | −142 | −113 | −129 | 1.30×10¹⁶ |
| 900 | 10¹⁷ | −0.795 | −958 | −969 | −970 | −963 | −973 | 1.26×10¹² |
| 900 | 3×10¹⁷ | −0.710 | −863 | −875 | −875 | −868 | −879 | 3.78×10¹² |
| 900 | 10¹⁸ | −0.616 | −759 | −771 | −772 | −764 | −775 | 1.26×10¹³ |
| 900 | 3×10¹⁸ | −0.531 | −665 | −676 | −677 | −670 | −680 | 3.78×10¹³ |
| 900 | 10¹⁹ | −0.438 | −561 | −573 | −573 | −566 | −577 | 1.26×10¹⁴ |
| 900 | 3×10¹⁹ | −0.352 | −466 | −478 | −479 | −471 | −482 | 3.76×10¹⁴ |
| 900 | 10²⁰ | −0.257 | −363 | −374 | −375 | −368 | −378 | 1.24×10¹⁵ |
| 900 | 3×10²⁰ | −0.168 | −269 | −280 | −280 | −274 | −284 | 3.57×10¹⁵ |
| 900 | 10²¹ | −0.059 | −171 | −181 | −175 | −175 | −183 | 1.04×10¹⁶ |

With four different tenths of the k-points left out of the fit, the mean S at 300 K and 10¹⁹ electrons per cm³ is −501.1, −501.3, −500.8 and −501.2.

### Ordering F3-315

#### From the bands alone

The Seebeck coefficient S is the mean entropy that a carrier takes with it, over its charge. It depends on how the time between collisions changes with energy, and not on its size, so with few carriers, all of one kind, the bands nearly settle it. Rigid bands are filled to each doping. Two simple models show how much it hangs on the scattering: one time for all carriers, and a rate in proportion to the density of states, as sound waves give. σ/τ is the conductivity for each second of that one time. A mean S is tr(σS)/tr σ, in which each direction counts by its conductivity, so off-diagonal terms can put it outside the three entries shown. The second model's rate can turn the sign of S, which is that model's doing and no prediction. Where heat excites about as many carriers as the doping gives, electrons and holes cancel in S, which then hangs on the gap and on the ratio of their times.

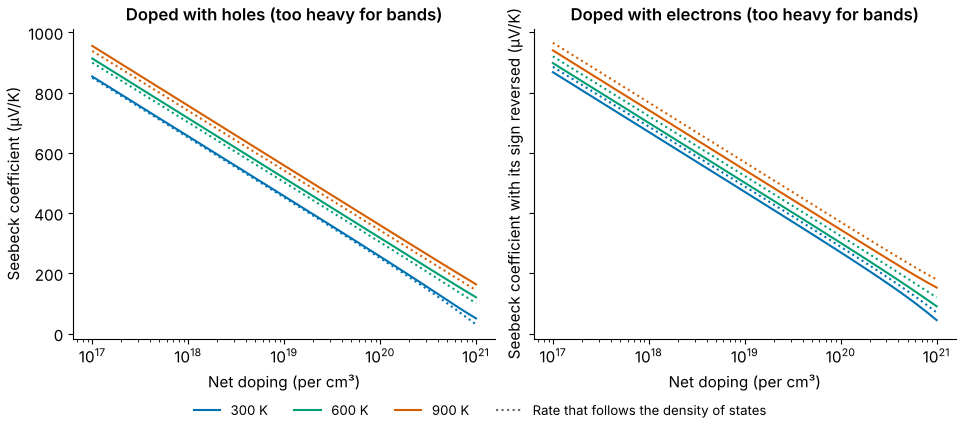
The Seebeck coefficient of ordering F3-315 of NaTi3Al3Br4Cl18 (F3) from its bands alone, for grains side by side. Solid lines give every carrier the same time between collisions, and dotted ones a rate of scattering in proportion to the density of states. Where the carriers are too heavy for bands, the values are only formal.

With holes, which are too heavy for band transport, so that these are formal values, BoltzTraP2's sums give the following, with S in μV/K:

| T (K) | Net doping per cm³ | Fermi level into the band (eV) | S xx | S yy | S zz | Mean S | Mean S in the second model | σ/τ (S/(m s)) |
| --- | --- | --- | --- | --- | --- | --- | --- | --- |
| 300 | 10¹⁷ | −0.227 | +842 | +915 | +889 | +853 | +849 | 8.65×10¹³ |
| 300 | 3×10¹⁷ | −0.199 | +747 | +820 | +794 | +759 | +754 | 2.59×10¹⁴ |
| 300 | 10¹⁸ | −0.168 | +643 | +716 | +691 | +655 | +651 | 8.64×10¹⁴ |
| 300 | 3×10¹⁸ | −0.139 | +549 | +622 | +596 | +560 | +556 | 2.59×10¹⁵ |
| 300 | 10¹⁹ | −0.108 | +445 | +518 | +493 | +456 | +452 | 8.60×10¹⁵ |
| 300 | 3×10¹⁹ | −0.079 | +349 | +423 | +399 | +361 | +357 | 2.55×10¹⁶ |
| 300 | 10²⁰ | −0.047 | +243 | +320 | +301 | +256 | +251 | 8.18×10¹⁶ |
| 300 | 3×10²⁰ | −0.015 | +142 | +226 | +222 | +158 | +150 | 2.18×10¹⁷ |
| 300 | 10²¹ | +0.030 | +22 | +124 | +163 | +51 | +31 | 4.59×10¹⁷ |
| 600 | 10¹⁷ | −0.498 | +893 | +962 | +998 | +913 | +900 | 3.77×10¹³ |
| 600 | 3×10¹⁷ | −0.442 | +799 | +867 | +904 | +819 | +805 | 1.13×10¹⁴ |
| 600 | 10¹⁸ | −0.379 | +695 | +764 | +800 | +715 | +701 | 3.77×10¹⁴ |
| 600 | 3×10¹⁸ | −0.322 | +600 | +669 | +705 | +620 | +606 | 1.13×10¹⁵ |
| 600 | 10¹⁹ | −0.260 | +497 | +565 | +601 | +516 | +503 | 3.76×10¹⁵ |
| 600 | 3×10¹⁹ | −0.203 | +402 | +470 | +507 | +422 | +408 | 1.12×10¹⁶ |
| 600 | 10²⁰ | −0.140 | +297 | +366 | +404 | +318 | +304 | 3.63×10¹⁶ |
| 600 | 3×10²⁰ | −0.080 | +201 | +271 | +312 | +223 | +208 | 1.01×10¹⁷ |
| 600 | 10²¹ | −0.007 | +94 | +166 | +214 | +121 | +101 | 2.64×10¹⁷ |
| 900 | 10¹⁷ | −0.785 | +933 | +989 | +1046 | +955 | +938 | 2.29×10¹³ |
| 900 | 3×10¹⁷ | −0.699 | +838 | +894 | +951 | +860 | +844 | 6.88×10¹³ |
| 900 | 10¹⁸ | −0.606 | +734 | +790 | +848 | +757 | +740 | 2.29×10¹⁴ |
| 900 | 3×10¹⁸ | −0.521 | +640 | +696 | +753 | +662 | +645 | 6.88×10¹⁴ |
| 900 | 10¹⁹ | −0.427 | +536 | +592 | +649 | +558 | +541 | 2.29×10¹⁵ |
| 900 | 3×10¹⁹ | −0.342 | +441 | +497 | +555 | +464 | +447 | 6.84×10¹⁵ |
| 900 | 10²⁰ | −0.247 | +337 | +393 | +451 | +360 | +343 | 2.24×10¹⁶ |
| 900 | 3×10²⁰ | −0.160 | +242 | +298 | +357 | +266 | +248 | 6.41×10¹⁶ |
| 900 | 10²¹ | −0.056 | +139 | +193 | +256 | +164 | +144 | 1.83×10¹⁷ |

With four different tenths of the k-points left out of the fit, the mean S at 300 K and 10¹⁹ holes per cm³ is +456.1, +455.5, +456.3 and +455.3.

With electrons, which are too heavy for band transport, so that these are formal values, BoltzTraP2's sums give the following, with S in μV/K:

| T (K) | Net doping per cm³ | Fermi level into the band (eV) | S xx | S yy | S zz | Mean S | Mean S in the second model | σ/τ (S/(m s)) |
| --- | --- | --- | --- | --- | --- | --- | --- | --- |
| 300 | 10¹⁷ | −0.248 | −891 | −850 | −870 | −868 | −886 | 4.58×10¹² |
| 300 | 3×10¹⁷ | −0.220 | −797 | −756 | −775 | −773 | −791 | 1.37×10¹³ |
| 300 | 10¹⁸ | −0.189 | −693 | −652 | −671 | −669 | −687 | 4.58×10¹³ |
| 300 | 3×10¹⁸ | −0.160 | −598 | −557 | −576 | −574 | −592 | 1.37×10¹⁴ |
| 300 | 10¹⁹ | −0.129 | −494 | −453 | −473 | −471 | −489 | 4.56×10¹⁴ |
| 300 | 3×10¹⁹ | −0.100 | −399 | −358 | −378 | −375 | −394 | 1.35×10¹⁵ |
| 300 | 10²⁰ | −0.068 | −293 | −252 | −273 | −270 | −288 | 4.36×10¹⁵ |
| 300 | 3×10²⁰ | −0.037 | −193 | −150 | −175 | −169 | −189 | 1.18×10¹⁶ |
| 300 | 10²¹ | +0.004 | −67 | −21 | −65 | −45 | −70 | 2.60×10¹⁶ |
| 600 | 10¹⁷ | −0.515 | −913 | −883 | −911 | −898 | −920 | 2.16×10¹² |
| 600 | 3×10¹⁷ | −0.459 | −819 | −788 | −816 | −803 | −826 | 6.47×10¹² |
| 600 | 10¹⁸ | −0.396 | −715 | −685 | −713 | −699 | −722 | 2.16×10¹³ |
| 600 | 3×10¹⁸ | −0.339 | −620 | −590 | −618 | −605 | −627 | 6.46×10¹³ |
| 600 | 10¹⁹ | −0.277 | −516 | −486 | −514 | −501 | −523 | 2.15×10¹⁴ |
| 600 | 3×10¹⁹ | −0.220 | −421 | −391 | −419 | −406 | −428 | 6.40×10¹⁴ |
| 600 | 10²⁰ | −0.156 | −316 | −286 | −315 | −301 | −324 | 2.08×10¹⁵ |
| 600 | 3×10²⁰ | −0.096 | −219 | −188 | −219 | −204 | −228 | 5.78×10¹⁵ |
| 600 | 10²¹ | −0.020 | −106 | −73 | −111 | −91 | −120 | 1.45×10¹⁶ |
| 900 | 10¹⁷ | −0.789 | −953 | −927 | −947 | −940 | −965 | 1.46×10¹² |
| 900 | 3×10¹⁷ | −0.704 | −858 | −832 | −852 | −845 | −871 | 4.38×10¹² |
| 900 | 10¹⁸ | −0.611 | −754 | −728 | −749 | −742 | −767 | 1.46×10¹³ |
| 900 | 3×10¹⁸ | −0.525 | −660 | −634 | −654 | −647 | −672 | 4.38×10¹³ |
| 900 | 10¹⁹ | −0.432 | −556 | −530 | −550 | −543 | −569 | 1.46×10¹⁴ |
| 900 | 3×10¹⁹ | −0.346 | −461 | −435 | −456 | −449 | −474 | 4.35×10¹⁴ |
| 900 | 10²⁰ | −0.251 | −357 | −332 | −352 | −345 | −371 | 1.42×10¹⁵ |
| 900 | 3×10²⁰ | −0.162 | −263 | −237 | −257 | −251 | −277 | 4.04×10¹⁵ |
| 900 | 10²¹ | −0.052 | −164 | −140 | −156 | −153 | −180 | 1.11×10¹⁶ |

With four different tenths of the k-points left out of the fit, the mean S at 300 K and 10¹⁹ electrons per cm³ is −470.6, −470.6, −470.5 and −470.6.

### Ordering F3-168

#### From the bands alone

The Seebeck coefficient S is the mean entropy that a carrier takes with it, over its charge. It depends on how the time between collisions changes with energy, and not on its size, so with few carriers, all of one kind, the bands nearly settle it. Rigid bands are filled to each doping. Two simple models show how much it hangs on the scattering: one time for all carriers, and a rate in proportion to the density of states, as sound waves give. σ/τ is the conductivity for each second of that one time. A mean S is tr(σS)/tr σ, in which each direction counts by its conductivity, so off-diagonal terms can put it outside the three entries shown. The second model's rate can turn the sign of S, which is that model's doing and no prediction. Where heat excites about as many carriers as the doping gives, electrons and holes cancel in S, which then hangs on the gap and on the ratio of their times.

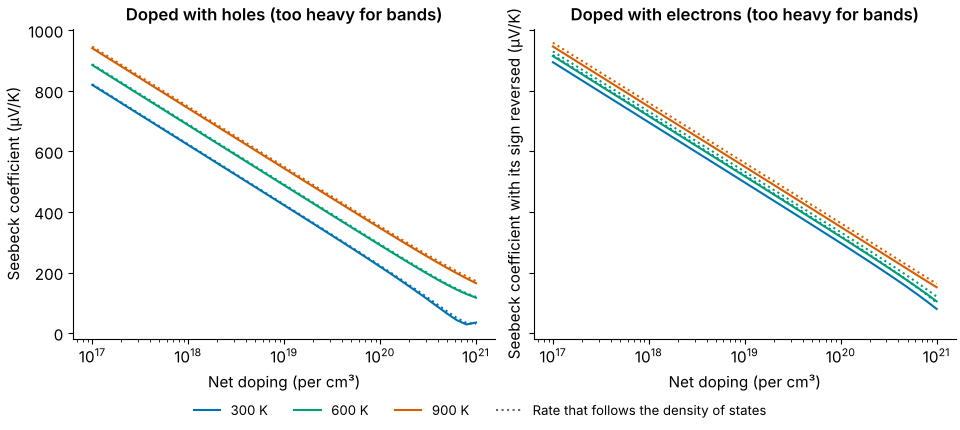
The Seebeck coefficient of ordering F3-168 of NaTi3Al3Br4Cl18 (F3) from its bands alone, for grains side by side. Solid lines give every carrier the same time between collisions, and dotted ones a rate of scattering in proportion to the density of states. Where the carriers are too heavy for bands, the values are only formal.

With holes, which are too heavy for band transport, so that these are formal values, BoltzTraP2's sums give the following, with S in μV/K:

| T (K) | Net doping per cm³ | Fermi level into the band (eV) | S xx | S yy | S zz | Mean S | Mean S in the second model | σ/τ (S/(m s)) |
| --- | --- | --- | --- | --- | --- | --- | --- | --- |
| 300 | 10¹⁷ | −0.226 | +838 | +813 | +846 | +819 | +821 | 5.25×10¹³ |
| 300 | 3×10¹⁷ | −0.198 | +743 | +718 | +752 | +725 | +727 | 1.58×10¹⁴ |
| 300 | 10¹⁸ | −0.167 | +639 | +614 | +648 | +621 | +623 | 5.25×10¹⁴ |
| 300 | 3×10¹⁸ | −0.138 | +544 | +520 | +553 | +526 | +528 | 1.57×10¹⁵ |
| 300 | 10¹⁹ | −0.107 | +441 | +415 | +449 | +422 | +424 | 5.21×10¹⁵ |
| 300 | 3×10¹⁹ | −0.078 | +346 | +320 | +355 | +326 | +329 | 1.54×10¹⁶ |
| 300 | 10²⁰ | −0.045 | +241 | +212 | +250 | +219 | +223 | 4.83×10¹⁶ |
| 300 | 3×10²⁰ | −0.012 | +147 | +105 | +156 | +115 | +121 | 1.20×10¹⁷ |
| 300 | 10²¹ | +0.049 | +123 | −15 | +124 | +35 | +30 | 1.75×10¹⁷ |
| 600 | 10¹⁷ | −0.480 | +933 | +861 | +972 | +885 | +888 | 2.73×10¹³ |
| 600 | 3×10¹⁷ | −0.423 | +838 | +766 | +877 | +790 | +793 | 8.20×10¹³ |
| 600 | 10¹⁸ | −0.361 | +734 | +663 | +774 | +686 | +689 | 2.73×10¹⁴ |
| 600 | 3×10¹⁸ | −0.304 | +640 | +568 | +679 | +592 | +595 | 8.19×10¹⁴ |
| 600 | 10¹⁹ | −0.242 | +536 | +464 | +576 | +488 | +491 | 2.72×10¹⁵ |
| 600 | 3×10¹⁹ | −0.185 | +442 | +369 | +482 | +393 | +396 | 8.08×10¹⁵ |
| 600 | 10²⁰ | −0.120 | +340 | +265 | +381 | +290 | +293 | 2.60×10¹⁶ |
| 600 | 3×10²⁰ | −0.058 | +251 | +170 | +294 | +199 | +202 | 7.07×10¹⁶ |
| 600 | 10²¹ | +0.027 | +162 | +79 | +214 | +117 | +120 | 1.76×10¹⁷ |
| 900 | 10¹⁷ | −0.750 | +979 | +911 | +1090 | +940 | +946 | 1.95×10¹³ |
| 900 | 3×10¹⁷ | −0.665 | +884 | +816 | +995 | +846 | +851 | 5.84×10¹³ |
| 900 | 10¹⁸ | −0.572 | +781 | +713 | +891 | +742 | +748 | 1.95×10¹⁴ |
| 900 | 3×10¹⁸ | −0.486 | +686 | +618 | +797 | +647 | +653 | 5.84×10¹⁴ |
| 900 | 10¹⁹ | −0.393 | +582 | +514 | +693 | +544 | +549 | 1.94×10¹⁵ |
| 900 | 3×10¹⁹ | −0.307 | +488 | +420 | +599 | +449 | +455 | 5.80×10¹⁵ |
| 900 | 10²⁰ | −0.212 | +385 | +317 | +497 | +347 | +352 | 1.89×10¹⁶ |
| 900 | 3×10²⁰ | −0.121 | +292 | +224 | +407 | +255 | +261 | 5.39×10¹⁶ |
| 900 | 10²¹ | −0.009 | +192 | +133 | +316 | +165 | +172 | 1.54×10¹⁷ |

With four different tenths of the k-points left out of the fit, the mean S at 300 K and 10¹⁹ holes per cm³ is +421.7, +421.6, +421.8 and +421.9.

With electrons, which are too heavy for band transport, so that these are formal values, BoltzTraP2's sums give the following, with S in μV/K:

| T (K) | Net doping per cm³ | Fermi level into the band (eV) | S xx | S yy | S zz | Mean S | Mean S in the second model | σ/τ (S/(m s)) |
| --- | --- | --- | --- | --- | --- | --- | --- | --- |
| 300 | 10¹⁷ | −0.249 | −902 | −889 | −897 | −894 | −918 | 3.55×10¹² |
| 300 | 3×10¹⁷ | −0.221 | −807 | −794 | −802 | −800 | −823 | 1.07×10¹³ |
| 300 | 10¹⁸ | −0.190 | −703 | −691 | −698 | −696 | −719 | 3.55×10¹³ |
| 300 | 3×10¹⁸ | −0.161 | −608 | −596 | −604 | −601 | −625 | 1.06×10¹⁴ |
| 300 | 10¹⁹ | −0.130 | −504 | −492 | −500 | −497 | −521 | 3.54×10¹⁴ |
| 300 | 3×10¹⁹ | −0.101 | −409 | −397 | −405 | −402 | −426 | 1.06×10¹⁵ |
| 300 | 10²⁰ | −0.069 | −304 | −292 | −301 | −297 | −321 | 3.44×10¹⁵ |
| 300 | 3×10²⁰ | −0.039 | −204 | −194 | −205 | −199 | −222 | 9.69×10¹⁵ |
| 300 | 10²¹ | +0.002 | −80 | −80 | −99 | −80 | −101 | 2.51×10¹⁶ |
| 600 | 10¹⁷ | −0.519 | −915 | −914 | −926 | −915 | −930 | 1.88×10¹² |
| 600 | 3×10¹⁷ | −0.462 | −821 | −819 | −831 | −820 | −835 | 5.65×10¹² |
| 600 | 10¹⁸ | −0.400 | −717 | −716 | −728 | −716 | −731 | 1.88×10¹³ |
| 600 | 3×10¹⁸ | −0.343 | −622 | −621 | −633 | −621 | −637 | 5.65×10¹³ |
| 600 | 10¹⁹ | −0.280 | −518 | −517 | −529 | −518 | −533 | 1.88×10¹⁴ |
| 600 | 3×10¹⁹ | −0.223 | −423 | −422 | −434 | −423 | −438 | 5.61×10¹⁴ |
| 600 | 10²⁰ | −0.160 | −318 | −317 | −330 | −318 | −333 | 1.83×10¹⁵ |
| 600 | 3×10²⁰ | −0.100 | −220 | −220 | −233 | −220 | −235 | 5.21×10¹⁵ |
| 600 | 10²¹ | −0.025 | −104 | −106 | −120 | −105 | −121 | 1.41×10¹⁶ |
| 900 | 10¹⁷ | −0.794 | −954 | −941 | −948 | −946 | −959 | 1.32×10¹² |
| 900 | 3×10¹⁷ | −0.708 | −860 | −846 | −853 | −852 | −864 | 3.97×10¹² |
| 900 | 10¹⁸ | −0.615 | −756 | −742 | −750 | −748 | −760 | 1.32×10¹³ |
| 900 | 3×10¹⁸ | −0.530 | −661 | −648 | −655 | −653 | −665 | 3.97×10¹³ |
| 900 | 10¹⁹ | −0.436 | −558 | −544 | −551 | −549 | −562 | 1.32×10¹⁴ |
| 900 | 3×10¹⁹ | −0.351 | −463 | −449 | −456 | −455 | −467 | 3.95×10¹⁴ |
| 900 | 10²⁰ | −0.256 | −359 | −345 | −352 | −351 | −363 | 1.30×10¹⁵ |
| 900 | 3×10²⁰ | −0.167 | −265 | −249 | −256 | −255 | −267 | 3.72×10¹⁵ |
| 900 | 10²¹ | −0.058 | −165 | −143 | −148 | −151 | −163 | 1.05×10¹⁶ |

With four different tenths of the k-points left out of the fit, the mean S at 300 K and 10¹⁹ electrons per cm³ is −497.1, −497.3, −496.7 and −497.2.

#### Limits

The error bar on a Seebeck coefficient from the bands alone is its largest change when a tenth of the k-points is left out of the fit. That covers the sampling alone, and not the functional or the model. Spin–orbit coupling is left out of F3-1, F3-315 and F3-168, though heavy elements make up much of a band edge in the run that relaxed the cell, so that side's mass is uncertain. No power factor of F3-1 is given for holes. The holes' conductivity mass is over 3 electron masses, so they would go only about an atomic spacing between collisions, and band transport doesn't describe them. No power factor of F3-1 is given for electrons. The electrons' conductivity mass is over 3 electron masses, so they would go only about an atomic spacing between collisions, and band transport doesn't describe them. The holes are so heavy that they may hop, and the Seebeck coefficient of a band then doesn't apply. The electrons are so heavy that they may hop, and the Seebeck coefficient of a band then doesn't apply. The bands are taken as rigid, and as they are at 0 K. Whether the crystal can be doped so far, or survives these temperatures, isn't decided here.
